# Simulated properties of Zr2Ti2Mn3Fe2Sn3F44, polymorph F1 (part 5 of 5)

The nominal charges in Zr2Ti2Mn3Fe2Sn3F44 are Zr +4, Ti +4, Mn +4, Fe +2, Sn +4 and F -1. A structure search gave the polymorphs and their orderings their names. “The learned potential” is the interatomic potential of that search. PET-MAD and PET-OMat are open learned potentials, and are named wherever they're used. These logs supplement a report on the compound, whose other calculations supply the inputs that aren't derived here.

F1-1, one ordering of polymorph F1, as relaxed in r²SCAN+rVV10 with no U, in fractional coordinates:
P1; a 7.639, b 8.632, c 12.123, α 77.9, β 81.5, γ 64.5
Zr 0.888 0.757 0.415
Zr 0.354 0.745 0.388
Ti 0.069 0.138 0.730
Ti 0.817 0.639 0.737
Mn 0.658 0.307 0.074
Mn 0.571 0.146 0.711
Mn 0.320 0.639 0.722
Fe 0.108 0.249 0.403
Fe 0.612 0.247 0.393
Sn 0.163 0.305 0.066
Sn 0.877 0.817 0.071
Sn 0.425 0.796 0.091
F 0.670 0.310 0.932
F 0.294 0.603 0.867
F 0.095 0.226 0.563
F 0.833 0.149 0.693
F 0.872 0.769 0.237
F 0.941 0.385 0.738
F 0.877 0.209 0.406
F 0.078 0.552 0.079
F 0.837 0.627 0.574
F 0.569 0.176 0.552
F 0.148 0.805 0.083
F 0.437 0.837 0.931
F 0.040 0.096 0.876
F 0.258 0.997 0.423
F 0.576 0.637 0.731
F 0.081 0.875 0.321
F 0.698 0.879 0.713
F 0.420 0.891 0.237
F 0.819 0.070 0.099
F 0.690 0.015 0.363
F 0.616 0.749 0.411
F 0.882 0.347 0.061
F 0.198 0.335 0.907
F 0.814 0.597 0.883
F 0.961 0.493 0.385
F 0.314 0.137 0.723
F 0.718 0.657 0.114
F 0.448 0.396 0.703
F 0.650 0.308 0.228
F 0.502 0.537 0.052
F 0.548 0.479 0.417
F 0.347 0.283 0.375
F 0.590 0.958 0.056
F 0.918 0.840 0.912
F 0.573 0.108 0.854
F 0.923 0.881 0.520
F 0.064 0.639 0.711
F 0.117 0.264 0.233
F 0.187 0.905 0.711
F 0.387 0.636 0.238
F 0.217 0.059 0.075
F 0.350 0.700 0.564
F 0.183 0.602 0.444
F 0.430 0.266 0.103
Zr has 8 F at 1.94–2.20 Å; Ti has 6 F at 1.73–2.02 Å; Mn has 5 or 6 F at 1.70–1.99 Å (uncounted ones from 2.06); Fe has 6 F at 1.90–2.03 Å; Sn has 6 to 8 F at 1.88–2.19 Å.
By those neighbours, the Zr polyhedra share corners and edges with one another and form chains; the Ti polyhedra share corners with one another and form isolated groups; the Mn polyhedra share corners with one another and form isolated groups; the Fe polyhedra share corners with one another and form chains; the Sn polyhedra share corners and edges with one another and form sheets. All the bonds between cations and anions together form sheets.

A calculation below may use another cell or other axes, or relax the structure again.

## Native point defects in polymorph F1 of Zr₂Ti₂Mn₃Fe₂Sn₃F₄₄

### The set-up

The host is state F1-1, which belongs to polymorph F1. Its space group is P1, with 56 atoms in its smallest cell. Only one of the polymorph's orderings was used, and it stands for orderings with 21% of the weight at 300 K.

Each defect is put in a supercell of 112 atoms, whose edges are 8.72, 12.12 and 13.77 Å and whose angles are 77.7°, 97.7° and 94.5°. A defect lies 8.72 Å from its nearest image. The supercell's vectors are the rows (−1, 1, 0), (0, 0, −1) and (−1, −1, 0) in the small cell's. The cell is held at the perfect crystal's size and shape, as suits a dilute defect, and all the atoms move, with no symmetry imposed.

The energies are from VASP in r²SCAN+rVV10, with plane waves to 420 eV and lighter PAW datasets than the crystal's own relaxation had, as is usual for supercells. The supercell has one k-point, (0.230, 0.270, −0.208), chosen so that the waves of the shortest lattice vectors are small there, which is meant to average a defect level's dispersion. A second point, (0.147, 0.520, 0.458), is used to measure the error of that choice. VASP's output for the small cell, with these settings, ended as follows.

```
       N       E                     dE             d eps       ncg     rms          rms(c)
...
DAV:  15    -0.502271863813E+03    0.27173E-02   -0.72216E-03 22200   0.583E-01    0.372E-01
DAV:  16    -0.502270074092E+03    0.17897E-02   -0.67531E-03 21650   0.397E-01    0.274E-01
DAV:  17    -0.502269449363E+03    0.62473E-03   -0.27544E-03 20230   0.191E-01    0.144E-01
DAV:  18    -0.502268575860E+03    0.87350E-03   -0.39823E-04 21630   0.158E-01    0.101E-01
DAV:  19    -0.502267812140E+03    0.76372E-03   -0.67077E-04 21980   0.191E-01    0.637E-02
DAV:  20    -0.502267493299E+03    0.31884E-03   -0.74090E-04 20810   0.180E-01    0.970E-02
DAV:  21    -0.502267521695E+03   -0.28396E-04   -0.69583E-04 18680   0.813E-02    0.636E-02
DAV:  22    -0.502267519987E+03    0.17082E-05   -0.41373E-05  9970   0.229E-02
   1 F= -.50226752E+03 E0= -.50226752E+03  d E =-.121269E-12  mag=    10.9997

  free  energy   TOTEN  =      -502.26751999 eV
  energy  without entropy=     -502.26751999  energy(sigma->0) =     -502.26751999
```

The perfect supercell's runs took 56 min of wall time on 16 CPU cores. VASP's last iterations for it, and its energy in eV, were these.

```
       N       E                     dE             d eps       ncg     rms          rms(c)
...
DAV:   3    -0.100458169712E+04    0.47097E-01   -0.40443E-02  2192   0.687E-01    0.124E+00
DAV:   4    -0.100453609801E+04    0.45599E-01   -0.86392E-02  2232   0.110E+00    0.471E-01
DAV:   5    -0.100453665320E+04   -0.55519E-03   -0.43269E-02  2176   0.461E-01    0.378E-01
DAV:   6    -0.100453619428E+04    0.45893E-03   -0.36983E-03  2424   0.143E-01    0.269E-01
DAV:   7    -0.100453537472E+04    0.81956E-03   -0.12218E-03  1664   0.108E-01    0.171E-01
DAV:   8    -0.100453522657E+04    0.14815E-03   -0.10220E-03  1576   0.985E-02
   1 F= -.10045352E+04 E0= -.10045352E+04  d E =-.639349E-21  mag=    22.0000

  free  energy   TOTEN  =     -1004.53522657 eV
  energy  without entropy=    -1004.53522657  energy(sigma->0) =    -1004.53522657
```

With the second sampling of k, which measures the error of the first, it gave this.

```
   1 F= -.10045480E+04 E0= -.10045480E+04  d E =-.117415E-30  mag=    21.9998
```

Its levels round the gap, in eV, were these.

```
 spin component 1
 k-point     1 :       0.2300    0.2700   -0.2080
  band No.  band energies     occupation
    455      -0.8485      1.00000
    456      -0.8404      1.00000
    457      -0.8134      1.00000
    458      -0.8070      1.00000
    459      -0.5953      1.00000
    460      -0.2957      1.00000
    461       0.6274      0.00000
    462       0.6374      0.00000
    463       1.3399      0.00000
    464       1.3601      0.00000
    465       2.1279      0.00000
    466       2.2266      0.00000
 spin component 2
 k-point     1 :       0.2300    0.2700   -0.2080
  band No.  band energies     occupation
    433      -1.2941      1.00000
    434      -1.2712      1.00000
    435      -1.1898      1.00000
    436      -1.1786      1.00000
    437      -1.1184      1.00000
    438      -1.1111      1.00000
    439       2.5575      0.00000
    440       2.7052      0.00000
    441       2.7163      0.00000
    442       2.7277      0.00000
    443       2.7423      0.00000
    444       2.7594      0.00000
```

It printed this electrostatic potential at each atom, as an electron's energy in eV. Its atoms are F 1 to 88, Ti 89 to 92, Mn 93 to 98, Fe 99 to 102, Zr 103 to 106 and Sn 107 to 112.

```
       1 -82.2856       2 -81.0834       3 -82.1995       4 -82.6100       5 -82.9144
       6 -82.6539       7 -82.2451       8 -83.2858       9 -82.2579      10 -82.4515
      11 -82.4834      12 -80.9970      13 -82.2290      14 -82.2363      15 -82.6312
      16 -81.9975      17 -82.6017      18 -82.4121      19 -83.1551      20 -82.2787
      21 -82.2753      22 -83.6729      23 -81.6633      24 -82.2557      25 -82.0133
      26 -82.6248      27 -82.5359      28 -81.5235      29 -82.8436      30 -82.9572
      31 -82.2834      32 -82.2680      33 -82.2471      34 -81.4328      35 -81.0274
      36 -80.9793      37 -82.6688      38 -82.9593      39 -82.5672      40 -82.4336
      41 -83.0675      42 -82.4174      43 -82.2571      44 -83.8457      45 -82.2866
      46 -81.0838      47 -82.1971      48 -82.6110      49 -82.9150      50 -82.6560
      51 -82.2471      52 -83.2842      53 -82.2608      54 -82.4513      55 -82.4839
      56 -80.9991      57 -82.2273      58 -82.2386      59 -82.6332      60 -81.9992
      61 -82.6033      62 -82.4146      63 -83.1558      64 -82.2790      65 -82.2781
      66 -83.6752      67 -81.6613      68 -82.2579      69 -82.0160      70 -82.6229
      71 -82.5384      72 -81.5239      73 -82.8448      74 -82.9585      75 -82.2849
      76 -82.2668      77 -82.2491      78 -81.4335      79 -81.0267      80 -80.9797
      81 -82.6677      82 -82.9568      83 -82.5688      84 -82.4355      85 -83.0652
      86 -82.4188      87 -82.2571      88 -83.8446      89 -62.2735      90 -62.3013
      91 -62.2719      92 -62.3031      93 -82.4556      94 -79.5483      95 -79.6667
      96 -82.4565      97 -79.5477      98 -79.6673      99 -56.7547     100 -56.7914
     101 -56.7527     102 -56.7919     103 -88.2269     104 -88.5556     105 -88.2275
     106 -88.5571     107-111.8197     108-111.5269     109-111.4128     110-111.8175
     111-111.5279     112-111.4150
```

With these settings the largest force in the small cell was 1.307 eV/Å, so its atoms were relaxed again, which left 0.025 eV/Å on a 4×3×2 mesh. All the work on the small cell took 50 min of wall time on 60 CPU cores. The perfect supercell's energy is −1004.5352 eV, or −8.9691 eV per atom, against −502.2675/56 = −8.9691 from the small cell on that mesh. Defects are compared with the perfect supercell, and the second sampling shows how much of that difference cancels. The ions' moments start with 3 Mn + 1 Fe up and 1 Fe down in the cell of 56 atoms, an order taken from the study of its magnetism. A Hubbard term is added, with U − J = 4 eV on the d shell of Mn (fitted to give half of HSE06's gap) and 4 eV on the d shell of Fe (fitted to give half of HSE06's gap), in the crystal and in every phase that holds those elements.

A defect's formation energy is

E_f = E_defect − E_perfect + E_corr − Σ n_i μ_i + q (E_v + E_F),

where n_i atoms of element i are added from a reservoir at the chemical potential μ_i, q is the defect's charge, E_v is the top of the valence band, E_F is the Fermi level above it, and E_corr removes what the charge owes to the cell's finite size. The sections that follow find each term.

### The band edges and the screening

These are the small cell's levels, in eV, at the k-points that hold the valence band's top and the conduction band's bottom.

```
 spin component 1
 k-point     6 :       0.5000    0.3333    0.0000
  band No.  band energies     occupation
    227      -0.9328      1.00000
    228      -0.8469      1.00000
    229      -0.8042      1.00000
    230      -0.3013      1.00000
    231       0.6484      0.00000
    232       1.3761      0.00000
    233       2.2280      0.00000

 spin component 1
 k-point     1 :       0.0000    0.0000    0.0000
  band No.  band energies     occupation
    228      -0.8624      1.00000
    229      -0.8349      1.00000
    230      -0.5659      1.00000
    231       0.6337      0.00000
    232       1.3342      0.00000
    233       2.1551      0.00000
    234       2.4970      0.00000
```

In the small cell the valence band's top is at −0.301 eV and the conduction band's bottom at 0.634 eV, from the cell's mean electrostatic potential. That is a gap of 0.94 eV with the Hubbard term, against none with the fuller PAW datasets and cutoff of the crystal's own relaxation and no such term, where the spins were also parallel.

The edges aren't shifted to a hybrid functional's here, so E_v = −0.301 eV and the gap of 0.94 eV are those of r²SCAN+rVV10+U. A semilocal gap is probably too narrow, which would overcount the free carriers.

A charged defect is screened by both the electrons and the relaxed ions, so its correction needs the static permittivity.

The tensor is the one that DFT gave for this polymorph's dielectric response, and its principal values are 6.0, 9.2 and 10.2.

| Static permittivity | x | y | z |
|---|---|---|---|
| x | 9.17 | 0.00 | −0.23 |
| y | 0.00 | 10.21 | 0.02 |
| z | −0.23 | 0.02 | 6.01 |

### The chemical potentials

The potentials must add up to the crystal's energy, and mustn't be so high that another phase would grow instead. From the competing phases that the structure search had relaxed in its learned potential, those that bound this region were picked, with the pure elements, and calculated with the supercells' settings. Each takes the form that that potential puts lowest at 0 K, or a nearly equal one, so molecular elements are solids or lone molecules with no thermal energy. A U suits ions and not metals, so the pure metals that have one, and their alloys, may be far too high, the more so if they ran without moments. That shifts their Δμ and every value against the pure elements, but cancels under any condition that those phases don't bound. A phase whose cell had already been relaxed in DFT, for the crystal's stability, keeps that cell, and only its atoms move. A large or difficult phase's cell was relaxed in the machine-learned potential that the table names, and only its atoms in DFT.

VASP's last line for each phase is this, with the cell that it's for.

```
F32Mn8          1 F= -.28726702E+03 E0= -.28726702E+03  d E =-.117040E-47  mag=    23.9998
F6Fe2           1 F= -.63795260E+02 E0= -.63795260E+02  d E =-.299688E-40  mag=    10.0000
Mn1Sn1F6        1 F= -.77623824E+02 E0= -.77623824E+02  d E =-.373526E-24  mag=     5.0000
F6Mn2           1 F= -.65461816E+02 E0= -.65461816E+02  d E =-.120002E-76  mag=     8.0000
F4              1 F= -.11426469E+02 E0= -.11426469E+02  d E =-.148604E-58
Mn29            1 F= -.34455862E+03 E0= -.34451988E+03  d E =-.774897E-01  mag=   118.3567
F4Sn1           1 F= -.48795775E+02 E0= -.48795775E+02  d E =-.116894E-47
Ti12F48         1 F= -.50331567E+03 E0= -.50331567E+03  d E =-.247157E-30
Zr4F16          1 F= -.21690929E+03 E0= -.21690929E+03  d E =-.135928E-27
Fe1             1 F= -.11382583E+02 E0= -.11380964E+02  d E =-.323884E-02  mag=     2.8828
Ti2             1 F= -.25395693E+02 E0= -.25391303E+02  d E =-.878019E-02
Zr2             1 F= -.45071006E+02 E0= -.45065775E+02  d E =-.104626E-01
Sn2             1 F= -.48676828E+02 E0= -.48676575E+02  d E =-.505333E-03
```

A phase's energy is its E0 over its atoms, and its formation energy is that less the pure elements' in the same proportions. For the crystal that is −8.9691 − (0.0357 × (−22.5329) + 0.0357 × (−12.6957) + 0.0536 × (−11.8800) + 0.0357 × (−11.3810) + 0.0536 × (−24.3383) + 0.7857 × (−2.8566)) = −3.120 eV per atom.

| Phase | Space group | Energy (eV/atom) | Formation energy (eV/atom) | In the learned potential | Source | Wall time |
|---|---|---|---|---|---|---|
| MnF₄ | I4_1/a | −7.1817 | −2.520 | −2.265 | DFT | 20 min on 60 CPU cores, with the cell held |
| FeF₃ | R-3c | −7.9744 | −2.987 | −2.567 | DFT | 3 min on 16 CPU cores, with the cell held |
| MnSnF₆ | R-3 | −9.7030 | −3.033 | −2.805 | DFT | 12 min on 16 CPU cores, with the cell's relaxation |
| MnF₃ | C2/c | −8.1827 | −3.070 | −2.676 | DFT | 5 min on 16 CPU cores, with the cell held |
| F | C2/c | −2.8566 | 0.000 | 0.000 | DFT | 4 min on 16 CPU cores, with the cell's relaxation |
| Mn | I-43m | −11.8800 | 0.000 | 0.000 | DFT | 136 min on 60 CPU cores, with the cell's relaxation |
| SnF₄ | I4/mmm | −9.7592 | −2.606 | −2.552 | DFT | 2 min on 16 CPU cores, with the cell held |
| TiF₄ | Pnma | −8.3886 | −3.564 | −3.424 | DFT, in PET-MAD's cell | 12 min on 60 CPU cores, with the cell held |
| ZrF₄ | P2_1/c | −10.8455 | −4.054 | −3.947 | DFT | 6 min on 60 CPU cores, with the cell's relaxation |
| Fe | Im-3m | −11.3810 | 0.000 | 0.000 | DFT | 4 min on 16 CPU cores, with the cell's relaxation |
| Ti | P6_3/mmc | −12.6957 | 0.000 | 0.000 | DFT | 56 s on 16 CPU cores, with the cell's relaxation |
| Zr | P6_3/mmc | −22.5329 | 0.000 | 0.001 | DFT | 5 min on 16 CPU cores, with the cell's relaxation |
| Sn | Fd-3m | −24.3383 | 0.000 | 0.000 | DFT | 2 min on 16 CPU cores, with the cell's relaxation |
| Zr₂Ti₂Mn₃Fe₂Sn₃F₄₄ | P1 | −8.9691 | −3.120 |  | DFT |  |

With these settings the crystal lies 29 meV per atom above a mixture of MnF₄, FeF₃, MnF₃, SnF₄, TiF₄ and ZrF₄, so no chemical potentials make it stable. A choice has to be made, and the one made here is to raise every other phase by those 29 meV per atom. The crystal then just touches that mixture, and the potentials can move only as far as the mixture's own can. This describes a metastable crystal that is kept from splitting, and a potential can exceed its pure element's by that much.

Writing Δμ for a potential less the pure element's, the crystal requires 0.0357 Δμ(Zr) + 0.0357 Δμ(Ti) + 0.0536 Δμ(Mn) + 0.0357 Δμ(Fe) + 0.0536 Δμ(Sn) + 0.7857 Δμ(F) = −3.120 eV. The region's corners are these, in eV.

| Δμ(Zr) | Δμ(Ti) | Δμ(Mn) | Δμ(Fe) | Δμ(Sn) | Δμ(F) | Phases that it touches |
|---|---|---|---|---|---|---|
| −18.96 | −16.51 | −11.29 | −10.96 | −11.72 | −0.29 | MnF₄, FeF₃, MnF₃, SnF₄, TiF₄, ZrF₄ |

So the neighbouring phases leave the potentials no room, and there is only one condition, fixed by those rival phases.

### Choosing each defect's site

The small cell has 56 distinct sites, and the widest corners of the atoms' Voronoi cells give 8 distinct voids. Its vectors are (7.639, 0.003, 0.008), (3.712, 7.793, −0.004) and (1.774, 1.980, 11.828) Å.

| Site | Fractional coordinates | In the small cell | Nearest atom (Å) |
|---|---|---|---|
| Zr1 | 0.889 0.758 0.415 | 1 |  |
| Zr2 | 0.354 0.745 0.387 | 1 |  |
| Ti1 | 0.069 0.138 0.730 | 1 |  |
| Ti2 | 0.818 0.639 0.736 | 1 |  |
| Mn1 | 0.658 0.307 0.073 | 1 |  |
| Mn2 | 0.571 0.147 0.711 | 1 |  |
| Mn3 | 0.320 0.639 0.722 | 1 |  |
| Fe1 | 0.108 0.249 0.403 | 1 |  |
| Fe2 | 0.612 0.247 0.392 | 1 |  |
| Sn1 | 0.163 0.305 0.066 | 1 |  |
| Sn2 | 0.877 0.817 0.070 | 1 |  |
| Sn3 | 0.425 0.796 0.091 | 1 |  |
| F1 | 0.670 0.310 0.931 | 1 |  |
| F2 | 0.294 0.604 0.867 | 1 |  |
| F3 | 0.095 0.226 0.563 | 1 |  |
| F4 | 0.833 0.149 0.693 | 1 |  |
| F5 | 0.872 0.770 0.237 | 1 |  |
| F6 | 0.941 0.385 0.738 | 1 |  |
| F7 | 0.877 0.209 0.405 | 1 |  |
| F8 | 0.078 0.552 0.079 | 1 |  |
| F9 | 0.837 0.628 0.574 | 1 |  |
| F10 | 0.569 0.176 0.552 | 1 |  |
| F11 | 0.148 0.805 0.083 | 1 |  |
| F12 | 0.437 0.837 0.931 | 1 |  |
| F13 | 0.040 0.096 0.876 | 1 |  |
| F14 | 0.259 0.998 0.423 | 1 |  |
| F15 | 0.576 0.637 0.731 | 1 |  |
| F16 | 0.081 0.875 0.320 | 1 |  |
| F17 | 0.698 0.880 0.713 | 1 |  |
| F18 | 0.420 0.891 0.236 | 1 |  |
| F19 | 0.819 0.070 0.099 | 1 |  |
| F20 | 0.691 0.016 0.363 | 1 |  |
| F21 | 0.617 0.749 0.411 | 1 |  |
| F22 | 0.882 0.347 0.061 | 1 |  |
| F23 | 0.198 0.336 0.907 | 1 |  |
| F24 | 0.814 0.597 0.883 | 1 |  |
| F25 | 0.961 0.493 0.385 | 1 |  |
| F26 | 0.314 0.137 0.723 | 1 |  |
| F27 | 0.718 0.657 0.114 | 1 |  |
| F28 | 0.448 0.397 0.703 | 1 |  |
| F29 | 0.650 0.309 0.228 | 1 |  |
| F30 | 0.502 0.537 0.052 | 1 |  |
| F31 | 0.549 0.479 0.417 | 1 |  |
| F32 | 0.348 0.284 0.375 | 1 |  |
| F33 | 0.590 0.958 0.055 | 1 |  |
| F34 | 0.919 0.840 0.912 | 1 |  |
| F35 | 0.573 0.109 0.854 | 1 |  |
| F36 | 0.923 0.881 0.520 | 1 |  |
| F37 | 0.064 0.639 0.711 | 1 |  |
| F38 | 0.117 0.264 0.233 | 1 |  |
| F39 | 0.187 0.905 0.711 | 1 |  |
| F40 | 0.387 0.637 0.238 | 1 |  |
| F41 | 0.217 0.059 0.074 | 1 |  |
| F42 | 0.351 0.701 0.564 | 1 |  |
| F43 | 0.183 0.602 0.444 | 1 |  |
| F44 | 0.430 0.266 0.103 | 1 |  |
| void 1 | 0.460 0.922 0.583 | 1 | 2.45 |
| void 2 | 0.705 0.425 0.582 | 1 | 2.34 |
| void 3 | 0.199 0.414 0.610 | 1 | 2.29 |
| void 4 | 0.612 0.906 0.538 | 1 | 2.25 |
| void 5 | 0.184 0.511 0.249 | 1 | 2.22 |
| void 6 | 0.767 0.476 0.276 | 1 | 2.2 |
| void 7 | 0.794 0.396 0.522 | 1 | 2.2 |
| void 8 | 0.947 0.127 0.222 | 1 | 2.13 |

Every vacancy, interstitial and antisite was first relaxed, shaken and neutral, in the potential PET-MAD, with the far atoms held, and the lowest site of each kind went on to DFT. Cations and anions were put on one another's sites only where their electronegativities are close. Such a potential knows no charge states, so a charged defect may prefer another site. The table gives the energy that it returned for each, in eV, with a star where the relaxation hadn't ended. The perfect supercell's was −687.912.

| Defect | Sites | Chosen |
|---|---|---|
| Zr vacancy | Zr1 −663.442; Zr2 −662.404 | Zr1 |
| Zr interstitial | void 1 −702.254*; void 2 −702.804; void 3 −702.467*; void 4 −702.291*; void 5 −702.743; void 6 −703.550; void 7 −702.846; void 8 −702.735 | void 6 |
| Zr-on-Ti antisite | Ti1 −690.344; Ti2 −690.509 | Ti2 |
| Zr-on-Mn antisite | Mn1 −694.769; Mn2 −694.703; Mn3 −695.000 | Mn3 |
| Zr-on-Fe antisite | Fe1 −697.407; Fe2 −697.152 | Fe1 |
| Zr-on-Sn antisite | Sn1 −698.301; Sn2 −698.516; Sn3 −698.784 | Sn3 |
| Ti vacancy | Ti1 −667.304; Ti2 −665.801* | Ti1 |
| Ti interstitial | void 1 −698.399*; void 2 −699.939*; void 3 −699.798; void 4 −698.605; void 5 −700.582; void 6 −700.708; void 7 −699.931; void 8 −700.443 | void 6 |
| Ti-on-Zr antisite | Zr1 −684.677; Zr2 −684.391 | Zr1 |
| Ti-on-Mn antisite | Mn1 −692.608; Mn2 −692.472; Mn3 −692.687 | Mn3 |
| Ti-on-Fe antisite | Fe1 −694.960; Fe2 −694.453 | Fe1 |
| Ti-on-Sn antisite | Sn1 −696.001; Sn2 −695.726; Sn3 −695.652 | Sn1 |
| Mn vacancy | Mn1 −668.552; Mn2 −671.197; Mn3 −671.773* | Mn3 |
| Mn interstitial | void 1 −696.744; void 2 −697.555; void 3 −697.681; void 4 −696.723; void 5 −698.001; void 6 −698.094; void 7 −697.707; void 8 −697.578 | void 6 |
| Mn-on-Zr antisite | Zr1 −679.346; Zr2 −678.877 | Zr1 |
| Mn-on-Ti antisite | Ti1 −683.086; Ti2 −683.039 | Ti1 |
| Mn-on-Fe antisite | Fe1 −690.195; Fe2 −690.354 | Fe2 |
| Mn-on-Sn antisite | Sn1 −691.251; Sn2 −690.257; Sn3 −690.133 | Sn1 |
| Fe vacancy | Fe1 −674.385; Fe2 −674.893 | Fe2 |
| Fe interstitial | void 1 −695.051; void 2 −695.726*; void 3 −695.633; void 4 −695.141; void 5 −696.209; void 6 −696.432; void 7 −696.029; void 8 −695.570 | void 6 |
| Fe-on-Zr antisite | Zr1 −677.082; Zr2 −676.606 | Zr1 |
| Fe-on-Ti antisite | Ti1 −680.417; Ti2 −680.423 | Ti2 |
| Fe-on-Mn antisite | Mn1 −685.452; Mn2 −685.375; Mn3 −685.446 | Mn1 |
| Fe-on-Sn antisite | Sn1 −688.566; Sn2 −687.692; Sn3 −687.442 | Sn1 |
| Sn vacancy | Sn1 −672.782; Sn2 −673.533*; Sn3 −673.079* | Sn2 |
| Sn interstitial | void 1 −693.862; void 2 −694.190; void 3 −693.509; void 4 −693.894; void 5 −693.310; void 6 −693.645; void 7 −694.210; void 8 −692.933 | void 7 |
| Sn-on-Zr antisite | Zr1 −676.847; Zr2 −676.898 | Zr2 |
| Sn-on-Ti antisite | Ti1 −679.763; Ti2 −679.869 | Ti2 |
| Sn-on-Mn antisite | Mn1 −684.534; Mn2 −684.263; Mn3 −684.592 | Mn3 |
| Sn-on-Fe antisite | Fe1 −687.032; Fe2 −686.496 | Fe1 |
| F vacancy | F1 −683.028; F2 −683.057; F3 −682.038; F4 −683.118; F5 −682.063; F6 −683.014; F7 −682.309; F8 −682.141; F9 −683.761; F10 −681.621; F11 −682.754; F12 −683.101; F13 −682.692; F14 −682.319; F15 −683.587*; F16 −682.910; F17 −683.125*; F18 −683.877; F19 −683.448; F20 −683.696; F21 −683.845; F22 −681.765; F23 −682.456; F24 −682.924*; F25 −682.663; F26 −683.118; F27 −683.487; F28 −683.124*; F29 −681.886; F30 −683.036; F31 −683.222*; F32 −682.251; F33 −683.483; F34 −683.435; F35 −683.131; F36 −683.755; F37 −683.053*; F38 −681.848; F39 −682.590*; F40 −684.032; F41 −683.442*; F42 −682.158; F43 −682.950; F44 −681.685 | F40 |
| F interstitial | void 1 −691.254; void 2 −689.128*; void 3 −690.720; void 4 −691.275; void 5 −690.615; void 6 −690.387; void 7 −691.242; void 8 −690.262 | void 4 |

Together these 152 relaxations took 9 min of wall time on 60 CPU cores.

### How a charged supercell is read

A charged supercell has a neutralising background, and its charge meets its own images. The correction is that of Kumagai and Oba: the energy of a point charge's lattice in the permittivity above is taken away, and so is q times the constant by which the potential at the far atoms differs from that point charge's. The scatter about that constant, to which strain, shifted layers and any carrier held far from the defect also add, goes into the error bar. One thing is added to their method. A host atom whose potential misses the far atoms' median by over 1.5 V, and five times their median miss, has usually changed its charge or its bonds. So it and its nearest neighbours aren't counted among the far atoms.

Each defect's orbitals are measured from the perfect supercell's highest filled level, −0.296 eV, after aligning the two cells' mean potentials. Those well inside its gap, which ends at 0.92 eV on this scale, are listed, with the last filled and first empty ones. That highest level isn't E_v, since the supercell's one k-point misses the true band edges. In the same functional those lie at −0.01 and 0.93 eV on this scale. Atoms are numbered as in each supercell.

An orbital spans 1/Σw² atoms, where w are its shares in the atoms' spheres. The perfect supercell's highest filled and lowest empty orbitals span 11.4 and 4.6. A carrier counts as gone to a band if its orbital spans over 40% as many atoms as that band's, and lies no more than 0.35 eV into the gap from it. If the orbital closely resembles the band's own, twice that depth is allowed. An orbital that spans at most 12 atoms, and is centred within 3.2 Å of the defect, always counts as the defect's own. So does one that is mostly on a single ion, or whose band's edge is itself a level of single ions.

### The defects, one by one

Each energy's error bar adds these in quadrature, in this order: its change with the second sampling of k, the charge times the scatter of the far atoms' potentials, and the energy that the optimiser still expected to gain, or that of the last three steps where a large force was left. The sum goes up to the next 0.01 eV, unless it's within 0.003 eV of the one below, and is never under 0.01 eV. In VASP's lines F is the free energy and E0 the energy without smearing, which is the one used, and the count of steps starts again whenever the program did. Each defect's first charges were guessed from its ions' nominal charges or valence electrons, and go up to three steps towards neutral or just past it. The cheaper defects at least got a further charge where the last was stable and wouldn't repel another carrier, or lost a carrier to a band, and some a second start where two charges had relaxed to different structures. Where a cation can lose or gain a lone pair, a charge two away from the nominal one was also started that way, though its carriers may have ended elsewhere, as its orbitals show. A transition level's error bar is found in the same way, from the difference of its two states' changes with k and from their other parts, over the change of charge.

The nominal charges, +4 for Zr, +4 for Ti, +4 for Mn, +2 for Fe, +4 for Sn and −1 for F, balance the formula and choose the charges and dopants that are tried. They needn't be the ions' real ones.

#### The Zr vacancy, on site Zr1

##### Charge −1

VASP printed this energy after each step of the relaxation, in eV, and then these last iterations.

```
   1 F= -.95793374E+03 E0= -.95793374E+03  d E =-.783023E-06  mag=    25.0000
   1 F= -.95872362E+03 E0= -.95871887E+03  d E =-.958724E+03  mag=    24.4414
   2 F= -.95910320E+03 E0= -.95909868E+03  d E =-.959103E+03  mag=    24.4957
   3 F= -.95917323E+03 E0= -.95916825E+03  d E =-.959173E+03  mag=    24.3816
   4 F= -.95607312E+03 E0= -.95606568E+03  d E =-.956073E+03  mag=    23.6956
   5 F= -.95929529E+03 E0= -.95928941E+03  d E =-.959295E+03  mag=    23.8747
   6 F= -.95940203E+03 E0= -.95939699E+03  d E =-.959402E+03  mag=    23.6358
   7 F= -.95641371E+03 E0= -.95641251E+03  d E =-.956414E+03  mag=    23.0785
   8 F= -.95943358E+03 E0= -.95942941E+03  d E =-.959434E+03  mag=    23.4356
   9 F= -.95948776E+03 E0= -.95948525E+03  d E =-.959488E+03  mag=    23.1845
  10 F= -.95960433E+03 E0= -.95960240E+03  d E =-.959604E+03  mag=    23.0972
  11 F= -.95958482E+03 E0= -.95958272E+03  d E =-.959585E+03  mag=    23.0000
  12 F= -.95968693E+03 E0= -.95968491E+03  d E =-.959687E+03  mag=    23.0773
  13 F= -.95824283E+03 E0= -.95824154E+03  d E =-.958243E+03  mag=    23.0000
  14 F= -.95971129E+03 E0= -.95971129E+03  d E =-.959711E+03  mag=    23.0000
  15 F= -.95982342E+03 E0= -.95982342E+03  d E =-.959823E+03  mag=    23.0000
  16 F= -.95990345E+03 E0= -.95990345E+03  d E =-.959903E+03  mag=    23.0000
  17 F= -.95991241E+03 E0= -.95991241E+03  d E =-.959912E+03  mag=    23.0000
  18 F= -.95995163E+03 E0= -.95995163E+03  d E =-.959952E+03  mag=    23.0000
  19 F= -.95996861E+03 E0= -.95996861E+03  d E =-.959969E+03  mag=    23.0000
  20 F= -.95997469E+03 E0= -.95997469E+03  d E =-.959975E+03  mag=    23.0000
  21 F= -.95998173E+03 E0= -.95998173E+03  d E =-.959982E+03  mag=    23.0000
  22 F= -.95998646E+03 E0= -.95998646E+03  d E =-.959986E+03  mag=    23.0000
  23 F= -.95998588E+03 E0= -.95998588E+03  d E =-.959986E+03  mag=    23.0000
  24 F= -.95999126E+03 E0= -.95999126E+03  d E =-.959991E+03  mag=    23.0000
  25 F= -.95999394E+03 E0= -.95999394E+03  d E =-.959994E+03  mag=    23.0000
  26 F= -.95999750E+03 E0= -.95999750E+03  d E =-.959997E+03  mag=    23.0000
  27 F= -.95999285E+03 E0= -.95999285E+03  d E =-.959993E+03  mag=    23.0000
  28 F= -.95999662E+03 E0= -.95999662E+03  d E =-.959997E+03  mag=    23.0000
  29 F= -.95998824E+03 E0= -.95998824E+03  d E =-.959988E+03  mag=    23.0000
  30 F= -.96000219E+03 E0= -.96000219E+03  d E =-.960002E+03  mag=    23.0000
  31 F= -.96000292E+03 E0= -.96000292E+03  d E =-.960003E+03  mag=    23.0000
  32 F= -.96000539E+03 E0= -.96000539E+03  d E =-.960005E+03  mag=    23.0000
  33 F= -.96000061E+03 E0= -.96000061E+03  d E =-.960001E+03  mag=    23.0000
  34 F= -.96000242E+03 E0= -.96000242E+03  d E =-.960002E+03  mag=    23.0000
  35 F= -.95999932E+03 E0= -.95999932E+03  d E =-.959999E+03  mag=    23.0000
  36 F= -.96000575E+03 E0= -.96000575E+03  d E =-.960006E+03  mag=    23.0000
  37 F= -.95992907E+03 E0= -.95992907E+03  d E =-.959929E+03  mag=    23.0000
   1 F= -.96000659E+03 E0= -.96000659E+03  d E =-.181268E-58  mag=    23.0000

       N       E                     dE             d eps       ncg     rms          rms(c)
DAV:   1    -0.960006577690E+03   -0.96001E+03   -0.42207E-04   984   0.438E-02    0.390E-02
DAV:   2    -0.960006589553E+03   -0.11863E-04   -0.11437E-04   960   0.273E-02    0.216E-02
DAV:   3    -0.960006592778E+03   -0.32248E-05   -0.45135E-05   948   0.169E-02
   1 F= -.96000659E+03 E0= -.96000659E+03  d E =-.181268E-58  mag=    23.0000

  free  energy   TOTEN  =      -960.00659278 eV
  energy  without entropy=     -960.00659278  energy(sigma->0) =     -960.00659278
```

It has 3 holes more than the nominal charges would give. It started from the perfect crystal's positions, with the bonds round one or two ions bent to hold the extra charge, slightly shaken. In 39 steps F fell by 2.07 eV, E0 ended at −960.0066 eV, and the largest force ended at 0.077 eV/Å. The cell's moment is 23.00 μB, against 22.00 without the defect. The relaxation and the second sampling of k took 365 min of wall time on 16 CPU cores.

Its atoms are F 1 to 88, Ti 89 to 92, Mn 93 to 98, Fe 99 to 102, Zr 103 to 105 and Sn 106 to 111. These are the relaxed atoms nearest to the defect, and any others that moved far, with the moments that VASP found in their spheres.

| Atom | From the defect (Å) | Offset x, y, z (Å) | Moved (Å) | Moment (μB) |
|---|---|---|---|---|
| F43 | 1.74 | 1.53 −0.83 −0.07 | 0.57 | 0.49 |
| F53 | 1.88 | −0.21 −0.08 1.87 | 0.73 | 0.16 |
| F20 | 2.12 | −0.65 1.93 −0.56 | 0.08 | 0.23 |
| F49 | 2.13 | −0.39 −0.24 −2.08 | 0.04 | −0.01 |
| F65 | 2.26 | −2.25 −0.22 −0.07 | 0.18 | 0.00 |
| F16 | 2.31 | 1.85 0.78 −1.14 | 0.13 | 0.44 |
| F80 | 2.43 | 1.24 1.38 1.57 | 0.51 | 0.73 |
| F69 | 2.44 | −0.66 −2.33 −0.32 | 0.28 | −0.21 |
| Zr104 | 3.50 | 3.48 −0.19 −0.33 | 0.05 | −0.03 |
| Fe100 | 3.67 | −0.40 3.64 −0.27 | 0.14 | 4.44 |
| Ti92 | 3.70 | −0.39 −0.26 3.67 | 0.15 | 0.01 |
| F7 | 3.88 | 1.57 3.55 −0.11 | 0.03 | −0.03 |
| F42 | 3.91 | 3.47 −0.25 1.77 | 0.19 | 0.00 |
| F10 | 3.93 | −0.64 3.48 1.71 | 0.11 | 0.05 |

These pairs are much closer than any of their kind in the perfect crystal: F–F at 1.96 Å.

VASP's levels round the last filled one were these, in eV.

```
 spin component 1
 k-point     1 :       0.2300    0.2700   -0.2080
  band No.  band energies     occupation
    450      -1.1750      1.00000
    451      -1.1674      1.00000
    452      -1.1256      1.00000
    453      -1.0256      1.00000
    454      -0.9339      1.00000
    455      -0.7351      1.00000
    456       0.3470      0.00000
    457       0.4385      0.00000
    458       0.4661      0.00000
    459       1.0779      0.00000
    460       1.2002      0.00000
    461       1.2552      0.00000
 spin component 2
 k-point     1 :       0.2300    0.2700   -0.2080
  band No.  band energies     occupation
    427      -1.2386      1.00000
    428      -1.1272      1.00000
    429      -1.0449      1.00000
    430      -1.0021      1.00000
    431      -0.9065      1.00000
    432      -0.7437      1.00000
    433       0.2707      0.00000
    434       0.8751      0.00000
    435       2.1190      0.00000
    436       2.2656      0.00000
    437       2.3285      0.00000
    438       2.4907      0.00000
```

The mean potential at the atoms differs from the perfect cell's so that +0.289 eV is added to each, and the perfect cell's highest filled level, −0.296 eV, is taken away. The shares are from VASP's projections on the atoms.

| Spin | Band | Level (eV) | Filling | Atoms spanned | Largest shares |
|---|---|---|---|---|---|
| up | 455 | −0.15 | 1.00 | 5.2 | F20 29%, F69 28%, Fe100 15% |
| up | 456 | 0.93 | 0.00 | 2.2 | Mn96 66%, F66 7%, F88 6% |
| down | 432 | −0.16 | 1.00 | 3.7 | F69 44%, Fe99 25%, F65 7% |
| down | 433 | 0.86 | 0.00 | 2.1 | F43 51%, F16 46% |

VASP's potentials at the atoms were these, in eV.

```
       1 -82.4320       2 -81.6671       3 -82.7585       4 -83.8386       5 -83.2035
       6 -83.3547       7 -82.3706       8 -83.2928       9 -82.7406      10 -82.8398
      11 -82.4805      12 -81.2886      13 -82.7533      14 -82.5573      15 -83.4661
      16 -82.7616      17 -83.3705      18 -82.6460      19 -83.2163      20 -80.6344
      21 -82.5863      22 -83.9688      23 -81.9452      24 -82.8445      25 -82.2998
      26 -83.7496      27 -82.8937      28 -83.2054      29 -82.8631      30 -83.1097
      31 -82.2511      32 -81.9994      33 -82.6158      34 -81.9316      35 -82.3571
      36 -81.2962      37 -83.1993      38 -83.0422      39 -83.2408      40 -82.7092
      41 -83.1693      42 -82.8379      43 -82.8170      44 -84.0024      45 -82.5718
      46 -81.5606      47 -82.8711      48 -83.4596      49 -80.9911      50 -83.3052
      51 -82.1485      52 -83.6837      53 -82.0911      54 -82.8068      55 -82.7946
      56 -81.2061      57 -82.8735      58 -81.9764      59 -83.2216      60 -81.8636
      61 -83.3056      62 -82.3390      63 -83.4983      64 -82.4482      65 -80.8288
      66 -83.9157      67 -82.0989      68 -82.0700      69 -80.5338      70 -83.4590
      71 -82.4872      72 -82.2116      73 -83.0735      74 -83.1857      75 -82.1655
      76 -82.5124      77 -82.2668      78 -81.5204      79 -81.5868      80 -82.1457
      81 -83.4214      82 -83.3549      83 -83.2869      84 -82.4371      85 -83.4419
      86 -82.5473      87 -82.1417      88 -84.1842      89 -63.0129      90 -63.0156
      91 -63.0163      92 -62.6133      93 -82.6213      94 -82.5045      95 -80.5003
      96 -82.7395      97 -80.1917      98 -80.2196      99 -55.9448     100 -56.0528
     101 -57.0985     102 -56.8289     103 -88.3714     104 -88.7011     105 -87.9347
     106-111.9679     107-111.8950     108-111.6692     109-112.2045     110-111.1119
     111-111.4962
```

Mn94, 5.1 Å away, lies 2.7 V from the far atoms' median, and its moment has gone from 3.89 to 3.06 μB, so it holds a carrier. So the alignment leaves out F4, F26, F28, F35 and Mn94.

The point-charge model gives +0.200 eV for the images. Beyond 4.36 Å the 79 remaining far atoms' potentials differ from the model's by +0.261 V, with a scatter of 0.252 V. So E_corr = 0.200 − (−1)(0.261) = +0.461 eV.

E_defect − E_perfect = −960.0066 − (−1004.5352) = 44.529 eV.

With the second sampling of k the same atoms gave this.

```
   1 F= -.96001155E+03 E0= -.96001155E+03  d E =-.158276E-11  mag=    23.0000
```

There the difference is −960.0116 − (−1004.5480) = 44.536 eV. The error bar is √(0.008² + 0.252² + 0.003²), which is rounded to 0.25 eV.

Against the pure elements, with E_F = 0, E_f = 44.529 + (0.461) + (−22.533) + (−1)(−0.301) = 22.76 ± 0.25 eV. It becomes 22.76 + (−18.96) = 3.80 eV when fixed by the rival phases.

##### Charge −2

VASP printed this energy after each step of the relaxation, in eV, and then these last iterations.

```
   1 F= -.95839519E+03 E0= -.95839013E+03  d E =-.101063E-01  mag=    24.6849
   1 F= -.95933420E+03 E0= -.95932970E+03  d E =-.959334E+03  mag=    23.6766
   2 F= -.95988322E+03 E0= -.95988199E+03  d E =-.959883E+03  mag=    23.9213
   3 F= -.96010668E+03 E0= -.96010668E+03  d E =-.960107E+03  mag=    24.0000
   4 F= -.96024135E+03 E0= -.96024135E+03  d E =-.960241E+03  mag=    24.0000
   5 F= -.96028506E+03 E0= -.96028506E+03  d E =-.960285E+03  mag=    24.0000
   6 F= -.96032759E+03 E0= -.96032759E+03  d E =-.960328E+03  mag=    24.0000
   7 F= -.96035184E+03 E0= -.96035184E+03  d E =-.960352E+03  mag=    24.0000
   8 F= -.96036854E+03 E0= -.96036854E+03  d E =-.960369E+03  mag=    24.0000
   9 F= -.96037738E+03 E0= -.96037738E+03  d E =-.960377E+03  mag=    24.0000
  10 F= -.96038742E+03 E0= -.96038742E+03  d E =-.960387E+03  mag=    24.0000
  11 F= -.96040092E+03 E0= -.96040092E+03  d E =-.960401E+03  mag=    24.0000
  12 F= -.96039913E+03 E0= -.96039913E+03  d E =-.960399E+03  mag=    24.0000
  13 F= -.96038834E+03 E0= -.96038834E+03  d E =-.960388E+03  mag=    24.0000
  14 F= -.96040949E+03 E0= -.96040949E+03  d E =-.960409E+03  mag=    24.0000
  15 F= -.96041562E+03 E0= -.96041562E+03  d E =-.960416E+03  mag=    24.0000
  16 F= -.96041900E+03 E0= -.96041900E+03  d E =-.960419E+03  mag=    24.0000
  17 F= -.96042026E+03 E0= -.96042026E+03  d E =-.960420E+03  mag=    24.0000
  18 F= -.96042235E+03 E0= -.96042235E+03  d E =-.960422E+03  mag=    24.0000
  19 F= -.96040959E+03 E0= -.96040959E+03  d E =-.960410E+03  mag=    24.0000
  20 F= -.96042351E+03 E0= -.96042351E+03  d E =-.960424E+03  mag=    24.0000
  21 F= -.96042333E+03 E0= -.96042333E+03  d E =-.960423E+03  mag=    24.0000
  22 F= -.96042622E+03 E0= -.96042622E+03  d E =-.960426E+03  mag=    24.0000
  23 F= -.96041557E+03 E0= -.96041557E+03  d E =-.960416E+03  mag=    24.0000
  24 F= -.96042686E+03 E0= -.96042686E+03  d E =-.960427E+03  mag=    24.0000
  25 F= -.96042117E+03 E0= -.96042117E+03  d E =-.960421E+03  mag=    24.0000
   1 F= -.96042156E+03 E0= -.96042156E+03  d E =-.889089E-11  mag=    24.0000

       N       E                     dE             d eps       ncg     rms          rms(c)
DAV:   1    -0.960421560804E+03   -0.96042E+03   -0.21255E-05   956   0.106E-02    0.101E-02
DAV:   2    -0.960421560768E+03    0.36176E-07   -0.51141E-06   948   0.648E-03    0.893E-03
DAV:   3    -0.960421561017E+03   -0.24884E-06   -0.23251E-06   936   0.352E-03
   1 F= -.96042156E+03 E0= -.96042156E+03  d E =-.889089E-11  mag=    24.0000

  free  energy   TOTEN  =      -960.42156102 eV
  energy  without entropy=     -960.42156102  energy(sigma->0) =     -960.42156102
```

It has 2 holes more than the nominal charges would give. It started from the perfect crystal's positions, with the bonds round one or two ions bent to hold the extra charge, slightly shaken. In 27 steps F fell by 2.03 eV, E0 ended at −960.4216 eV, and the largest force ended at 0.313 eV/Å. The cell's moment is 24.00 μB, against 22.00 without the defect. The relaxation and the second sampling of k took 251 min of wall time on 16 CPU cores.

Its atoms are F 1 to 88, Ti 89 to 92, Mn 93 to 98, Fe 99 to 102, Zr 103 to 105 and Sn 106 to 111. These are the relaxed atoms nearest to the defect, and any others that moved far, with the moments that VASP found in their spheres.

| Atom | From the defect (Å) | Offset x, y, z (Å) | Moved (Å) | Moment (μB) |
|---|---|---|---|---|
| F43 | 1.78 | 1.55 −0.88 −0.07 | 0.54 | 0.50 |
| F53 | 1.92 | −0.29 −0.24 1.88 | 0.55 | 0.19 |
| F49 | 2.14 | −0.36 −0.24 −2.09 | 0.04 | −0.01 |
| F20 | 2.17 | −0.67 1.96 −0.64 | 0.07 | 0.23 |
| F65 | 2.25 | −2.24 −0.21 −0.13 | 0.18 | 0.00 |
| F16 | 2.27 | 1.83 0.78 −1.09 | 0.11 | 0.43 |
| F80 | 2.28 | 1.09 1.27 1.55 | 0.37 | 0.71 |
| F69 | 2.47 | −0.68 −2.33 −0.43 | 0.31 | −0.21 |
| Zr104 | 3.50 | 3.48 −0.18 −0.33 | 0.04 | −0.03 |
| Fe100 | 3.67 | −0.39 3.64 −0.24 | 0.14 | 4.45 |
| Ti92 | 3.75 | −0.39 −0.23 3.73 | 0.11 | 0.02 |
| F7 | 3.88 | 1.59 3.54 −0.07 | 0.07 | −0.03 |
| F42 | 3.90 | 3.48 −0.18 1.76 | 0.15 | 0.00 |
| F10 | 3.92 | −0.67 3.48 1.67 | 0.08 | 0.05 |

These pairs are much closer than any of their kind in the perfect crystal: F–F at 1.96 Å.

VASP's levels round the last filled one were these, in eV.

```
 spin component 1
 k-point     1 :       0.2300    0.2700   -0.2080
  band No.  band energies     occupation
    451      -1.1068      1.00000
    452      -1.0335      1.00000
    453      -0.9923      1.00000
    454      -0.9429      1.00000
    455      -0.7515      1.00000
    456      -0.6723      1.00000
    457       0.2174      0.00000
    458       0.3788      0.00000
    459       0.9752      0.00000
    460       1.1748      0.00000
    461       1.7369      0.00000
    462       1.8672      0.00000
 spin component 2
 k-point     1 :       0.2300    0.2700   -0.2080
  band No.  band energies     occupation
    427      -1.3074      1.00000
    428      -1.1156      1.00000
    429      -1.0437      1.00000
    430      -0.9757      1.00000
    431      -0.9122      1.00000
    432      -0.7400      1.00000
    433       0.1324      0.00000
    434       1.0617      0.00000
    435       2.2097      0.00000
    436       2.3553      0.00000
    437       2.4138      0.00000
    438       2.4491      0.00000
```

The mean potential at the atoms differs from the perfect cell's so that +0.229 eV is added to each, and the perfect cell's highest filled level, −0.296 eV, is taken away. The shares are from VASP's projections on the atoms.

| Spin | Band | Level (eV) | Filling | Atoms spanned | Largest shares |
|---|---|---|---|---|---|
| up | 456 | −0.15 | 1.00 | 11.3 | Mn94 16%, Mn95 12%, Mn97 12% |
| up | 457 | 0.74 | 0.00 | 2.2 | Mn96 66%, F66 7%, F88 6% |
| down | 432 | −0.21 | 1.00 | 3.6 | F69 45%, Fe99 25%, F65 6% |
| down | 433 | 0.66 | 0.00 | 2.1 | F43 52%, F16 45% |

VASP's potentials at the atoms were these, in eV.

```
       1 -82.4702       2 -81.5683       3 -82.3315       4 -83.1383       5 -83.3908
       6 -83.2161       7 -82.4493       8 -83.4009       9 -82.7503      10 -82.4650
      11 -82.6349      12 -81.4211      13 -82.4961      14 -82.6757      15 -83.2823
      16 -82.8778      17 -83.1702      18 -82.8246      19 -83.3126      20 -80.6076
      21 -82.7401      22 -84.1069      23 -81.9965      24 -82.7438      25 -82.5097
      26 -82.9960      27 -83.0580      28 -82.0311      29 -82.8746      30 -83.2398
      31 -82.3051      32 -81.9565      33 -82.7736      34 -82.0244      35 -81.2484
      36 -81.3551      37 -82.9413      38 -83.1015      39 -83.1047      40 -82.8234
      41 -83.2973      42 -82.8654      43 -82.9458      44 -84.1156      45 -82.7074
      46 -81.4646      47 -82.7978      48 -82.9704      49 -81.1287      50 -82.9152
      51 -82.2129      52 -83.8315      53 -81.8099      54 -82.8456      55 -82.9820
      56 -81.3207      57 -82.7214      58 -82.0348      59 -82.8921      60 -81.9972
      61 -82.9050      62 -82.4625      63 -83.6944      64 -82.6369      65 -80.8690
      66 -84.0375      67 -82.2133      68 -81.8817      69 -80.5316      70 -83.1563
      71 -82.6242      72 -81.9182      73 -83.2476      74 -83.3419      75 -82.1933
      76 -82.6332      77 -82.3995      78 -81.6401      79 -81.5490      80 -81.9004
      81 -83.2353      82 -83.4767      83 -82.8624      84 -82.5718      85 -83.5900
      86 -82.5546      87 -82.2574      88 -84.3602      89 -62.5822      90 -62.8423
      91 -62.7559      92 -62.2722      93 -82.6887      94 -79.8003      95 -80.1436
      96 -82.8620      97 -80.0362      98 -80.0309      99 -55.9188     100 -56.0424
     101 -57.1594     102 -56.8994     103 -88.4985     104 -88.7867     105 -88.0075
     106-112.0888     107-112.0748     108-111.8294     109-112.3597     110-111.2605
     111-111.6481
```

The point-charge model gives +0.799 eV for the images. Beyond 4.36 Å the 83 far atoms' potentials differ from the model's by +0.206 V, with a scatter of 0.159 V. So E_corr = 0.799 − (−2)(0.206) = +1.210 eV.

E_defect − E_perfect = −960.4216 − (−1004.5352) = 44.114 eV.

With the second sampling of k the same atoms gave this.

```
   1 F= -.96043315E+03 E0= -.96043315E+03  d E =-.159177E-56  mag=    24.0000
```

There the difference is −960.4331 − (−1004.5480) = 44.115 eV. The error bar is √(0.001² + 0.318² + 0.011²), which is rounded to 0.32 eV.

Against the pure elements, with E_F = 0, E_f = 44.114 + (1.210) + (−22.533) + (−2)(−0.301) = 23.39 ± 0.32 eV. It becomes 23.39 + (−18.96) = 4.44 eV when fixed by the rival phases.

##### Charge −3

VASP printed this energy after each step of the relaxation, in eV, and then these last iterations.

```
   1 F= -.95820757E+03 E0= -.95820148E+03  d E =-.121857E-01  mag=    24.9022
   1 F= -.95906006E+03 E0= -.95905359E+03  d E =-.959060E+03  mag=    23.0000
   2 F= -.96007109E+03 E0= -.96006510E+03  d E =-.960071E+03  mag=    23.0000
   3 F= -.95890971E+03 E0= -.95890687E+03  d E =-.958910E+03  mag=    23.0000
   4 F= -.95740475E+03 E0= -.95740470E+03  d E =-.957405E+03  mag=    23.0000
   5 F= -.95964147E+03 E0= -.95964147E+03  d E =-.959641E+03  mag=    23.0000
   6 F= -.95959640E+03 E0= -.95959635E+03  d E =-.959596E+03  mag=    23.0000
   7 F= -.95991533E+03 E0= -.95991531E+03  d E =-.959915E+03  mag=    23.0000
   8 F= -.96006833E+03 E0= -.96006744E+03  d E =-.960068E+03  mag=    23.0000
   9 F= -.96025943E+03 E0= -.96025727E+03  d E =-.960259E+03  mag=    23.0000
  10 F= -.95966377E+03 E0= -.95966026E+03  d E =-.959664E+03  mag=    23.0000
  11 F= -.96045100E+03 E0= -.96044723E+03  d E =-.960451E+03  mag=    23.0000
  12 F= -.96020476E+03 E0= -.96019972E+03  d E =-.960205E+03  mag=    23.0000
  13 F= -.96060208E+03 E0= -.96059768E+03  d E =-.960602E+03  mag=    23.0000
  14 F= -.96059564E+03 E0= -.96059078E+03  d E =-.960596E+03  mag=    23.0000
  15 F= -.96070745E+03 E0= -.96070244E+03  d E =-.960707E+03  mag=    23.0000
  16 F= -.96050499E+03 E0= -.96050131E+03  d E =-.960505E+03  mag=    23.0000
  17 F= -.95970715E+03 E0= -.95970451E+03  d E =-.959707E+03  mag=    23.0000
  18 F= -.96055164E+03 E0= -.96054765E+03  d E =-.960552E+03  mag=    23.0000
  19 F= -.96058553E+03 E0= -.96058071E+03  d E =-.960586E+03  mag=    23.0000
  20 F= -.96069363E+03 E0= -.96068859E+03  d E =-.960694E+03  mag=    23.0000
  21 F= -.96076358E+03 E0= -.96075821E+03  d E =-.960764E+03  mag=    23.0000
  22 F= -.95938067E+03 E0= -.95937511E+03  d E =-.959381E+03  mag=    23.0000
  23 F= -.96077958E+03 E0= -.96077418E+03  d E =-.960780E+03  mag=    23.0000
  24 F= -.96078890E+03 E0= -.96078343E+03  d E =-.960789E+03  mag=    23.0000
  25 F= -.96039949E+03 E0= -.96039387E+03  d E =-.960399E+03  mag=    23.0000
  26 F= -.96078752E+03 E0= -.96078194E+03  d E =-.960788E+03  mag=    23.0000
  27 F= -.96061597E+03 E0= -.96061055E+03  d E =-.960616E+03  mag=    23.0000
  28 F= -.96082562E+03 E0= -.96082009E+03  d E =-.960826E+03  mag=    23.0000
   1 F= -.96082787E+03 E0= -.96082239E+03  d E =-.109727E-01  mag=    23.0000
   1 F= -.96080685E+03 E0= -.96080092E+03  d E =-.118649E-01  mag=    23.4393
   1 F= -.96031517E+03 E0= -.96030920E+03  d E =-.960315E+03  mag=    23.1790
   2 F= -.96049606E+03 E0= -.96048982E+03  d E =-.960496E+03  mag=    23.1069
   3 F= -.96018129E+03 E0= -.96017630E+03  d E =-.960181E+03  mag=    23.0000
   4 F= -.96056761E+03 E0= -.96056206E+03  d E =-.960568E+03  mag=    23.0000
   5 F= -.96067258E+03 E0= -.96066735E+03  d E =-.960673E+03  mag=    23.0000
   6 F= -.96076727E+03 E0= -.96076187E+03  d E =-.960767E+03  mag=    23.0000
   7 F= -.96082280E+03 E0= -.96081768E+03  d E =-.960823E+03  mag=    23.0000
   8 F= -.96085636E+03 E0= -.96085166E+03  d E =-.960856E+03  mag=    23.0000
   9 F= -.96083013E+03 E0= -.96082574E+03  d E =-.960830E+03  mag=    23.0000
  10 F= -.96000103E+03 E0= -.95999841E+03  d E =-.960001E+03  mag=    23.0000
  11 F= -.96075319E+03 E0= -.96074938E+03  d E =-.960753E+03  mag=    23.0000
  12 F= -.96085362E+03 E0= -.96084965E+03  d E =-.960854E+03  mag=    23.0000
  13 F= -.96084045E+03 E0= -.96083654E+03  d E =-.960840E+03  mag=    23.0000
  14 F= -.96089607E+03 E0= -.96089208E+03  d E =-.960896E+03  mag=    23.0000
  15 F= -.96071262E+03 E0= -.96070887E+03  d E =-.960713E+03  mag=    23.0000
  16 F= -.96086336E+03 E0= -.96085931E+03  d E =-.960863E+03  mag=    23.0000
  17 F= -.96090687E+03 E0= -.96090287E+03  d E =-.960907E+03  mag=    23.0000
  18 F= -.96087892E+03 E0= -.96087546E+03  d E =-.960879E+03  mag=    23.0000
  19 F= -.96079978E+03 E0= -.96079646E+03  d E =-.960800E+03  mag=    23.0000
   1 F= -.96091031E+03 E0= -.96090801E+03  d E =-.459140E-02  mag=    23.0000
   1 F= -.96090998E+03 E0= -.96090616E+03  d E =-.764543E-02  mag=    21.0002
   1 F= -.96097334E+03 E0= -.96096954E+03  d E =-.960973E+03  mag=    21.0000
   2 F= -.96101893E+03 E0= -.96101522E+03  d E =-.961019E+03  mag=    21.0000
   3 F= -.96104396E+03 E0= -.96104213E+03  d E =-.961044E+03  mag=    21.0000
   4 F= -.96107059E+03 E0= -.96107059E+03  d E =-.961071E+03  mag=    21.0000
   5 F= -.96110220E+03 E0= -.96110220E+03  d E =-.961102E+03  mag=    21.0000
   6 F= -.96116260E+03 E0= -.96116260E+03  d E =-.961163E+03  mag=    21.0000
   7 F= -.96117719E+03 E0= -.96117719E+03  d E =-.961177E+03  mag=    21.0000
   8 F= -.96118675E+03 E0= -.96118675E+03  d E =-.961187E+03  mag=    21.0000
   9 F= -.96119560E+03 E0= -.96119560E+03  d E =-.961196E+03  mag=    21.0000
  10 F= -.96119827E+03 E0= -.96119827E+03  d E =-.961198E+03  mag=    21.0000
  11 F= -.96120255E+03 E0= -.96120255E+03  d E =-.961203E+03  mag=    21.0000
  12 F= -.96120160E+03 E0= -.96120160E+03  d E =-.961202E+03  mag=    21.0000
  13 F= -.96119984E+03 E0= -.96119984E+03  d E =-.961200E+03  mag=    21.0000
  14 F= -.96120199E+03 E0= -.96120199E+03  d E =-.961202E+03  mag=    21.0000
  15 F= -.96120381E+03 E0= -.96120381E+03  d E =-.961204E+03  mag=    21.0000
  16 F= -.96120486E+03 E0= -.96120486E+03  d E =-.961205E+03  mag=    21.0000
  17 F= -.96120574E+03 E0= -.96120574E+03  d E =-.961206E+03  mag=    21.0000
  18 F= -.96120573E+03 E0= -.96120573E+03  d E =-.961206E+03  mag=    21.0000
   1 F= -.96120650E+03 E0= -.96120650E+03  d E =-.110910E-18  mag=    21.0000

       N       E                     dE             d eps       ncg     rms          rms(c)
...
DAV:   4    -0.961208631720E+03    0.36843E-01   -0.73536E-02  2190   0.104E+00    0.398E-01
DAV:   5    -0.961208809026E+03   -0.17731E-03   -0.38485E-02  2235   0.432E-01    0.378E-01
DAV:   6    -0.961208391650E+03    0.41738E-03   -0.35858E-03  2520   0.139E-01    0.285E-01
DAV:   7    -0.961207102089E+03    0.12896E-02   -0.26532E-03  2025   0.154E-01    0.155E-01
DAV:   8    -0.961206698919E+03    0.40317E-03   -0.14838E-03  1860   0.120E-01    0.103E-01
DAV:   9    -0.961206498788E+03    0.20013E-03   -0.26852E-04  1020   0.830E-02
   1 F= -.96120650E+03 E0= -.96120650E+03  d E =-.110910E-18  mag=    21.0000

  free  energy   TOTEN  =      -961.20649879 eV
  energy  without entropy=     -961.20649879  energy(sigma->0) =     -961.20649879
```

It has 1 hole more than the nominal charges would give. It started from the perfect crystal's positions, with the bonds round one or two ions bent to hold the extra charge, slightly shaken. In 71 steps F fell by 3.00 eV, E0 ended at −961.2065 eV, and the largest force ended at 0.076 eV/Å. The cell's moment is 21.00 μB, against 22.00 without the defect. The last 20 of those steps, a run of their own, and the second sampling of k took 20 min of wall time on 60 CPU cores.

Its atoms are F 1 to 88, Ti 89 to 92, Mn 93 to 98, Fe 99 to 102, Zr 103 to 105 and Sn 106 to 111. These are the relaxed atoms nearest to the defect, and any others that moved far, with the moments that VASP found in their spheres.

| Atom | From the defect (Å) | Offset x, y, z (Å) | Moved (Å) | Moment (μB) |
|---|---|---|---|---|
| F53 | 1.79 | −0.24 −0.02 1.77 | 0.77 | −0.15 |
| F49 | 2.07 | −0.31 −0.19 −2.04 | 0.14 | −0.01 |
| F43 | 2.09 | 1.75 −1.09 0.36 | 0.07 | 0.00 |
| F20 | 2.14 | −0.65 1.99 −0.47 | 0.17 | 0.21 |
| F65 | 2.34 | −2.33 −0.24 −0.16 | 0.26 | 0.00 |
| F80 | 2.38 | 1.34 1.35 1.44 | 0.50 | −0.74 |
| F69 | 2.51 | −0.70 −2.36 −0.46 | 0.35 | −0.23 |
| F16 | 2.64 | 2.08 0.98 −1.31 | 0.48 | 0.00 |
| Zr104 | 3.29 | 3.28 −0.15 −0.29 | 0.18 | 0.00 |
| Ti92 | 3.60 | −0.37 −0.24 3.57 | 0.26 | 0.02 |
| Fe100 | 3.75 | −0.38 3.72 −0.28 | 0.07 | 4.44 |
| F7 | 3.84 | 1.57 3.51 0.02 | 0.16 | −0.05 |
| F40 | 3.89 | 2.98 −1.30 −2.14 | 0.09 | 0.00 |
| F37 | 3.91 | 1.53 −0.34 3.58 | 0.17 | 0.01 |
| F50 | 4.10 | −0.37 −2.18 3.46 | 0.38 | 0.00 |
| F13 | 6.66 | −0.40 −3.98 5.32 | 0.31 | 0.00 |

VASP's levels round the last filled one were these, in eV.

```
 spin component 1
 k-point     1 :       0.2300    0.2700   -0.2080
  band No.  band energies     occupation
    450      -1.0925      1.00000
    451      -1.0391      1.00000
    452      -1.0225      1.00000
    453      -0.9556      1.00000
    454      -0.8704      1.00000
    455      -0.7271      1.00000
    456       0.1984      0.00000
    457       0.5016      0.00000
    458       0.5106      0.00000
    459       1.0177      0.00000
    460       1.2210      0.00000
    461       1.4224      0.00000
 spin component 2
 k-point     1 :       0.2300    0.2700   -0.2080
  band No.  band energies     occupation
    429      -1.1774      1.00000
    430      -1.0818      1.00000
    431      -1.0295      1.00000
    432      -0.9384      1.00000
    433      -0.8716      1.00000
    434      -0.8017      1.00000
    435       1.8727      0.00000
    436       2.0178      0.00000
    437       2.2701      0.00000
    438       2.3071      0.00000
    439       2.3937      0.00000
    440       2.4209      0.00000
```

The mean potential at the atoms differs from the perfect cell's so that +0.195 eV is added to each, and the perfect cell's highest filled level, −0.296 eV, is taken away. The shares are from VASP's projections on the atoms.

| Spin | Band | Level (eV) | Filling | Atoms spanned | Largest shares |
|---|---|---|---|---|---|
| up | 455 | −0.24 | 1.00 | 5.4 | F20 34%, Fe100 18%, F69 16% |
| up | 456 | 0.69 | 0.00 | 2.5 | Mn94 62%, F28 8%, F26 6% |
| down | 434 | −0.31 | 1.00 | 6.8 | F20 25%, F69 22%, Fe99 12% |
| down | 435 | 2.36 | 0.00 | 4.6 | Ti89 38%, Ti91 16%, Ti92 13% |

VASP's potentials at the atoms were these, in eV.

```
       1 -82.5147       2 -81.7209       3 -83.0177       4 -84.1073       5 -83.1040
       6 -83.6128       7 -82.3360       8 -83.1589       9 -82.9022      10 -83.0253
      11 -82.3588      12 -81.2372      13 -83.0153      14 -82.2945      15 -83.6568
      16 -80.6895      17 -83.6545      18 -82.0782      19 -83.1750      20 -80.5825
      21 -81.9731      22 -84.0332      23 -81.8369      24 -82.9805      25 -82.3369
      26 -83.9899      27 -82.7079      28 -83.4523      29 -83.0012      30 -83.0993
      31 -81.7223      32 -82.0173      33 -82.2920      34 -81.7833      35 -82.5629
      36 -81.3959      37 -83.4576      38 -82.9831      39 -83.5140      40 -82.2619
      41 -82.8873      42 -82.5600      43 -80.7638      44 -84.0924      45 -81.3881
      46 -81.7508      47 -83.0346      48 -83.7316      49 -81.0047      50 -83.5932
      51 -82.1338      52 -83.4662      53 -82.2699      54 -82.8985      55 -82.6180
      56 -81.0088      57 -83.0587      58 -82.0604      59 -83.4631      60 -81.8549
      61 -83.5771      62 -82.3838      63 -82.7051      64 -82.4121      65 -80.9083
      66 -82.7628      67 -81.9866      68 -82.2699      69 -80.6366      70 -83.7361
      71 -82.4685      72 -82.4678      73 -82.6605      74 -82.2914      75 -82.2191
      76 -82.4872      77 -82.1705      78 -81.4970      79 -81.7200      80 -82.5236
      81 -83.6513      82 -83.2431      83 -83.5644      84 -82.2233      85 -83.3410
      86 -82.7467      87 -82.1172      88 -83.1146      89 -63.2587      90 -63.1973
      91 -63.2302      92 -62.8289      93 -82.6382      94 -82.7122      95 -80.5901
      96 -79.9410      97 -80.3498      98 -80.4182      99 -56.0487     100 -56.0761
     101 -57.0403     102 -56.8215     103 -88.3602     104 -87.7840     105 -87.9663
     106-111.6854     107-111.6837     108-111.4980     109-111.9331     110-111.1190
     111-111.3793
```

Mn94, 5.1 Å away, lies 3.1 V from the far atoms' median, and its moment has gone from 3.89 to 3.06 μB, so it holds a carrier. So the alignment leaves out F4, F26, F28, F35 and Mn94. Mn96, 7.1 Å away, lies 2.9 V from the far atoms' median, and its moment has gone from 3.00 to 3.88 μB, so it holds a carrier. So the alignment leaves out F45, F63, F66, F73, F74, F88 and Mn96. F28, 5.5 Å away, lies 1.8 V from the far atoms' median. So the alignment leaves out Mn95.

The point-charge model gives +1.797 eV for the images. Beyond 4.36 Å the 71 remaining far atoms' potentials differ from the model's by +0.112 V, with a scatter of 0.370 V. So E_corr = 1.797 − (−3)(0.112) = +2.132 eV.

E_defect − E_perfect = −961.2065 − (−1004.5352) = 43.329 eV.

With the second sampling of k the same atoms gave this.

```
   1 F= -.96121661E+03 E0= -.96121661E+03  d E =-.111864E-17  mag=    20.9997
```

There the difference is −961.2166 − (−1004.5480) = 43.331 eV. The error bar is √(0.003² + 1.111² + 0.001²), which is rounded to 1.11 eV.

Against the pure elements, with E_F = 0, E_f = 43.329 + (2.132) + (−22.533) + (−3)(−0.301) = 23.83 ± 1.11 eV. It becomes 23.83 + (−18.96) = 4.87 eV when fixed by the rival phases.

##### Charge −4

VASP printed this energy after each step of the relaxation, in eV, and then these last iterations.

```
   1 F= -.95773093E+03 E0= -.95772535E+03  d E =-.111721E-01  mag=    25.0291
   1 F= -.95935911E+03 E0= -.95935411E+03  d E =-.959359E+03  mag=    24.0000
   2 F= -.96047887E+03 E0= -.96047481E+03  d E =-.960479E+03  mag=    24.0000
   3 F= -.96064371E+03 E0= -.96063895E+03  d E =-.960644E+03  mag=    24.0000
   4 F= -.96130493E+03 E0= -.96130182E+03  d E =-.961305E+03  mag=    24.0000
   5 F= -.96133578E+03 E0= -.96133578E+03  d E =-.961336E+03  mag=    24.0000
   6 F= -.96165398E+03 E0= -.96165398E+03  d E =-.961654E+03  mag=    24.0000
   7 F= -.96176348E+03 E0= -.96176348E+03  d E =-.961763E+03  mag=    24.0000
   8 F= -.96191548E+03 E0= -.96191548E+03  d E =-.961915E+03  mag=    24.0000
   9 F= -.96193815E+03 E0= -.96193815E+03  d E =-.961938E+03  mag=    24.0000
  10 F= -.96198961E+03 E0= -.96198961E+03  d E =-.961990E+03  mag=    24.0000
  11 F= -.96200674E+03 E0= -.96200674E+03  d E =-.962007E+03  mag=    24.0000
  12 F= -.96202601E+03 E0= -.96202601E+03  d E =-.962026E+03  mag=    24.0000
  13 F= -.96203613E+03 E0= -.96203613E+03  d E =-.962036E+03  mag=    24.0000
  14 F= -.96204050E+03 E0= -.96204050E+03  d E =-.962041E+03  mag=    24.0000
  15 F= -.96204520E+03 E0= -.96204520E+03  d E =-.962045E+03  mag=    24.0000
  16 F= -.96205332E+03 E0= -.96205332E+03  d E =-.962053E+03  mag=    24.0000
  17 F= -.96205309E+03 E0= -.96205309E+03  d E =-.962053E+03  mag=    24.0000
  18 F= -.96206088E+03 E0= -.96206088E+03  d E =-.962061E+03  mag=    24.0000
  19 F= -.96203640E+03 E0= -.96203640E+03  d E =-.962036E+03  mag=    24.0000
  20 F= -.96206459E+03 E0= -.96206459E+03  d E =-.962065E+03  mag=    24.0000
  21 F= -.96206093E+03 E0= -.96206093E+03  d E =-.962061E+03  mag=    24.0000
  22 F= -.96206961E+03 E0= -.96206961E+03  d E =-.962070E+03  mag=    24.0000
  23 F= -.96207117E+03 E0= -.96207117E+03  d E =-.962071E+03  mag=    24.0000
  24 F= -.96137847E+03 E0= -.96137847E+03  d E =-.961378E+03  mag=    24.0000
  25 F= -.96203662E+03 E0= -.96203662E+03  d E =-.962037E+03  mag=    24.0000
  26 F= -.96207368E+03 E0= -.96207368E+03  d E =-.962074E+03  mag=    24.0000
  27 F= -.96203103E+03 E0= -.96203103E+03  d E =-.962031E+03  mag=    24.0000
  28 F= -.96206761E+03 E0= -.96206761E+03  d E =-.962068E+03  mag=    24.0000
  29 F= -.96201907E+03 E0= -.96201907E+03  d E =-.962019E+03  mag=    24.0000
   1 F= -.96206937E+03 E0= -.96206937E+03  d E =-.812697E-17  mag=    24.0000

       N       E                     dE             d eps       ncg     rms          rms(c)
DAV:   1    -0.962069362483E+03   -0.96207E+03   -0.31765E-04  1008   0.396E-02    0.287E-02
DAV:   2    -0.962069369984E+03   -0.75008E-05   -0.80966E-05   960   0.234E-02    0.201E-02
DAV:   3    -0.962069372057E+03   -0.20738E-05   -0.30913E-05   960   0.141E-02
   1 F= -.96206937E+03 E0= -.96206937E+03  d E =-.812697E-17  mag=    24.0000

  free  energy   TOTEN  =      -962.06937206 eV
  energy  without entropy=     -962.06937206  energy(sigma->0) =     -962.06937206
```

At this charge every ion could keep its nominal one. It started from the perfect crystal's positions, slightly shaken. In 31 steps F fell by 4.34 eV, E0 ended at −962.0694 eV, and the largest force ended at 0.069 eV/Å. The cell's moment is 24.00 μB, against 22.00 without the defect. The relaxation and the second sampling of k took 295 min of wall time on 16 CPU cores.

Its atoms are F 1 to 88, Ti 89 to 92, Mn 93 to 98, Fe 99 to 102, Zr 103 to 105 and Sn 106 to 111. These are the relaxed atoms nearest to the defect, and any others that moved far, with the moments that VASP found in their spheres.

| Atom | From the defect (Å) | Offset x, y, z (Å) | Moved (Å) | Moment (μB) |
|---|---|---|---|---|
| F20 | 1.92 | −0.27 1.90 −0.10 | 0.65 | 0.39 |
| F43 | 2.01 | 1.70 −1.02 0.32 | 0.15 | 0.00 |
| F49 | 2.08 | −0.30 −0.07 −2.06 | 0.23 | 0.00 |
| F53 | 2.17 | −0.77 −0.61 1.94 | 0.17 | 0.00 |
| F80 | 2.31 | 1.19 1.52 1.27 | 0.45 | 0.66 |
| F65 | 2.34 | −2.30 −0.24 −0.35 | 0.36 | 0.00 |
| F69 | 2.51 | −0.52 −2.37 −0.64 | 0.36 | −0.23 |
| F16 | 2.71 | 2.09 1.06 −1.36 | 0.55 | 0.00 |
| Zr104 | 3.27 | 3.25 −0.09 −0.31 | 0.21 | 0.00 |
| Ti92 | 3.67 | −0.43 −0.20 3.63 | 0.20 | 0.02 |
| F37 | 3.71 | 1.44 −0.23 3.41 | 0.15 | 0.02 |
| Fe100 | 3.76 | −0.29 3.74 −0.19 | 0.09 | 4.47 |
| F40 | 3.85 | 2.94 −1.27 −2.14 | 0.13 | 0.00 |
| F61 | 3.90 | −0.42 1.67 3.50 | 0.15 | 0.01 |
| F10 | 4.20 | −0.68 3.77 1.71 | 0.31 | 0.05 |
| F62 | 4.38 | −3.70 0.75 −2.22 | 0.31 | 0.00 |

VASP's levels round the last filled one were these, in eV.

```
 spin component 1
 k-point     1 :       0.2300    0.2700   -0.2080
  band No.  band energies     occupation
    452      -1.1965      1.00000
    453      -1.1318      1.00000
    454      -1.1079      1.00000
    455      -1.0833      1.00000
    456      -0.9957      1.00000
    457      -0.8589      1.00000
    458       0.3725      0.00000
    459       1.0456      0.00000
    460       1.6321      0.00000
    461       1.7594      0.00000
    462       1.9828      0.00000
    463       2.0151      0.00000
 spin component 2
 k-point     1 :       0.2300    0.2700   -0.2080
  band No.  band energies     occupation
    428      -1.3029      1.00000
    429      -1.2412      1.00000
    430      -1.2114      1.00000
    431      -1.1088      1.00000
    432      -1.0276      1.00000
    433      -0.9873      1.00000
    434       1.1407      0.00000
    435       2.2457      0.00000
    436       2.3729      0.00000
    437       2.4500      0.00000
    438       2.4851      0.00000
    439       2.5416      0.00000
```

The mean potential at the atoms differs from the perfect cell's so that +0.133 eV is added to each, and the perfect cell's highest filled level, −0.296 eV, is taken away. The shares are from VASP's projections on the atoms.

| Spin | Band | Level (eV) | Filling | Atoms spanned | Largest shares |
|---|---|---|---|---|---|
| up | 457 | −0.43 | 1.00 | 11.6 | Mn98 16%, Mn97 14%, Mn94 11% |
| up | 458 | 0.80 | 0.00 | 2.2 | Mn93 66%, F44 7%, F22 7% |
| down | 433 | −0.56 | 1.00 | 3.7 | F16 36%, F43 36%, F80 7% |
| down | 434 | 1.57 | 0.00 | 1.9 | F80 69%, F20 22%, Fe100 6% |

VASP's potentials at the atoms were these, in eV.

```
       1 -82.6714       2 -81.5992       3 -82.5739       4 -83.3254       5 -83.2286
       6 -83.5201       7 -82.5376       8 -83.3363       9 -82.8254      10 -82.7419
      11 -82.5043      12 -81.3875      13 -82.5616      14 -82.4303      15 -83.3638
      16 -80.8456      17 -83.4723      18 -82.2277      19 -83.3308      20 -81.6700
      21 -82.0108      22 -84.1961      23 -81.8512      24 -82.9136      25 -82.5577
      26 -83.0892      27 -82.8581      28 -82.2821      29 -83.1475      30 -83.2506
      31 -81.9616      32 -82.3546      33 -82.4232      34 -81.8606      35 -81.5351
      36 -81.5041      37 -82.9523      38 -83.0027      39 -83.4111      40 -82.4149
      41 -82.9806      42 -82.5781      43 -80.8330      44 -84.2457      45 -81.5118
      46 -81.5609      47 -82.8921      48 -83.1328      49 -81.2350      50 -82.9360
      51 -82.3611      52 -83.5852      53 -81.6593      54 -82.9436      55 -82.7799
      56 -81.0709      57 -82.9331      58 -82.3064      59 -82.8030      60 -82.0844
      61 -83.0379      62 -82.5159      63 -82.8660      64 -82.5450      65 -81.0628
      66 -82.9317      67 -82.1335      68 -81.6578      69 -80.7827      70 -83.3724
      71 -82.6306      72 -82.1285      73 -82.8179      74 -82.4385      75 -82.3629
      76 -82.6770      77 -82.2899      78 -81.6012      79 -81.6407      80 -81.7304
      81 -83.4240      82 -83.3491      83 -82.9094      84 -82.3914      85 -83.5183
      86 -82.6501      87 -82.2062      88 -83.3060      89 -62.6816      90 -63.0135
      91 -62.9712      92 -62.1297      93 -82.7943      94 -80.0830      95 -80.1935
      96 -80.0544      97 -80.1596      98 -80.1537      99 -56.2000     100 -56.6199
     101 -57.0851     102 -56.9483     103 -88.4498     104 -87.8843     105 -88.1011
     106-111.8067     107-111.8250     108-111.6605     109-112.1052     110-111.2951
     111-111.5168
```

Mn96, 7.1 Å away, lies 3.0 V from the far atoms' median, and its moment has gone from 3.00 to 3.88 μB, so it holds a carrier. So the alignment leaves out F45, F63, F66, F73, F74, F88 and Mn96.

The point-charge model gives +3.194 eV for the images. Beyond 4.36 Å the 80 remaining far atoms' potentials differ from the model's by +0.078 V, with a scatter of 0.288 V. So E_corr = 3.194 − (−4)(0.078) = +3.506 eV.

E_defect − E_perfect = −962.0694 − (−1004.5352) = 42.466 eV.

With the second sampling of k the same atoms gave this.

```
   1 F= -.96208534E+03 E0= -.96208534E+03  d E =-.376856E-16  mag=    24.0000
```

There the difference is −962.0853 − (−1004.5480) = 42.463 eV. The error bar is √(0.003² + 1.153² + 0.008²), which is rounded to 1.15 eV.

Against the pure elements, with E_F = 0, E_f = 42.466 + (3.506) + (−22.533) + (−4)(−0.301) = 24.64 ± 1.15 eV. It becomes 24.64 + (−18.96) = 5.69 eV when fixed by the rival phases.

##### Its transition levels

Its lowest states cross where E_F = (23.83 − (22.76))/2 = 0.54 eV, from −1 to −3 and E_F = (24.64 − (23.83))/1 = 0.81 eV, from −3 to −4.

#### The Zr interstitial, from void 6

##### Charge +4

VASP printed this energy after each step of the relaxation, in eV, and then these last iterations.

```
   1 F= -.10390022E+04 E0= -.10389967E+04  d E =-.110523E-01  mag=    22.0008
   1 F= -.10400032E+04 E0= -.10399987E+04  d E =-.104000E+04  mag=    22.0000
   2 F= -.10408488E+04 E0= -.10408488E+04  d E =-.104085E+04  mag=    21.9996
   3 F= -.10409594E+04 E0= -.10409594E+04  d E =-.104096E+04  mag=    22.0001
   4 F= -.10410880E+04 E0= -.10410880E+04  d E =-.104109E+04  mag=    22.0008
   5 F= -.10411188E+04 E0= -.10411188E+04  d E =-.104112E+04  mag=    22.0000
   6 F= -.10411432E+04 E0= -.10411432E+04  d E =-.104114E+04  mag=    21.9996
   7 F= -.10411551E+04 E0= -.10411551E+04  d E =-.104116E+04  mag=    22.0001
   8 F= -.10411661E+04 E0= -.10411661E+04  d E =-.104117E+04  mag=    22.0000
   9 F= -.10411893E+04 E0= -.10411893E+04  d E =-.104119E+04  mag=    21.9998
  10 F= -.10412372E+04 E0= -.10412372E+04  d E =-.104124E+04  mag=    21.9998
  11 F= -.10412979E+04 E0= -.10412979E+04  d E =-.104130E+04  mag=    22.0002
  12 F= -.10412501E+04 E0= -.10412501E+04  d E =-.104125E+04  mag=    22.0000
  13 F= -.10413487E+04 E0= -.10413487E+04  d E =-.104135E+04  mag=    21.9995
  14 F= -.10413711E+04 E0= -.10413711E+04  d E =-.104137E+04  mag=    22.0001
  15 F= -.10413819E+04 E0= -.10413819E+04  d E =-.104138E+04  mag=    22.0002
  16 F= -.10413833E+04 E0= -.10413833E+04  d E =-.104138E+04  mag=    22.0003
  17 F= -.10413843E+04 E0= -.10413843E+04  d E =-.104138E+04  mag=    22.0001
  18 F= -.10413846E+04 E0= -.10413846E+04  d E =-.104138E+04  mag=    22.0002
  19 F= -.10413860E+04 E0= -.10413860E+04  d E =-.104139E+04  mag=    21.9999
  20 F= -.10413841E+04 E0= -.10413841E+04  d E =-.104138E+04  mag=    21.9998
  21 F= -.10413860E+04 E0= -.10413860E+04  d E =-.104139E+04  mag=    22.0001
  22 F= -.10413843E+04 E0= -.10413843E+04  d E =-.104138E+04  mag=    22.0000
   1 F= -.10413879E+04 E0= -.10413879E+04  d E =-.638224E-13  mag=    22.0000

       N       E                     dE             d eps       ncg     rms          rms(c)
...
DAV:   5    -0.104139177009E+04    0.73552E-02   -0.74818E-02  2368   0.703E-01    0.549E-01
DAV:   6    -0.104139109281E+04    0.67728E-03   -0.11807E-02  2432   0.263E-01    0.399E-01
DAV:   7    -0.104138926918E+04    0.18236E-02   -0.39059E-03  2000   0.193E-01    0.233E-01
DAV:   8    -0.104138848304E+04    0.78613E-03   -0.21179E-03  1984   0.168E-01    0.140E-01
DAV:   9    -0.104138796854E+04    0.51450E-03   -0.54009E-04  1176   0.157E-01    0.913E-02
DAV:  10    -0.104138786543E+04    0.10312E-03   -0.12488E-03  1672   0.989E-02
   1 F= -.10413879E+04 E0= -.10413879E+04  d E =-.638224E-13  mag=    22.0000

  free  energy   TOTEN  =     -1041.38786543 eV
  energy  without entropy=    -1041.38786543  energy(sigma->0) =    -1041.38786543
```

At this charge every ion could keep its nominal one. It started from PET-MAD's structure, slightly shaken. In 24 steps F fell by 2.39 eV, E0 ended at −1041.3879 eV, and the largest force ended at 0.063 eV/Å. The cell's moment is 22.00 μB, against 22.00 without the defect. The relaxation and the second sampling of k took 112 min of wall time on 16 CPU cores.

Its atoms are F 1 to 88, Ti 89 to 92, Mn 93 to 98, Fe 99 to 102, Zr 103 to 107 and Sn 108 to 113. These are the relaxed atoms nearest to the defect, and any others that moved far, with the moments that VASP found in their spheres.

| Atom | From the defect (Å) | Offset x, y, z (Å) | Moved (Å) | Moment (μB) |
|---|---|---|---|---|
| Zr107 (the defect's) | 0.00 | 0.00 0.00 0.00 |  | 0.00 |
| F71 | 1.98 | −0.01 0.91 −1.76 | 0.42 | 0.00 |
| F69 | 2.10 | 1.72 0.24 1.18 | 0.18 | −0.04 |
| F84 | 2.11 | −1.96 0.76 −0.10 | 0.78 | 0.00 |
| F73 | 2.13 | −1.37 −1.51 −0.62 | 0.26 | 0.02 |
| F75 | 2.13 | −1.12 −0.24 1.80 | 0.68 | 0.07 |
| F65 | 2.14 | −0.01 1.90 0.99 | 0.60 | 0.00 |
| F51 | 2.20 | 0.39 −1.89 1.06 | 0.35 | −0.06 |
| F38 | 2.29 | 1.74 −1.24 −0.84 | 0.55 | −0.02 |
| F49 | 2.89 | 1.90 2.05 −0.71 | 0.16 | 0.00 |
| F66 | 3.10 | 0.17 −1.38 −2.77 | 0.13 | 0.02 |
| Fe102 | 3.11 | −2.03 −1.88 1.42 | 0.47 | 4.49 |
| Fe99 | 3.16 | 2.28 −1.67 1.40 | 0.30 | −4.50 |
| F62 | 3.40 | −1.50 2.94 −0.82 | 0.43 | 0.00 |
| F74 | 3.43 | −2.15 0.23 −2.66 | 0.32 | 0.01 |
| Zr106 | 3.47 | −2.19 2.38 1.24 | 0.32 | 0.00 |
| Sn112 | 4.15 | 2.05 2.38 −2.72 | 0.30 | 0.00 |
| F54 | 4.42 | −2.08 −2.18 3.23 | 0.39 | 0.11 |
| F58 | 4.56 | 2.57 −3.52 1.36 | 0.33 | −0.08 |
| F60 | 4.61 | −3.80 2.62 −0.01 | 0.65 | 0.00 |
| F36 | 4.91 | 0.17 −4.38 2.20 | 0.86 | 0.00 |
| Zr103 | 5.95 | −5.39 2.16 1.31 | 0.31 | 0.00 |
| F9 | 6.77 | −1.91 −5.61 3.28 | 0.43 | 0.00 |

These pairs are much closer than any of their kind in the perfect crystal: Fe–Zr at 3.11 Å and Fe–Zr at 3.16 Å.

VASP's levels round the last filled one were these, in eV.

```
 spin component 1
 k-point     1 :       0.2300    0.2700   -0.2080
  band No.  band energies     occupation
    459      -0.5474      1.00000
    460      -0.4754      1.00000
    461      -0.4270      1.00000
    462      -0.3401      1.00000
    463      -0.2748      1.00000
    464      -0.1779      1.00000
    465       1.1751      0.00000
    466       1.2207      0.00000
    467       1.8498      0.00000
    468       1.8909      0.00000
    469       1.9369      0.00000
    470       2.2711      0.00000
 spin component 2
 k-point     1 :       0.2300    0.2700   -0.2080
  band No.  band energies     occupation
    437      -0.9187      1.00000
    438      -0.8510      1.00000
    439      -0.6971      1.00000
    440      -0.6766      1.00000
    441      -0.6169      1.00000
    442      -0.4680      1.00000
    443       2.3179      0.00000
    444       2.3953      0.00000
    445       2.5101      0.00000
    446       2.6880      0.00000
    447       2.9466      0.00000
    448       2.9651      0.00000
```

The mean potential at the atoms differs from the perfect cell's so that −0.181 eV is added to each, and the perfect cell's highest filled level, −0.296 eV, is taken away. The shares are from VASP's projections on the atoms.

| Spin | Band | Level (eV) | Filling | Atoms spanned | Largest shares |
|---|---|---|---|---|---|
| up | 464 | −0.06 | 1.00 | 5.1 | F79 38%, Mn97 14%, F12 13% |
| up | 465 | 1.29 | 0.00 | 2.2 | Mn93 66%, F22 8%, F30 7% |
| down | 442 | −0.35 | 1.00 | 2.3 | F12 63%, F79 17%, F2 8% |
| down | 443 | 2.43 | 0.00 | 1.2 | Fe102 91%, F76 3%, F54 3% |

VASP's potentials at the atoms were these, in eV.

```
       1 -81.7502       2 -80.7634       3 -82.6640       4 -82.7229       5 -82.2542
       6 -82.1970       7 -82.3266       8 -83.2188       9 -82.1735      10 -82.3772
      11 -82.5697      12 -80.1642      13 -82.2684      14 -82.0405      15 -82.2192
      16 -81.8313      17 -82.1587      18 -81.7433      19 -83.0838      20 -82.4859
      21 -82.0771      22 -82.8957      23 -81.2533      24 -81.9092      25 -82.3275
      26 -82.8287      27 -81.7823      28 -82.2241      29 -82.4171      30 -82.2968
      31 -81.9851      32 -82.8758      33 -81.6669      34 -80.7047      35 -81.6463
      36 -81.6150      37 -82.5181      38 -83.0758      39 -82.0543      40 -81.8655
      41 -82.7868      42 -81.9250      43 -82.1957      44 -83.4856      45 -81.1967
      46 -80.7354      47 -81.8472      48 -82.4766      49 -82.8697      50 -82.4875
      51 -83.0698      52 -82.3945      53 -82.2512      54 -82.6363      55 -82.2337
      56 -80.8481      57 -81.7662      58 -83.2184      59 -82.4503      60 -82.3189
      61 -82.5704      62 -82.3026      63 -81.7987      64 -82.9249      65 -83.1520
      66 -82.5278      67 -80.6439      68 -82.2474      69 -83.7076      70 -82.2835
      71 -83.0969      72 -81.2435      73 -83.3007      74 -82.0460      75 -83.0534
      76 -82.8277      77 -82.8276      78 -81.0963      79 -80.6146      80 -81.1610
      81 -82.1502      82 -82.1915      83 -82.3338      84 -82.6577      85 -82.1409
      86 -82.3741      87 -82.0775      88 -82.2034      89 -62.2550      90 -61.9157
      91 -61.8989      92 -62.3636      93 -81.8669      94 -81.7220      95 -79.6208
      96 -79.6310      97 -79.1673      98 -79.4115      99 -57.1999     100 -56.5638
     101 -56.4880     102 -57.1584     103 -88.3342     104 -88.1001     105 -88.3062
     106 -88.6208     107 -89.4302     108-111.3893     109-110.6071     110-110.5394
     111-110.6891     112-111.3707     113-111.1352
```

Mn96, 3.7 Å away, lies 3.1 V from the far atoms' median, and its moment has gone from 3.00 to 3.90 μB, so it holds a carrier. So the alignment leaves out F45, F63 and F88. Mn94, 7.8 Å away, lies 2.6 V from the far atoms' median, and its moment has gone from 3.89 to 3.07 μB, so it holds a carrier. So the alignment leaves out F4, F10, F26, F28, F35, Mn94 and F61. F84, 2.1 Å away, lies 1.8 V from the far atoms' median. So the alignment leaves out F60. F88, 4.7 Å away, lies 1.6 V from the far atoms' median. So the alignment leaves out Sn111.

The point-charge model gives +3.194 eV for the images. Beyond 4.36 Å the 71 remaining far atoms' potentials differ from the model's by −0.018 V, with a scatter of 0.306 V. So E_corr = 3.194 − (+4)(−0.018) = +3.266 eV.

E_defect − E_perfect = −1041.3879 − (−1004.5352) = −36.853 eV.

With the second sampling of k the same atoms gave this.

```
   1 F= -.10414044E+04 E0= -.10414044E+04  d E =-.689172E-24  mag=    22.0001
```

There the difference is −1041.4044 − (−1004.5480) = −36.856 eV. The error bar is √(0.004² + 1.223² + 0.002²), which is rounded to 1.23 eV.

Against the pure elements, with E_F = 0, E_f = −36.853 + (3.266) − (−22.533) + (+4)(−0.301) = −12.26 ± 1.23 eV. It becomes −12.26 − (−18.96) = 6.70 eV when fixed by the rival phases.

##### Charge +3

VASP printed this energy after each step of the relaxation, in eV, and then these last iterations.

```
   1 F= -.10377804E+04 E0= -.10377801E+04  d E =-.641388E-03  mag=    22.9991
   1 F= -.10402284E+04 E0= -.10402284E+04  d E =-.104023E+04  mag=    23.0004
   2 F= -.10404656E+04 E0= -.10404656E+04  d E =-.104047E+04  mag=    23.0014
   3 F= -.10407781E+04 E0= -.10407781E+04  d E =-.104078E+04  mag=    23.0000
   4 F= -.10408996E+04 E0= -.10408996E+04  d E =-.104090E+04  mag=    23.0019
   5 F= -.10409405E+04 E0= -.10409405E+04  d E =-.104094E+04  mag=    22.9983
   6 F= -.10409704E+04 E0= -.10409704E+04  d E =-.104097E+04  mag=    22.9968
   7 F= -.10409865E+04 E0= -.10409865E+04  d E =-.104099E+04  mag=    23.0017
   8 F= -.10409996E+04 E0= -.10409996E+04  d E =-.104100E+04  mag=    23.0003
   9 F= -.10410037E+04 E0= -.10410037E+04  d E =-.104100E+04  mag=    23.0008
  10 F= -.10410063E+04 E0= -.10410063E+04  d E =-.104101E+04  mag=    23.0007
  11 F= -.10410093E+04 E0= -.10410093E+04  d E =-.104101E+04  mag=    23.0013
  12 F= -.10410125E+04 E0= -.10410125E+04  d E =-.104101E+04  mag=    22.9999
  13 F= -.10410090E+04 E0= -.10410090E+04  d E =-.104101E+04  mag=    23.0000
  14 F= -.10410119E+04 E0= -.10410119E+04  d E =-.104101E+04  mag=    23.0002
  15 F= -.10410116E+04 E0= -.10410116E+04  d E =-.104101E+04  mag=    23.0004
  16 F= -.10410150E+04 E0= -.10410150E+04  d E =-.104101E+04  mag=    23.0002
  17 F= -.10410144E+04 E0= -.10410144E+04  d E =-.104101E+04  mag=    23.0003
  18 F= -.10410178E+04 E0= -.10410178E+04  d E =-.104102E+04  mag=    22.9997
  19 F= -.10410171E+04 E0= -.10410171E+04  d E =-.104102E+04  mag=    23.0002
   1 F= -.10410187E+04 E0= -.10410187E+04  d E =-.996094E-46  mag=    23.0000

       N       E                     dE             d eps       ncg     rms          rms(c)
...
DAV:   5    -0.104102171519E+04   -0.21102E-02   -0.83384E-02  2248   0.627E-01    0.516E-01
DAV:   6    -0.104102155108E+04    0.16411E-03   -0.66363E-03  2760   0.169E-01    0.431E-01
DAV:   7    -0.104101993146E+04    0.16196E-02   -0.27186E-03  2056   0.137E-01    0.294E-01
DAV:   8    -0.104101906128E+04    0.87017E-03   -0.55254E-03  2224   0.204E-01    0.177E-01
DAV:   9    -0.104101869869E+04    0.36259E-03   -0.14557E-03  1760   0.144E-01    0.124E-01
DAV:  10    -0.104101869897E+04   -0.27714E-06   -0.10174E-03  1520   0.759E-02
   1 F= -.10410187E+04 E0= -.10410187E+04  d E =-.996094E-46  mag=    23.0000

  free  energy   TOTEN  =     -1041.01869897 eV
  energy  without entropy=    -1041.01869897  energy(sigma->0) =    -1041.01869897
```

It has 1 electron more than the nominal charges would give. It started from PET-MAD's structure, with the bonds round one or two ions bent to hold the extra charge, slightly shaken. In 21 steps F fell by 3.24 eV, E0 ended at −1041.0187 eV, and the largest force ended at 0.085 eV/Å. The cell's moment is 23.00 μB, against 22.00 without the defect. The relaxation and the second sampling of k took 94 min of wall time on 16 CPU cores.

Its atoms are F 1 to 88, Ti 89 to 92, Mn 93 to 98, Fe 99 to 102, Zr 103 to 107 and Sn 108 to 113. These are the relaxed atoms nearest to the defect, and any others that moved far, with the moments that VASP found in their spheres.

| Atom | From the defect (Å) | Offset x, y, z (Å) | Moved (Å) | Moment (μB) |
|---|---|---|---|---|
| Zr107 (the defect's) | 0.00 | 0.00 0.00 0.00 |  | 0.00 |
| F71 | 1.98 | −0.01 0.90 −1.76 | 0.38 | 0.00 |
| F69 | 2.10 | 1.70 0.24 1.20 | 0.18 | −0.04 |
| F84 | 2.12 | −1.97 0.77 −0.13 | 0.72 | 0.00 |
| F73 | 2.13 | −1.38 −1.50 −0.61 | 0.23 | 0.02 |
| F65 | 2.14 | −0.02 1.91 0.97 | 0.62 | 0.00 |
| F75 | 2.14 | −1.15 −0.19 1.80 | 0.60 | 0.07 |
| F51 | 2.21 | 0.31 −1.89 1.10 | 0.29 | −0.04 |
| F38 | 2.26 | 1.72 −1.25 −0.76 | 0.55 | −0.03 |
| F49 | 2.88 | 1.90 2.04 −0.69 | 0.16 | 0.00 |
| F66 | 3.05 | 0.20 −1.41 −2.70 | 0.15 | 0.02 |
| Fe102 | 3.10 | −2.01 −1.87 1.44 | 0.44 | 4.49 |
| Fe99 | 3.12 | 2.25 −1.68 1.35 | 0.25 | −4.50 |
| F62 | 3.42 | −1.52 2.95 −0.83 | 0.45 | 0.00 |
| F74 | 3.43 | −2.15 0.23 −2.66 | 0.31 | 0.01 |
| Zr106 | 3.45 | −2.19 2.36 1.26 | 0.31 | 0.00 |
| Sn113 | 3.90 | −1.78 2.21 −2.67 | 0.32 | 0.00 |
| Sn108 | 4.03 | 2.12 −1.61 −3.03 | 0.38 | 0.01 |
| F54 | 4.45 | −2.15 −2.19 3.23 | 0.38 | 0.11 |
| F58 | 4.54 | 2.53 −3.53 1.33 | 0.34 | −0.08 |
| F60 | 4.63 | −3.80 2.65 0.03 | 0.60 | 0.00 |
| F36 | 4.96 | 0.16 −4.42 2.26 | 0.85 | 0.00 |
| F45 | 5.11 | −1.82 −1.77 −4.44 | 0.30 | −0.07 |
| F23 | 5.61 | 2.06 −1.81 −4.90 | 0.34 | 0.00 |

These pairs are much closer than any of their kind in the perfect crystal: Fe–Zr at 3.10 Å and Fe–Zr at 3.12 Å.

VASP's levels round the last filled one were these, in eV.

```
 spin component 1
 k-point     1 :       0.2300    0.2700   -0.2080
  band No.  band energies     occupation
    460      -0.4449      1.00000
    461      -0.3726      1.00000
    462      -0.3207      1.00000
    463      -0.2469      1.00000
    464      -0.1227      1.00000
    465       0.1205      1.00000
    466       0.9960      0.00000
    467       1.7587      0.00000
    468       1.8607      0.00000
    469       2.3431      0.00000
    470       2.4673      0.00000
    471       2.4841      0.00000
 spin component 2
 k-point     1 :       0.2300    0.2700   -0.2080
  band No.  band energies     occupation
    437      -0.8410      1.00000
    438      -0.8052      1.00000
    439      -0.7602      1.00000
    440      -0.6729      1.00000
    441      -0.6470      1.00000
    442      -0.5688      1.00000
    443       2.2589      0.00000
    444       2.3302      0.00000
    445       2.4216      0.00000
    446       2.6501      0.00000
    447       2.9587      0.00000
    448       2.9707      0.00000
```

The mean potential at the atoms differs from the perfect cell's so that −0.239 eV is added to each, and the perfect cell's highest filled level, −0.296 eV, is taken away. The shares are from VASP's projections on the atoms.

| Spin | Band | Level (eV) | Filling | Atoms spanned | Largest shares |
|---|---|---|---|---|---|
| up | 465 | 0.18 | 1.00 | 11.2 | Mn97 18%, Mn98 12%, Mn94 11% |
| up | 466 | 1.05 | 0.00 | 2.2 | Mn93 66%, F22 8%, F30 7% |
| down | 442 | −0.51 | 1.00 | 3.8 | F12 41%, F79 29%, F2 9% |
| down | 443 | 2.32 | 0.00 | 1.2 | Fe102 91%, F54 3%, F76 3% |

VASP's potentials at the atoms were these, in eV.

```
       1 -81.8659       2 -80.6315       3 -82.3683       4 -81.9979       5 -82.3989
       6 -82.0803       7 -82.3520       8 -83.3999       9 -82.1987      10 -82.0674
      11 -82.7001      12 -80.3121      13 -81.9376      14 -82.1385      15 -81.9888
      16 -81.8703      17 -82.0163      18 -81.8638      19 -83.2313      20 -82.5418
      21 -82.1459      22 -83.0933      23 -81.3668      24 -81.8594      25 -82.4294
      26 -82.0910      27 -81.9431      28 -80.9827      29 -82.4418      30 -82.4688
      31 -82.0636      32 -82.8216      33 -81.8174      34 -80.7871      35 -80.6163
      36 -81.6695      37 -82.0938      38 -82.9597      39 -81.9720      40 -81.9638
      41 -82.8997      42 -81.8758      43 -82.2417      44 -83.6338      45 -81.2694
      46 -80.6672      47 -81.7271      48 -82.0365      49 -82.9369      50 -82.0996
      51 -83.1400      52 -82.5327      53 -82.1200      54 -82.7097      55 -82.3873
      56 -80.9181      57 -81.7078      58 -83.2734      59 -82.1677      60 -82.3884
      61 -82.0191      62 -82.3562      63 -81.9650      64 -83.0181      65 -83.2817
      66 -82.6677      67 -80.7849      68 -81.9709      69 -83.7545      70 -81.9865
      71 -83.2190      72 -81.0487      73 -83.4373      74 -82.1904      75 -83.1563
      76 -82.8281      77 -82.9311      78 -81.2204      79 -80.5777      80 -81.2173
      81 -82.0860      82 -82.2446      83 -81.9648      84 -82.7275      85 -82.3180
      86 -82.4061      87 -82.2243      88 -82.3524      89 -61.7924      90 -61.7849
      91 -61.7543      92 -61.8887      93 -82.0000      94 -79.1627      95 -79.2115
      96 -79.7296      97 -79.0382      98 -79.2762      99 -57.1142     100 -56.5735
     101 -56.5147     102 -57.2230     103 -88.4161     104 -88.1720     105 -88.3183
     106 -88.7064     107 -89.5461     108-111.6218     109-110.7724     110-110.7021
     111-110.8512     112-111.5294     113-111.2489
```

Mn96, 3.7 Å away, lies 2.7 V from the far atoms' median, and its moment has gone from 3.00 to 3.90 μB, so it holds a carrier. So the alignment leaves out F45, F63 and F88.

The point-charge model gives +1.797 eV for the images. Beyond 4.36 Å the 80 remaining far atoms' potentials differ from the model's by −0.125 V, with a scatter of 0.249 V. So E_corr = 1.797 − (+3)(−0.125) = +2.170 eV.

E_defect − E_perfect = −1041.0187 − (−1004.5352) = −36.483 eV.

With the second sampling of k the same atoms gave this.

```
   1 F= -.10410394E+04 E0= -.10410394E+04  d E =-.186876E-61  mag=    23.0001
```

There the difference is −1041.0394 − (−1004.5480) = −36.491 eV. The error bar is √(0.008² + 0.748² + 0.004²), which is rounded to 0.75 eV.

Against the pure elements, with E_F = 0, E_f = −36.483 + (2.170) − (−22.533) + (+3)(−0.301) = −12.68 ± 0.75 eV. It becomes −12.68 − (−18.96) = 6.27 eV when fixed by the rival phases.

##### Charge +2

VASP printed this energy after each step of the relaxation, in eV, and then these last iterations.

```
   1 F= -.10363486E+04 E0= -.10363453E+04  d E =-.646275E-02  mag=    21.9996
   1 F= -.10363465E+04 E0= -.10363439E+04  d E =-.533215E-02  mag=    22.0000
   1 F= -.10383679E+04 E0= -.10383622E+04  d E =-.103837E+04  mag=    22.9424
   2 F= -.10389636E+04 E0= -.10389636E+04  d E =-.103896E+04  mag=    24.0000
   3 F= -.10390926E+04 E0= -.10390926E+04  d E =-.103909E+04  mag=    24.0000
   4 F= -.10400821E+04 E0= -.10400821E+04  d E =-.104008E+04  mag=    24.0000
   5 F= -.10404039E+04 E0= -.10404039E+04  d E =-.104040E+04  mag=    24.0000
   6 F= -.10407261E+04 E0= -.10407261E+04  d E =-.104073E+04  mag=    24.0000
   7 F= -.10407528E+04 E0= -.10407528E+04  d E =-.104075E+04  mag=    24.0000
   8 F= -.10408351E+04 E0= -.10408351E+04  d E =-.104084E+04  mag=    24.0000
   9 F= -.10408566E+04 E0= -.10408566E+04  d E =-.104086E+04  mag=    24.0000
  10 F= -.10408815E+04 E0= -.10408815E+04  d E =-.104088E+04  mag=    24.0000
  11 F= -.10409046E+04 E0= -.10409046E+04  d E =-.104090E+04  mag=    24.0000
  12 F= -.10409147E+04 E0= -.10409147E+04  d E =-.104091E+04  mag=    24.0000
  13 F= -.10409019E+04 E0= -.10409019E+04  d E =-.104090E+04  mag=    24.0000
  14 F= -.10409453E+04 E0= -.10409453E+04  d E =-.104095E+04  mag=    24.0000
  15 F= -.10409790E+04 E0= -.10409790E+04  d E =-.104098E+04  mag=    24.0000
  16 F= -.10410033E+04 E0= -.10410033E+04  d E =-.104100E+04  mag=    24.0000
  17 F= -.10410282E+04 E0= -.10410282E+04  d E =-.104103E+04  mag=    24.0000
  18 F= -.10410764E+04 E0= -.10410764E+04  d E =-.104108E+04  mag=    24.0000
  19 F= -.10411557E+04 E0= -.10411557E+04  d E =-.104116E+04  mag=    24.0000
  20 F= -.10412395E+04 E0= -.10412395E+04  d E =-.104124E+04  mag=    24.0000
  21 F= -.10410232E+04 E0= -.10410232E+04  d E =-.104102E+04  mag=    24.0000
  22 F= -.10412963E+04 E0= -.10412963E+04  d E =-.104130E+04  mag=    24.0000
  23 F= -.10413080E+04 E0= -.10413080E+04  d E =-.104131E+04  mag=    24.0000
  24 F= -.10413427E+04 E0= -.10413427E+04  d E =-.104134E+04  mag=    24.0000
  25 F= -.10413375E+04 E0= -.10413375E+04  d E =-.104134E+04  mag=    24.0000
  26 F= -.10413652E+04 E0= -.10413652E+04  d E =-.104137E+04  mag=    24.0000
  27 F= -.10413710E+04 E0= -.10413710E+04  d E =-.104137E+04  mag=    24.0000
  28 F= -.10413793E+04 E0= -.10413793E+04  d E =-.104138E+04  mag=    24.0000
  29 F= -.10413898E+04 E0= -.10413898E+04  d E =-.104139E+04  mag=    24.0000
  30 F= -.10413894E+04 E0= -.10413894E+04  d E =-.104139E+04  mag=    24.0000
  31 F= -.10413944E+04 E0= -.10413944E+04  d E =-.104139E+04  mag=    24.0000
  32 F= -.10413995E+04 E0= -.10413995E+04  d E =-.104140E+04  mag=    24.0000
  33 F= -.10413792E+04 E0= -.10413792E+04  d E =-.104138E+04  mag=    24.0000
  34 F= -.10414028E+04 E0= -.10414028E+04  d E =-.104140E+04  mag=    24.0000
  35 F= -.10414003E+04 E0= -.10414003E+04  d E =-.104140E+04  mag=    24.0000
  36 F= -.10414097E+04 E0= -.10414097E+04  d E =-.104141E+04  mag=    24.0000
  37 F= -.10414135E+04 E0= -.10414135E+04  d E =-.104141E+04  mag=    24.0000
  38 F= -.10414161E+04 E0= -.10414161E+04  d E =-.104142E+04  mag=    24.0000
  39 F= -.10414221E+04 E0= -.10414221E+04  d E =-.104142E+04  mag=    24.0000
  40 F= -.10413349E+04 E0= -.10413349E+04  d E =-.104133E+04  mag=    24.0000
  41 F= -.10414230E+04 E0= -.10414230E+04  d E =-.104142E+04  mag=    24.0000
  42 F= -.10414034E+04 E0= -.10414034E+04  d E =-.104140E+04  mag=    24.0000
  43 F= -.10414260E+04 E0= -.10414260E+04  d E =-.104143E+04  mag=    24.0000
  44 F= -.10414278E+04 E0= -.10414278E+04  d E =-.104143E+04  mag=    24.0000
  45 F= -.10414311E+04 E0= -.10414311E+04  d E =-.104143E+04  mag=    24.0000
  46 F= -.10414161E+04 E0= -.10414161E+04  d E =-.104142E+04  mag=    24.0000
  47 F= -.10414339E+04 E0= -.10414339E+04  d E =-.104143E+04  mag=    24.0000
  48 F= -.10414341E+04 E0= -.10414341E+04  d E =-.104143E+04  mag=    24.0000
  49 F= -.10414366E+04 E0= -.10414366E+04  d E =-.104144E+04  mag=    24.0000
  50 F= -.10414255E+04 E0= -.10414255E+04  d E =-.104143E+04  mag=    24.0000
  51 F= -.10414367E+04 E0= -.10414367E+04  d E =-.104144E+04  mag=    24.0000
  52 F= -.10412061E+04 E0= -.10412061E+04  d E =-.104121E+04  mag=    24.0000
   1 F= -.10414374E+04 E0= -.10414374E+04  d E =-.164427E-84  mag=    24.0000
   1 F= -.10413902E+04 E0= -.10413902E+04  d E =-.185420E-13  mag=    24.0000
   1 F= -.10414401E+04 E0= -.10414401E+04  d E =-.135340E-11  mag=    24.0000

       N       E                     dE             d eps       ncg     rms          rms(c)
DAV:   1    -0.104144006881E+04   -0.10414E+04   -0.27603E-04  1065   0.349E-02    0.362E-02
DAV:   2    -0.104144007621E+04   -0.73923E-05   -0.58216E-05  1050   0.175E-02    0.302E-02
DAV:   3    -0.104144007843E+04   -0.22220E-05   -0.20091E-05  1005   0.107E-02
   1 F= -.10414401E+04 E0= -.10414401E+04  d E =-.135340E-11  mag=    24.0000

  free  energy   TOTEN  =     -1041.44007843 eV
  energy  without entropy=    -1041.44007843  energy(sigma->0) =    -1041.44007843
```

It has 2 electrons more than the nominal charges would give. It started from PET-MAD's structure, with the bonds round one or two ions bent to hold the extra charge, slightly shaken. In 57 steps F fell by 5.09 eV, E0 ended at −1041.4401 eV, and the largest force ended at 0.106 eV/Å. The cell's moment is 24.00 μB, against 22.00 without the defect. The last 56 of those steps, a run of their own, and the second sampling of k took 110 min of wall time on 60 CPU cores.

Its atoms are F 1 to 88, Ti 89 to 92, Mn 93 to 98, Fe 99 to 102, Zr 103 to 107 and Sn 108 to 113. These are the relaxed atoms nearest to the defect, and any others that moved far, with the moments that VASP found in their spheres.

| Atom | From the defect (Å) | Offset x, y, z (Å) | Moved (Å) | Moment (μB) |
|---|---|---|---|---|
| Zr107 (the defect's) | 0.00 | 0.00 0.00 0.00 |  | 0.00 |
| F71 | 1.96 | 0.12 0.77 −1.79 | 0.45 | 0.00 |
| F38 | 2.10 | 1.64 −1.21 −0.54 | 0.78 | −0.06 |
| F69 | 2.12 | 1.59 0.23 1.39 | 0.45 | −0.04 |
| F65 | 2.13 | −0.09 1.93 0.89 | 0.53 | 0.00 |
| F73 | 2.13 | −1.27 −1.53 −0.76 | 0.32 | 0.01 |
| F84 | 2.13 | −2.00 0.73 −0.23 | 0.69 | 0.00 |
| F75 | 2.17 | −1.26 −0.18 1.76 | 0.52 | 0.07 |
| F51 | 2.29 | 0.15 −1.95 1.19 | 0.05 | 0.00 |
| F49 | 2.74 | 1.93 1.83 −0.64 | 0.27 | 0.00 |
| Fe99 | 3.06 | 2.18 −1.72 1.27 | 0.19 | −4.50 |
| Fe102 | 3.10 | −1.91 −1.98 1.44 | 0.44 | 4.49 |
| F66 | 3.32 | 0.43 −1.57 −2.89 | 0.41 | 0.01 |
| Zr106 | 3.41 | −2.25 2.29 1.15 | 0.35 | 0.00 |
| F74 | 3.44 | −2.01 0.23 −2.79 | 0.44 | 0.01 |
| F62 | 3.48 | −1.62 2.89 −1.05 | 0.53 | 0.00 |
| F53 | 4.01 | 1.36 2.06 3.16 | 0.50 | 0.00 |
| F77 | 4.11 | 0.08 2.80 −3.00 | 0.38 | 0.00 |
| Sn113 | 4.12 | −1.88 2.23 −2.92 | 0.52 | 0.01 |
| F58 | 4.47 | 2.40 −3.59 1.15 | 0.32 | −0.07 |
| F54 | 4.51 | −2.12 −2.35 3.22 | 0.45 | 0.11 |
| F60 | 4.65 | −3.86 2.60 −0.05 | 0.54 | 0.00 |
| Sn108 | 4.68 | 2.26 −1.65 −3.75 | 1.02 | 0.01 |
| F44 | 5.00 | 3.76 −2.05 −2.57 | 0.36 | 0.01 |

These pairs are much closer than any of their kind in the perfect crystal: Fe–Zr at 3.06 Å and Fe–Zr at 3.10 Å.

VASP's levels round the last filled one were these, in eV.

```
 spin component 1
 k-point     1 :       0.2300    0.2700   -0.2080
  band No.  band energies     occupation
    461      -0.4643      1.00000
    462      -0.4375      1.00000
    463      -0.3940      1.00000
    464      -0.3446      1.00000
    465      -0.2488      1.00000
    466      -0.1627      1.00000
    467       1.5101      0.00000
    468       1.9331      0.00000
    469       2.2122      0.00000
    470       2.3492      0.00000
    471       2.4420      0.00000
    472       2.5496      0.00000
 spin component 2
 k-point     1 :       0.2300    0.2700   -0.2080
  band No.  band energies     occupation
    437      -0.8818      1.00000
    438      -0.8586      1.00000
    439      -0.6575      1.00000
    440      -0.6127      1.00000
    441      -0.5870      1.00000
    442      -0.4390      1.00000
    443       2.3324      0.00000
    444       2.3571      0.00000
    445       2.4782      0.00000
    446       2.7220      0.00000
    447       2.9860      0.00000
    448       3.0125      0.00000
```

The mean potential at the atoms differs from the perfect cell's so that −0.297 eV is added to each, and the perfect cell's highest filled level, −0.296 eV, is taken away. The shares are from VASP's projections on the atoms.

| Spin | Band | Level (eV) | Filling | Atoms spanned | Largest shares |
|---|---|---|---|---|---|
| up | 466 | −0.16 | 1.00 | 8.2 | Mn97 22%, Mn98 17%, F72 14% |
| up | 467 | 1.51 | 0.00 | 2.5 | Mn95 61%, Mn94 9%, F28 7% |
| down | 442 | −0.44 | 1.00 | 1.7 | F12 76%, F30 8%, F79 6% |
| down | 443 | 2.33 | 0.00 | 1.2 | Fe102 91%, F54 3% |

VASP's potentials at the atoms were these, in eV.

```
       1 -80.6350       2 -82.2566       3 -82.4297       4 -82.3995       5 -82.4025
       6 -82.3282       7 -82.2743       8 -82.8205       9 -82.2472      10 -82.1836
      11 -82.4216      12 -80.0494      13 -82.1230      14 -82.1291      15 -82.1816
      16 -81.9381      17 -82.2247      18 -81.8065      19 -82.1820      20 -82.6386
      21 -82.2681      22 -81.6103      23 -81.6217      24 -82.0324      25 -82.4104
      26 -82.3497      27 -81.7773      28 -82.0143      29 -81.9988      30 -81.3186
      31 -82.1571      32 -82.7511      33 -81.5649      34 -80.6698      35 -81.2101
      36 -81.7068      37 -82.3147      38 -82.7562      39 -82.3958      40 -81.6111
      41 -82.2898      42 -82.0655      43 -82.3599      44 -82.2741      45 -81.2346
      46 -80.7845      47 -81.8738      48 -82.1933      49 -83.0213      50 -82.1749
      51 -83.0802      52 -82.1435      53 -82.4082      54 -82.7894      55 -82.4642
      56 -80.8224      57 -81.9730      58 -83.2544      59 -82.4604      60 -82.4308
      61 -82.2092      62 -81.9671      63 -81.6356      64 -82.9345      65 -83.3052
      66 -82.0586      67 -80.4584      68 -82.2565      69 -83.4786      70 -82.2778
      71 -82.8820      72 -81.1681      73 -83.2424      74 -81.9870      75 -82.9542
      76 -82.6532      77 -82.8395      78 -80.9936      79 -80.7378      80 -81.2632
      81 -82.2405      82 -82.0428      83 -82.0174      84 -82.5451      85 -81.8382
      86 -82.4122      87 -82.3198      88 -82.0344      89 -62.1173      90 -61.9850
      91 -62.1302      92 -62.1667      93 -79.2077      94 -79.8434      95 -80.1985
      96 -79.7354      97 -79.2263      98 -79.4254      99 -57.0076     100 -56.5811
     101 -56.5379     102 -57.1672     103 -88.4736     104 -88.1401     105 -88.3783
     106 -88.7417     107 -89.2145     108-111.3043     109-110.6627     110-110.4575
     111-110.4053     112-111.2473     113-110.9233
```

Mn93, 6.7 Å away, lies 3.0 V from the far atoms' median, and its moment has gone from 3.00 to 3.89 μB, so it holds a carrier. So the alignment leaves out F1, F19, F22, F29, F30, F44 and Mn93. Mn96, 3.7 Å away, lies 2.7 V from the far atoms' median, and its moment has gone from 3.00 to 3.90 μB, so it holds a carrier. So the alignment leaves out F45, F63 and F88. F22, 7.7 Å away, lies 1.8 V from the far atoms' median. So the alignment leaves out Sn111. F66, 3.3 Å away, lies 1.7 V from the far atoms' median. So the alignment leaves out F41 and Sn108. F2, 6.1 Å away, lies 1.5 V from the far atoms' median. So the alignment leaves out F2 and Mn95.

The point-charge model gives +0.799 eV for the images. Beyond 4.36 Å the 69 remaining far atoms' potentials differ from the model's by −0.096 V, with a scatter of 0.382 V. So E_corr = 0.799 − (+2)(−0.096) = +0.990 eV.

E_defect − E_perfect = −1041.4401 − (−1004.5352) = −36.905 eV.

With the second sampling of k the same atoms gave this.

```
   1 F= -.10414682E+04 E0= -.10414682E+04  d E =-.120214E-16  mag=    24.0000
```

There the difference is −1041.4682 − (−1004.5480) = −36.920 eV. The error bar is √(0.015² + 0.765² + 0.003²), which is rounded to 0.77 eV.

Against the pure elements, with E_F = 0, E_f = −36.905 + (0.990) − (−22.533) + (+2)(−0.301) = −13.98 ± 0.77 eV. It becomes −13.98 − (−18.96) = 4.97 eV when fixed by the rival phases.

##### Its transition levels

Of these states, that at +2 is lowest for every Fermi level in the gap.

#### The Zr-on-Ti antisite, on site Ti2

##### Charge +1

VASP printed this energy after each step of the relaxation, in eV, and then these last iterations.

```
   1 F= -.10101625E+04 E0= -.10101625E+04  d E =-.459974E-21  mag=    21.0006
   1 F= -.10155643E+04 E0= -.10155643E+04  d E =-.101556E+04  mag=    21.0008
   2 F= -.10158381E+04 E0= -.10158381E+04  d E =-.101584E+04  mag=    21.0025
   3 F= -.10159354E+04 E0= -.10159354E+04  d E =-.101594E+04  mag=    21.0004
   4 F= -.10159875E+04 E0= -.10159875E+04  d E =-.101599E+04  mag=    21.0005
   5 F= -.10160648E+04 E0= -.10160648E+04  d E =-.101606E+04  mag=    21.0003
   6 F= -.10159132E+04 E0= -.10159132E+04  d E =-.101591E+04  mag=    21.0002
   7 F= -.10161484E+04 E0= -.10161484E+04  d E =-.101615E+04  mag=    20.9998
   8 F= -.10161399E+04 E0= -.10161399E+04  d E =-.101614E+04  mag=    20.9998
   9 F= -.10161833E+04 E0= -.10161833E+04  d E =-.101618E+04  mag=    21.0005
  10 F= -.10161828E+04 E0= -.10161828E+04  d E =-.101618E+04  mag=    21.0004
  11 F= -.10161848E+04 E0= -.10161848E+04  d E =-.101618E+04  mag=    21.0002
  12 F= -.10161825E+04 E0= -.10161825E+04  d E =-.101618E+04  mag=    20.9997
  13 F= -.10161872E+04 E0= -.10161872E+04  d E =-.101619E+04  mag=    20.9996
  14 F= -.10161853E+04 E0= -.10161853E+04  d E =-.101619E+04  mag=    21.0003
  15 F= -.10161875E+04 E0= -.10161875E+04  d E =-.101619E+04  mag=    20.9999
  16 F= -.10161872E+04 E0= -.10161872E+04  d E =-.101619E+04  mag=    20.9999
   1 F= -.10161885E+04 E0= -.10161885E+04  d E =-.121627E-20  mag=    21.0000

       N       E                     dE             d eps       ncg     rms          rms(c)
...
DAV:   4    -0.101619625406E+04    0.50747E-01   -0.55835E-02  2096   0.994E-01    0.599E-01
DAV:   5    -0.101619019061E+04    0.60635E-02   -0.52950E-02  2280   0.567E-01    0.407E-01
DAV:   6    -0.101619001985E+04    0.17076E-03   -0.76566E-03  2256   0.217E-01    0.311E-01
DAV:   7    -0.101618894654E+04    0.10733E-02   -0.25382E-03  1856   0.135E-01    0.183E-01
DAV:   8    -0.101618861355E+04    0.33299E-03   -0.16617E-03  1872   0.107E-01    0.113E-01
DAV:   9    -0.101618847786E+04    0.13569E-03   -0.27531E-04  1024   0.786E-02
   1 F= -.10161885E+04 E0= -.10161885E+04  d E =-.121627E-20  mag=    21.0000

  free  energy   TOTEN  =     -1016.18847786 eV
  energy  without entropy=    -1016.18847786  energy(sigma->0) =    -1016.18847786
```

It has 1 hole more than the nominal charges would give. It started from the perfect crystal's positions, with the bonds round one or two ions bent to hold the extra charge, slightly shaken. In 18 steps F fell by 6.03 eV, E0 ended at −1016.1885 eV, and the largest force ended at 0.060 eV/Å. The cell's moment is 21.00 μB, against 22.00 without the defect. The relaxation and the second sampling of k took 81 min of wall time on 16 CPU cores.

Its atoms are F 1 to 88, Ti 89 to 91, Mn 92 to 97, Fe 98 to 101, Zr 102 to 106 and Sn 107 to 112. These are the relaxed atoms nearest to the defect, and any others that moved far, with the moments that VASP found in their spheres.

| Atom | From the defect (Å) | Offset x, y, z (Å) | Moved (Å) | Moment (μB) |
|---|---|---|---|---|
| Zr104 (the defect's) | 0.00 | 0.00 0.00 0.00 | 0.14 | 0.01 |
| F68 | 1.89 | 0.06 −0.19 1.88 | 0.24 | 0.00 |
| F59 | 1.97 | −1.97 0.00 −0.10 | 0.10 | 0.01 |
| F37 | 2.01 | 1.94 −0.16 −0.49 | 0.20 | 0.00 |
| F61 | 2.06 | −0.14 2.02 −0.36 | 0.25 | 0.00 |
| F50 | 2.07 | −0.02 −2.07 −0.05 | 0.08 | 0.00 |
| F53 | 2.11 | −0.30 −0.52 −2.03 | 0.07 | 0.00 |
| F78 | 3.14 | 1.68 1.83 1.92 | 0.10 | 0.00 |
| F80 | 3.15 | 1.16 1.38 −2.58 | 0.13 | 0.00 |
| F56 | 3.37 | −1.84 1.80 2.17 | 0.07 | −0.01 |
| F23 | 3.46 | 2.02 −2.06 1.90 | 0.05 | 0.00 |
| F45 | 3.74 | −1.97 −2.29 2.21 | 0.10 | 0.01 |
| Mn94 | 3.83 | 3.83 −0.02 −0.25 | 0.11 | 3.84 |
| Mn97 | 3.92 | −3.91 −0.11 −0.27 | 0.02 | 3.87 |

VASP's levels round the last filled one were these, in eV.

```
 spin component 1
 k-point     1 :       0.2300    0.2700   -0.2080
  band No.  band energies     occupation
    455      -0.9420      1.00000
    456      -0.9070      1.00000
    457      -0.8174      1.00000
    458      -0.7149      1.00000
    459      -0.6655      1.00000
    460      -0.4941      1.00000
    461       0.8372      0.00000
    462       0.8690      0.00000
    463       0.9533      0.00000
    464       1.5283      0.00000
    465       1.5502      0.00000
    466       1.6357      0.00000
 spin component 2
 k-point     1 :       0.2300    0.2700   -0.2080
  band No.  band energies     occupation
    434      -1.2287      1.00000
    435      -1.1932      1.00000
    436      -1.1272      1.00000
    437      -1.0859      1.00000
    438      -1.0307      1.00000
    439      -0.9498      1.00000
    440       2.7507      0.00000
    441       2.7715      0.00000
    442       2.8142      0.00000
    443       2.8437      0.00000
    444       2.8945      0.00000
    445       2.9292      0.00000
```

The mean potential at the atoms differs from the perfect cell's so that −0.055 eV is added to each, and the perfect cell's highest filled level, −0.296 eV, is taken away. The shares are from VASP's projections on the atoms.

| Spin | Band | Level (eV) | Filling | Atoms spanned | Largest shares |
|---|---|---|---|---|---|
| up | 460 | −0.25 | 1.00 | 6.7 | Mn96 23%, Mn97 23%, F72 15% |
| up | 461 | 1.08 | 0.00 | 2.6 | Mn95 60%, F66 6%, F88 6% |
| down | 439 | −0.71 | 1.00 | 3.4 | F12 45%, F79 29%, F2 8% |
| down | 440 | 2.99 | 0.00 | 5.2 | Mn95 32%, Mn92 28%, Fe99 6% |

VASP's potentials at the atoms were these, in eV.

```
       1 -82.1014       2 -81.1275       3 -82.2828       4 -83.2383       5 -82.6758
       6 -82.7656       7 -82.1182       8 -83.0803       9 -82.1993      10 -82.6312
      11 -82.2359      12 -80.7641      13 -82.2282      14 -82.0752      15 -82.9526
      16 -81.8320      17 -82.7574      18 -82.2101      19 -82.8836      20 -82.0913
      21 -82.0823      22 -83.4327      23 -81.5416      24 -82.2649      25 -81.7980
      26 -83.2138      27 -82.2579      28 -82.8233      29 -82.6819      30 -82.7169
      31 -82.1219      32 -82.1208      33 -82.0044      34 -81.2122      35 -81.9995
      36 -80.7911      37 -82.9912      38 -82.7844      39 -82.6267      40 -82.2095
      41 -82.8305      42 -82.3266      43 -82.0439      44 -83.6032      45 -82.0774
      46 -81.0091      47 -82.2682      48 -82.8591      49 -82.6244      50 -82.7779
      51 -82.0720      52 -83.0581      53 -82.0510      54 -82.2917      55 -82.2288
      56 -80.8767      57 -82.2400      58 -82.0659      59 -82.6764      60 -81.7934
      61 -83.2532      62 -82.1636      63 -82.9277      64 -82.0952      65 -82.1000
      66 -83.4780      67 -81.4246      68 -81.7356      69 -81.8508      70 -82.8506
      71 -82.2872      72 -81.6084      73 -82.6184      74 -82.7211      75 -82.0781
      76 -82.0862      77 -82.0382      78 -81.4047      79 -80.8913      80 -80.8693
      81 -82.9112      82 -82.7697      83 -82.6907      84 -82.1795      85 -82.8311
      86 -82.2297      87 -82.0530      88 -83.6147      89 -62.4020      90 -62.4248
      91 -62.3936      92 -82.2581      93 -82.0628      94 -79.9575      95 -82.2631
      96 -79.5086      97 -79.6436      98 -56.6452      99 -56.6685     100 -56.6323
     101 -56.6103     102 -88.0457     103 -88.3838     104 -88.3965     105 -88.0834
     106 -88.3609     107-111.5940     108-111.2766     109-111.1688     110-111.5713
     111-111.3366     112-111.1919
```

Mn93, 3.9 Å away, lies 2.4 V from the far atoms' median, and its moment has gone from 3.89 to 3.07 μB, so it holds a carrier. So the alignment leaves out F10, F26 and F28.

The point-charge model gives +0.200 eV for the images. Beyond 4.36 Å the 80 remaining far atoms' potentials differ from the model's by −0.066 V, with a scatter of 0.116 V. So E_corr = 0.200 − (+1)(−0.066) = +0.265 eV.

E_defect − E_perfect = −1016.1885 − (−1004.5352) = −11.653 eV.

With the second sampling of k the same atoms gave this.

```
   1 F= -.10161951E+04 E0= -.10161951E+04  d E =-.964936E-23  mag=    20.9997
```

There the difference is −1016.1951 − (−1004.5480) = −11.647 eV. The error bar is √(0.006² + 0.116² + 0.002²), which is rounded to 0.12 eV.

Against the pure elements, with E_F = 0, E_f = −11.653 + (0.265) − (−22.533) + (−12.696) + (+1)(−0.301) = −1.85 ± 0.12 eV. It becomes −1.85 − (−18.96) + (−16.51) = 0.60 eV when fixed by the rival phases.

##### Charge 0

VASP printed this energy after each step of the relaxation, in eV, and then these last iterations.

```
   1 F= -.10157713E+04 E0= -.10157713E+04  d E =-.794044E-18  mag=    21.9993
   1 F= -.10158870E+04 E0= -.10158870E+04  d E =-.101589E+04  mag=    22.0000
   2 F= -.10160197E+04 E0= -.10160197E+04  d E =-.101602E+04  mag=    22.0000
   3 F= -.10160492E+04 E0= -.10160492E+04  d E =-.101605E+04  mag=    22.0000
   4 F= -.10160657E+04 E0= -.10160657E+04  d E =-.101607E+04  mag=    22.0000
   5 F= -.10160801E+04 E0= -.10160801E+04  d E =-.101608E+04  mag=    22.0000
   6 F= -.10160879E+04 E0= -.10160879E+04  d E =-.101609E+04  mag=    22.0000
   7 F= -.10160898E+04 E0= -.10160898E+04  d E =-.101609E+04  mag=    22.0000
   8 F= -.10160901E+04 E0= -.10160901E+04  d E =-.101609E+04  mag=    22.0000
   9 F= -.10160907E+04 E0= -.10160907E+04  d E =-.101609E+04  mag=    22.0000
  10 F= -.10160913E+04 E0= -.10160913E+04  d E =-.101609E+04  mag=    22.0000
  11 F= -.10160878E+04 E0= -.10160878E+04  d E =-.101609E+04  mag=    22.0000
  12 F= -.10160916E+04 E0= -.10160916E+04  d E =-.101609E+04  mag=    22.0000
  13 F= -.10160879E+04 E0= -.10160879E+04  d E =-.101609E+04  mag=    22.0000
   1 F= -.10160879E+04 E0= -.10160879E+04  d E =-.166371E-57  mag=    22.0000

       N       E                     dE             d eps       ncg     rms          rms(c)
DAV:   1    -0.101608789565E+04   -0.10161E+04   -0.12577E-03  1808   0.255E-01    0.505E-02
DAV:   2    -0.101608795024E+04   -0.54593E-04   -0.10064E-03  1488   0.678E-02    0.794E-02
DAV:   3    -0.101608792898E+04    0.21266E-04   -0.90089E-05   992   0.260E-02    0.599E-02
DAV:   4    -0.101608790639E+04    0.22586E-04   -0.29435E-05   992   0.189E-02
   1 F= -.10160879E+04 E0= -.10160879E+04  d E =-.166371E-57  mag=    22.0000

  free  energy   TOTEN  =     -1016.08790639 eV
  energy  without entropy=    -1016.08790639  energy(sigma->0) =    -1016.08790639
```

At this charge every ion could keep its nominal one. It started from PET-MAD's structure, slightly shaken. In 15 steps F fell by 0.32 eV, E0 ended at −1016.0879 eV, and the largest force ended at 0.252 eV/Å. The cell's moment is 22.00 μB, against 22.00 without the defect. The relaxation and the second sampling of k took 51 min of wall time on 16 CPU cores.

Its atoms are F 1 to 88, Ti 89 to 91, Mn 92 to 97, Fe 98 to 101, Zr 102 to 106 and Sn 107 to 112. These are the relaxed atoms nearest to the defect, and any others that moved far, with the moments that VASP found in their spheres.

| Atom | From the defect (Å) | Offset x, y, z (Å) | Moved (Å) | Moment (μB) |
|---|---|---|---|---|
| Zr104 (the defect's) | 0.00 | 0.00 0.00 0.00 | 0.28 | 0.01 |
| F68 | 1.92 | 0.09 −0.09 1.91 | 0.12 | 0.00 |
| F59 | 1.99 | −1.99 0.00 0.01 | 0.24 | 0.02 |
| F37 | 2.01 | 1.95 −0.49 −0.16 | 0.39 | 0.01 |
| F61 | 2.01 | −0.25 1.99 0.18 | 0.36 | 0.01 |
| F50 | 2.13 | −0.23 −2.10 0.28 | 0.14 | 0.00 |
| F53 | 2.15 | −0.44 −0.95 −1.88 | 0.51 | 0.00 |
| F80 | 2.30 | 0.77 1.06 −1.89 | 0.71 | 0.00 |
| F78 | 3.43 | 1.79 1.87 2.25 | 0.08 | 0.00 |
| F23 | 3.58 | 1.91 −2.08 2.19 | 0.07 | 0.00 |
| Zr105 | 3.59 | 0.23 0.02 −3.59 | 0.17 | 0.00 |
| F56 | 3.63 | −1.93 1.80 2.48 | 0.03 | −0.01 |
| Mn94 | 3.83 | 3.82 −0.12 0.13 | 0.12 | 3.86 |
| F43 | 3.84 | 2.02 −0.98 −3.11 | 0.10 | 0.00 |
| F28 | 4.60 | 4.12 −2.04 −0.25 | 0.35 | 0.03 |

VASP's levels round the last filled one were these, in eV.

```
 spin component 1
 k-point     1 :       0.2300    0.2700   -0.2080
  band No.  band energies     occupation
    456      -0.6498      1.00000
    457      -0.6262      1.00000
    458      -0.5576      1.00000
    459      -0.5210      1.00000
    460      -0.3134      1.00000
    461      -0.0429      1.00000
    462       0.7594      0.00000
    463       0.7925      0.00000
    464       1.4453      0.00000
    465       1.5129      0.00000
    466       2.3661      0.00000
    467       2.4733      0.00000
 spin component 2
 k-point     1 :       0.2300    0.2700   -0.2080
  band No.  band energies     occupation
    434      -1.1442      1.00000
    435      -1.0579      1.00000
    436      -1.0099      1.00000
    437      -0.9546      1.00000
    438      -0.9232      1.00000
    439      -0.8439      1.00000
    440       2.6873      0.00000
    441       2.7749      0.00000
    442       2.7921      0.00000
    443       2.8023      0.00000
    444       2.8330      0.00000
    445       2.8740      0.00000
```

The mean potential at the atoms differs from the perfect cell's so that −0.108 eV is added to each, and the perfect cell's highest filled level, −0.296 eV, is taken away. The shares are from VASP's projections on the atoms.

| Spin | Band | Level (eV) | Filling | Atoms spanned | Largest shares |
|---|---|---|---|---|---|
| up | 461 | 0.14 | 1.00 | 10.4 | Mn96 17%, Mn97 16%, Mn93 12% |
| up | 462 | 0.95 | 0.00 | 2.4 | Mn92 64%, F22 7%, F44 6% |
| down | 439 | −0.66 | 1.00 | 2.6 | F35 60%, F56 9%, F28 7% |
| down | 440 | 2.87 | 0.00 | 4.4 | Mn92 40%, Mn95 24%, Sn110 5% |

E_defect − E_perfect = −1016.0879 − (−1004.5352) = −11.553 eV.

With the second sampling of k the same atoms gave this.

```
   1 F= -.10160995E+04 E0= -.10160995E+04  d E =-.609312E-13  mag=    21.9998
```

There the difference is −1016.0995 − (−1004.5480) = −11.551 eV. The error bar is √(0.001² + 0.010²), which is rounded to 0.01 eV.

Against the pure elements, with E_F = 0, E_f = −11.553 − (−22.533) + (−12.696) = −1.72 ± 0.01 eV. It becomes −1.72 − (−18.96) + (−16.51) = 0.73 eV when fixed by the rival phases.

##### Charge −1

VASP printed this energy after each step of the relaxation, in eV, and then these last iterations.

```
   1 F= -.10148355E+04 E0= -.10148303E+04  d E =-.102053E-01  mag=    23.0007
   1 F= -.10156026E+04 E0= -.10155976E+04  d E =-.101560E+04  mag=    22.9984
   2 F= -.10157844E+04 E0= -.10157792E+04  d E =-.101578E+04  mag=    22.9998
   3 F= -.10158615E+04 E0= -.10158559E+04  d E =-.101586E+04  mag=    23.0004
   4 F= -.10158919E+04 E0= -.10158867E+04  d E =-.101589E+04  mag=    23.0004
   5 F= -.10159414E+04 E0= -.10159370E+04  d E =-.101594E+04  mag=    23.0032
   6 F= -.10160381E+04 E0= -.10160381E+04  d E =-.101604E+04  mag=    22.9997
   1 F= -.10140310E+04 E0= -.10140310E+04  d E =-.998183E-24  mag=    23.0000
   1 F= -.10161133E+04 E0= -.10161133E+04  d E =-.271867E-60  mag=    23.0000
   1 F= -.10161611E+04 E0= -.10161611E+04  d E =-.199891E-12  mag=    23.0000
   1 F= -.10161789E+04 E0= -.10161789E+04  d E =-.385123E-21  mag=    23.0000
   1 F= -.10161907E+04 E0= -.10161907E+04  d E =-.611318E-12  mag=    23.0000
   1 F= -.10161844E+04 E0= -.10161844E+04  d E =-.425068E-35  mag=    23.0000
   1 F= -.10161992E+04 E0= -.10161992E+04  d E =-.157521E-23  mag=    23.0000

       N       E                     dE             d eps       ncg     rms          rms(c)
...
DAV:   9    -0.101621177934E+04    0.68962E-02   -0.10631E-02  2488   0.483E-01    0.348E-01
DAV:  10    -0.101620564010E+04    0.61392E-02   -0.77194E-03  2768   0.515E-01    0.225E-01
DAV:  11    -0.101620110735E+04    0.45328E-02   -0.48063E-03  2880   0.513E-01    0.137E-01
DAV:  12    -0.101619884116E+04    0.22662E-02   -0.54107E-03  2704   0.472E-01    0.141E-01
DAV:  13    -0.101619916122E+04   -0.32006E-03   -0.75438E-03  2128   0.219E-01    0.184E-01
DAV:  14    -0.101619921257E+04   -0.51354E-04   -0.76034E-04  1312   0.697E-02
   1 F= -.10161992E+04 E0= -.10161992E+04  d E =-.157521E-23  mag=    23.0000

  free  energy   TOTEN  =     -1016.19921257 eV
  energy  without entropy=    -1016.19921257  energy(sigma->0) =    -1016.19921257
```

It has 1 electron more than the nominal charges would give. It started from the perfect crystal's positions, with the bonds round one or two ions bent to hold the extra charge, slightly shaken. In 14 steps F fell by 1.36 eV, E0 ended at −1016.1992 eV, and the largest force ended at 0.057 eV/Å. The cell's moment is 23.00 μB, against 22.00 without the defect. The relaxation and the second sampling of k took 142 min of wall time on 16 CPU cores.

Its atoms are F 1 to 88, Ti 89 to 91, Mn 92 to 97, Fe 98 to 101, Zr 102 to 106 and Sn 107 to 112. These are the relaxed atoms nearest to the defect, and any others that moved far, with the moments that VASP found in their spheres.

| Atom | From the defect (Å) | Offset x, y, z (Å) | Moved (Å) | Moment (μB) |
|---|---|---|---|---|
| Zr104 (the defect's) | 0.00 | 0.00 0.00 0.00 | 0.18 | 0.01 |
| F68 | 1.90 | −0.09 −0.17 1.89 | 0.33 | 0.00 |
| F59 | 1.98 | −1.98 0.04 −0.19 | 0.16 | 0.02 |
| F37 | 1.98 | 1.89 −0.16 −0.57 | 0.15 | 0.01 |
| F61 | 2.00 | −0.09 1.95 −0.41 | 0.20 | 0.01 |
| F50 | 2.08 | −0.13 −2.07 −0.13 | 0.08 | 0.00 |
| F53 | 2.15 | −0.29 −0.43 −2.09 | 0.04 | 0.00 |
| F78 | 3.03 | 1.64 1.75 1.85 | 0.18 | 0.00 |
| F80 | 3.29 | 1.25 1.40 −2.70 | 0.04 | 0.00 |
| F23 | 3.29 | 1.85 −2.01 1.83 | 0.17 | 0.00 |
| F56 | 3.39 | −1.95 1.79 2.11 | 0.08 | −0.01 |
| F45 | 3.74 | −2.02 −2.27 2.18 | 0.05 | 0.01 |
| Mn94 | 3.85 | 3.83 −0.05 −0.33 | 0.10 | 3.86 |
| F2 | 3.91 | 3.64 −0.07 1.41 | 0.07 | −0.04 |

VASP's levels round the last filled one were these, in eV.

```
 spin component 1
 k-point     1 :       0.2300    0.2700   -0.2080
  band No.  band energies     occupation
    457      -0.7069      1.00000
    458      -0.6676      1.00000
    459      -0.5573      1.00000
    460      -0.5099      1.00000
    461      -0.4088      1.00000
    462      -0.2178      1.00000
    463       0.8288      0.00000
    464       1.4426      0.00000
    465       2.2391      0.00000
    466       2.3374      0.00000
    467       2.5581      0.00000
    468       2.5784      0.00000
 spin component 2
 k-point     1 :       0.2300    0.2700   -0.2080
  band No.  band energies     occupation
    434      -1.1270      1.00000
    435      -1.1069      1.00000
    436      -1.0679      1.00000
    437      -1.0302      1.00000
    438      -0.8828      1.00000
    439      -0.8322      1.00000
    440       2.7752      0.00000
    441       2.7895      0.00000
    442       2.8246      0.00000
    443       2.8939      0.00000
    444       2.9045      0.00000
    445       2.9595      0.00000
```

The mean potential at the atoms differs from the perfect cell's so that −0.178 eV is added to each, and the perfect cell's highest filled level, −0.296 eV, is taken away. The shares are from VASP's projections on the atoms.

| Spin | Band | Level (eV) | Filling | Atoms spanned | Largest shares |
|---|---|---|---|---|---|
| up | 462 | −0.10 | 1.00 | 11.5 | Mn93 15%, Mn96 14%, Mn97 13% |
| up | 463 | 0.95 | 0.00 | 2.2 | Mn95 66%, F66 7%, F88 7% |
| down | 439 | −0.71 | 1.00 | 4.8 | F12 35%, F35 22%, F1 18% |
| down | 440 | 2.89 | 0.00 | 1.6 | Fe101 78%, Mn95 15% |

VASP's potentials at the atoms were these, in eV.

```
       1 -80.8554       2 -81.0529       3 -82.1539       4 -82.5299       5 -82.8394
       6 -82.7649       7 -82.1368       8 -83.0388       9 -82.2484      10 -82.2476
      11 -82.1277      12 -80.5720      13 -82.1832      14 -82.1815      15 -82.8430
      16 -81.9001      17 -82.6967      18 -82.2109      19 -82.1957      20 -82.2163
      21 -82.2321      22 -82.3944      23 -81.4668      24 -82.3274      25 -81.9581
      26 -82.5939      27 -82.3205      28 -81.6935      29 -82.1792      30 -81.8315
      31 -82.1963      32 -82.1620      33 -81.9396      34 -81.2948      35 -80.8119
      36 -80.9878      37 -82.7601      38 -82.6853      39 -82.5946      40 -82.0999
      41 -82.8166      42 -82.3229      43 -82.1989      44 -82.6489      45 -82.2467
      46 -81.0748      47 -82.1290      48 -82.6027      49 -82.5977      50 -82.7379
      51 -82.2400      52 -82.9597      53 -82.0527      54 -82.5016      55 -82.4001
      56 -80.9464      57 -82.1743      58 -82.2497      59 -82.6165      60 -81.9852
      61 -82.6636      62 -82.3399      63 -82.9842      64 -82.2794      65 -82.2797
      66 -83.6384      67 -81.3343      68 -81.7074      69 -81.9719      70 -82.5825
      71 -82.2747      72 -81.5266      73 -82.8386      74 -82.8435      75 -82.2626
      76 -82.2219      77 -82.1113      78 -81.4119      79 -80.9895      80 -80.9079
      81 -82.8484      82 -82.6925      83 -82.6034      84 -82.3656      85 -82.7214
      86 -82.4245      87 -82.2556      88 -83.8073      89 -62.1985      90 -62.3602
      91 -62.1938      92 -79.4189      93 -79.3811      94 -79.6158      95 -82.3528
      96 -79.4938      97 -79.6360      98 -56.6685      99 -56.6094     100 -56.6256
     101 -56.7283     102 -88.2065     103 -88.4227     104 -88.2007     105 -88.1723
     106 -88.5293     107-111.4102     108-111.3838     109-111.0568     110-111.3323
     111-111.2616     112-111.3251
```

Mn92, 7.1 Å away, lies 3.0 V from the far atoms' median, and its moment has gone from 3.00 to 3.88 μB, so it holds a carrier. So the alignment leaves out F1, F19, F22, F29, F30, F44 and Mn92.

The point-charge model gives +0.200 eV for the images. Beyond 4.36 Å the 76 remaining far atoms' potentials differ from the model's by −0.181 V, with a scatter of 0.167 V. So E_corr = 0.200 − (−1)(−0.181) = +0.018 eV.

E_defect − E_perfect = −1016.1992 − (−1004.5352) = −11.664 eV.

With the second sampling of k the same atoms gave this.

```
   1 F= -.10162168E+04 E0= -.10162168E+04  d E =-.193711E-17  mag=    22.9999
```

There the difference is −1016.2168 − (−1004.5480) = −11.669 eV. The error bar is √(0.005² + 0.167² + 0.002²), which is rounded to 0.17 eV.

Against the pure elements, with E_F = 0, E_f = −11.664 + (0.018) − (−22.533) + (−12.696) + (−1)(−0.301) = −1.51 ± 0.17 eV. It becomes −1.51 − (−18.96) + (−16.51) = 0.94 eV when fixed by the rival phases.

##### Its transition levels

Its lowest states cross where E_F = (−1.72 − (−1.85))/1 = 0.14 eV, from +1 to 0 and E_F = (−1.51 − (−1.72))/1 = 0.21 eV, from 0 to −1.

#### The Zr-on-Mn antisite, on site Mn3

##### Charge +1

VASP printed this energy after each step of the relaxation, in eV, and then these last iterations.

```
   1 F= -.10207051E+04 E0= -.10207051E+04  d E =-.169653E-16  mag=    18.0005
   1 F= -.10217312E+04 E0= -.10217312E+04  d E =-.102173E+04  mag=    17.9978
   2 F= -.10219958E+04 E0= -.10219958E+04  d E =-.102200E+04  mag=    17.9994
   3 F= -.10221017E+04 E0= -.10221017E+04  d E =-.102210E+04  mag=    18.0003
   4 F= -.10221343E+04 E0= -.10221343E+04  d E =-.102213E+04  mag=    18.0005
   5 F= -.10221427E+04 E0= -.10221427E+04  d E =-.102214E+04  mag=    18.0001
   6 F= -.10221486E+04 E0= -.10221486E+04  d E =-.102215E+04  mag=    17.9998
   7 F= -.10221504E+04 E0= -.10221504E+04  d E =-.102215E+04  mag=    17.9995
   8 F= -.10221500E+04 E0= -.10221500E+04  d E =-.102215E+04  mag=    17.9997
   9 F= -.10221506E+04 E0= -.10221506E+04  d E =-.102215E+04  mag=    18.0004
  10 F= -.10221504E+04 E0= -.10221504E+04  d E =-.102215E+04  mag=    18.0003
  11 F= -.10221519E+04 E0= -.10221519E+04  d E =-.102215E+04  mag=    17.9999
  12 F= -.10221495E+04 E0= -.10221495E+04  d E =-.102215E+04  mag=    18.0002
  13 F= -.10221525E+04 E0= -.10221525E+04  d E =-.102215E+04  mag=    18.0000
   1 F= -.10221520E+04 E0= -.10221520E+04  d E =-.324209E-11  mag=    18.0000

       N       E                     dE             d eps       ncg     rms          rms(c)
...
DAV:   8    -0.102215411075E+04    0.17664E-02   -0.99313E-03  2584   0.287E-01    0.277E-01
DAV:   9    -0.102215321553E+04    0.89521E-03   -0.23283E-03  1968   0.198E-01    0.141E-01
DAV:  10    -0.102215274098E+04    0.47455E-03   -0.26321E-03  2104   0.170E-01    0.119E-01
DAV:  11    -0.102215241352E+04    0.32746E-03   -0.27437E-04  1120   0.103E-01    0.588E-02
DAV:  12    -0.102215213674E+04    0.27679E-03   -0.35128E-04  1064   0.824E-02    0.594E-02
DAV:  13    -0.102215195599E+04    0.18075E-03   -0.25022E-04  1056   0.808E-02
   1 F= -.10221520E+04 E0= -.10221520E+04  d E =-.324209E-11  mag=    18.0000

  free  energy   TOTEN  =     -1022.15195599 eV
  energy  without entropy=    -1022.15195599  energy(sigma->0) =    -1022.15195599
```

It has 1 hole more than the nominal charges would give. It started from the perfect crystal's positions, with the bonds round one or two ions bent to hold the extra charge, slightly shaken. In 15 steps F fell by 1.45 eV, E0 ended at −1022.1520 eV, and the largest force ended at 0.122 eV/Å. The cell's moment is 18.00 μB, against 22.00 without the defect. The relaxation and the second sampling of k took 61 min of wall time on 16 CPU cores.

Its atoms are F 1 to 88, Ti 89 to 92, Mn 93 to 97, Fe 98 to 101, Zr 102 to 106 and Sn 107 to 112. These are the relaxed atoms nearest to the defect, and any others that moved far, with the moments that VASP found in their spheres.

| Atom | From the defect (Å) | Offset x, y, z (Å) | Moved (Å) | Moment (μB) |
|---|---|---|---|---|
| Zr104 (the defect's) | 0.00 | 0.00 0.00 0.00 | 0.18 | 0.01 |
| F46 | 1.88 | −0.03 0.06 1.88 | 0.32 | 0.00 |
| F72 | 1.99 | 0.12 −1.94 −0.43 | 0.06 | 0.02 |
| F81 | 2.01 | −1.98 −0.11 −0.36 | 0.07 | 0.00 |
| F59 | 2.02 | 2.02 0.01 0.05 | 0.10 | 0.00 |
| F83 | 2.07 | −0.07 2.05 −0.28 | 0.06 | 0.00 |
| F86 | 2.11 | 0.31 0.22 −2.07 | 0.08 | 0.00 |
| F67 | 3.23 | −1.65 −1.96 1.98 | 0.10 | 0.00 |
| F34 | 3.39 | −1.91 1.91 2.04 | 0.04 | 0.00 |
| F56 | 3.59 | 2.03 1.91 2.26 | 0.02 | −0.01 |
| F45 | 3.62 | 1.86 −2.13 2.26 | 0.04 | 0.01 |
| F36 | 3.84 | −2.46 1.47 −2.55 | 0.05 | 0.00 |
| F87 | 3.86 | −1.62 −0.81 −3.41 | 0.07 | 0.00 |
| Ti90 | 3.87 | −3.87 −0.06 0.01 | 0.12 | 0.02 |

VASP's levels round the last filled one were these, in eV.

```
 spin component 1
 k-point     1 :       0.2300    0.2700   -0.2080
  band No.  band energies     occupation
    452      -0.8948      1.00000
    453      -0.8533      1.00000
    454      -0.7424      1.00000
    455      -0.7019      1.00000
    456      -0.6745      1.00000
    457      -0.4349      1.00000
    458       0.8443      0.00000
    459       0.8729      0.00000
    460       1.5064      0.00000
    461       1.5991      0.00000
    462       2.2283      0.00000
    463       2.3148      0.00000
 spin component 2
 k-point     1 :       0.2300    0.2700   -0.2080
  band No.  band energies     occupation
    434      -1.2063      1.00000
    435      -1.2021      1.00000
    436      -1.1634      1.00000
    437      -1.0683      1.00000
    438      -1.0101      1.00000
    439      -0.9716      1.00000
    440       2.7135      0.00000
    441       2.7701      0.00000
    442       2.8845      0.00000
    443       2.8959      0.00000
    444       2.9142      0.00000
    445       2.9321      0.00000
```

The mean potential at the atoms differs from the perfect cell's so that −0.087 eV is added to each, and the perfect cell's highest filled level, −0.296 eV, is taken away. The shares are from VASP's projections on the atoms.

| Spin | Band | Level (eV) | Filling | Atoms spanned | Largest shares |
|---|---|---|---|---|---|
| up | 457 | −0.23 | 1.00 | 6.6 | Mn94 25%, Mn95 23%, F28 15% |
| up | 458 | 1.05 | 0.00 | 2.4 | Mn96 63%, F66 7%, F88 6% |
| down | 439 | −0.76 | 1.00 | 5.1 | F12 36%, F2 20%, F35 14% |
| down | 440 | 2.92 | 0.00 | 2.8 | Ti92 50%, Ti89 32%, Ti90 4% |

VASP's potentials at the atoms were these, in eV.

```
       1 -82.0274       2 -80.9680       3 -82.2392       4 -82.5749       5 -82.6292
       6 -82.8224       7 -82.0104       8 -83.0024       9 -82.2260      10 -82.2725
      11 -82.2049      12 -80.7467      13 -82.3083      14 -82.0202      15 -83.0937
      16 -81.8015      17 -82.7576      18 -82.1632      19 -82.8968      20 -82.0612
      21 -82.0358      22 -83.4099      23 -81.4194      24 -82.3096      25 -81.7963
      26 -82.7382      27 -82.2414      28 -81.5747      29 -82.5625      30 -82.6768
      31 -82.0610      32 -82.0557      33 -81.9729      34 -81.3371      35 -80.8870
      36 -80.8151      37 -83.1620      38 -82.7566      39 -82.6637      40 -82.1326
      41 -82.8115      42 -82.2493      43 -82.0685      44 -83.5766      45 -82.1187
      46 -81.7346      47 -82.0949      48 -82.7893      49 -82.6329      50 -83.0584
      51 -82.0567      52 -83.0579      53 -82.3078      54 -82.3708      55 -82.2289
      56 -80.8933      57 -82.1280      58 -82.0560      59 -83.3968      60 -81.8001
      61 -82.9652      62 -82.2125      63 -82.9294      64 -82.0647      65 -82.1291
      66 -83.4422      67 -81.6453      68 -82.3788      69 -81.8595      70 -82.6123
      71 -82.2913      72 -82.5839      73 -82.6634      74 -82.7617      75 -82.0715
      76 -82.0527      77 -82.0143      78 -81.1961      79 -81.0791      80 -80.8708
      81 -83.4209      82 -82.7355      83 -83.0883      84 -82.2209      85 -82.8153
      86 -82.2998      87 -82.0107      88 -83.6160      89 -62.4676      90 -62.4026
      91 -62.2434      92 -62.5275      93 -82.2082      94 -79.4722      95 -79.6024
      96 -82.2855      97 -79.6989      98 -56.6233      99 -56.5813     100 -56.5720
     101 -56.6144     102 -88.0685     103 -88.3433     104 -88.4098     105 -88.0876
     106 -88.3373     107-111.5575     108-111.2857     109-111.1193     110-111.6101
     111-111.2517     112-111.1967
```

The point-charge model gives +0.200 eV for the images. Beyond 4.36 Å the 81 far atoms' potentials differ from the model's by −0.094 V, with a scatter of 0.117 V. So E_corr = 0.200 − (+1)(−0.094) = +0.294 eV.

E_defect − E_perfect = −1022.1520 − (−1004.5352) = −17.617 eV.

With the second sampling of k the same atoms gave this.

```
   1 F= -.10221649E+04 E0= -.10221649E+04  d E =-.925529E-15  mag=    18.0001
```

There the difference is −1022.1649 − (−1004.5480) = −17.617 eV. The error bar is √(0.000² + 0.117² + 0.002²), which is rounded to 0.12 eV.

Against the pure elements, with E_F = 0, E_f = −17.617 + (0.294) − (−22.533) + (−11.880) + (+1)(−0.301) = −6.97 ± 0.12 eV. It becomes −6.97 − (−18.96) + (−11.29) = 0.69 eV when fixed by the rival phases.

##### Charge 0

VASP printed this energy after each step of the relaxation, in eV, and then these last iterations.

```
   1 F= -.10206273E+04 E0= -.10206224E+04  d E =-.992604E-02  mag=    19.0005
   1 F= -.10210446E+04 E0= -.10210429E+04  d E =-.102104E+04  mag=    19.0002
   2 F= -.10216270E+04 E0= -.10216259E+04  d E =-.102163E+04  mag=    18.9997
   3 F= -.10218959E+04 E0= -.10218959E+04  d E =-.102190E+04  mag=    19.0004
   4 F= -.10221303E+04 E0= -.10221303E+04  d E =-.102213E+04  mag=    18.9996
   5 F= -.10221237E+04 E0= -.10221237E+04  d E =-.102212E+04  mag=    19.0002
   6 F= -.10221704E+04 E0= -.10221704E+04  d E =-.102217E+04  mag=    19.0000
   7 F= -.10221711E+04 E0= -.10221711E+04  d E =-.102217E+04  mag=    18.9999
   8 F= -.10221748E+04 E0= -.10221748E+04  d E =-.102217E+04  mag=    19.0002
   9 F= -.10221746E+04 E0= -.10221746E+04  d E =-.102217E+04  mag=    19.0002
  10 F= -.10221755E+04 E0= -.10221755E+04  d E =-.102218E+04  mag=    19.0003
  11 F= -.10221755E+04 E0= -.10221755E+04  d E =-.102218E+04  mag=    19.0000
  12 F= -.10221770E+04 E0= -.10221770E+04  d E =-.102218E+04  mag=    18.9999
  13 F= -.10221728E+04 E0= -.10221728E+04  d E =-.102217E+04  mag=    19.0001
  14 F= -.10221765E+04 E0= -.10221765E+04  d E =-.102218E+04  mag=    19.0000
   1 F= -.10221758E+04 E0= -.10221758E+04  d E =-.869543E-16  mag=    19.0000

       N       E                     dE             d eps       ncg     rms          rms(c)
...
DAV:   7    -0.102218886651E+04    0.58633E-02   -0.14777E-02  2424   0.348E-01    0.456E-01
DAV:   8    -0.102218317621E+04    0.56903E-02   -0.62016E-03  2632   0.366E-01    0.258E-01
DAV:   9    -0.102217900811E+04    0.41681E-02   -0.48269E-03  2496   0.443E-01    0.137E-01
DAV:  10    -0.102217588101E+04    0.31271E-02   -0.49460E-03  2664   0.530E-01    0.914E-02
DAV:  11    -0.102217570681E+04    0.17420E-03   -0.78010E-03  2216   0.297E-01    0.127E-01
DAV:  12    -0.102217583632E+04   -0.12950E-03   -0.20114E-03  1808   0.104E-01
   1 F= -.10221758E+04 E0= -.10221758E+04  d E =-.869543E-16  mag=    19.0000

  free  energy   TOTEN  =     -1022.17583632 eV
  energy  without entropy=    -1022.17583632  energy(sigma->0) =    -1022.17583632
```

At this charge every ion could keep its nominal one. It started from PET-MAD's structure, slightly shaken. In 16 steps F fell by 1.55 eV, E0 ended at −1022.1758 eV, and the largest force ended at 0.265 eV/Å. The cell's moment is 19.00 μB, against 22.00 without the defect. The relaxation and the second sampling of k took 101 min of wall time on 16 CPU cores.

Its atoms are F 1 to 88, Ti 89 to 92, Mn 93 to 97, Fe 98 to 101, Zr 102 to 106 and Sn 107 to 112. These are the relaxed atoms nearest to the defect, and any others that moved far, with the moments that VASP found in their spheres.

| Atom | From the defect (Å) | Offset x, y, z (Å) | Moved (Å) | Moment (μB) |
|---|---|---|---|---|
| Zr104 (the defect's) | 0.00 | 0.00 0.00 0.00 | 0.18 | 0.01 |
| F46 | 1.87 | −0.09 0.11 1.87 | 0.33 | 0.00 |
| F72 | 1.99 | 0.09 −1.93 −0.45 | 0.03 | 0.02 |
| F59 | 2.02 | 2.02 0.01 0.05 | 0.10 | 0.00 |
| F81 | 2.02 | −1.98 −0.09 −0.37 | 0.06 | 0.00 |
| F83 | 2.08 | −0.07 2.06 −0.29 | 0.05 | 0.00 |
| F86 | 2.11 | 0.29 0.23 −2.08 | 0.07 | 0.00 |
| F67 | 3.26 | −1.72 −1.92 1.99 | 0.08 | 0.00 |
| F34 | 3.42 | −1.98 1.92 2.02 | 0.04 | 0.00 |
| F45 | 3.49 | 1.82 −2.05 2.16 | 0.15 | −0.03 |
| F56 | 3.62 | 2.06 2.01 2.20 | 0.10 | 0.00 |
| F36 | 3.85 | −2.47 1.48 −2.56 | 0.04 | 0.00 |
| Ti90 | 3.87 | −3.87 −0.04 −0.02 | 0.11 | 0.02 |
| F87 | 3.88 | −1.64 −0.81 −3.43 | 0.05 | 0.00 |

VASP's levels round the last filled one were these, in eV.

```
 spin component 1
 k-point     1 :       0.2300    0.2700   -0.2080
  band No.  band energies     occupation
    453      -0.8068      1.00000
    454      -0.7523      1.00000
    455      -0.7101      1.00000
    456      -0.5918      1.00000
    457      -0.5253      1.00000
    458      -0.4783      1.00000
    459       0.9471      0.00000
    460       1.5736      0.00000
    461       2.1369      0.00000
    462       2.2697      0.00000
    463       2.5086      0.00000
    464       2.5886      0.00000
 spin component 2
 k-point     1 :       0.2300    0.2700   -0.2080
  band No.  band energies     occupation
    434      -1.1608      1.00000
    435      -1.1153      1.00000
    436      -1.0824      1.00000
    437      -1.0368      1.00000
    438      -0.9442      1.00000
    439      -0.8612      1.00000
    440       2.5917      0.00000
    441       2.7818      0.00000
    442       2.8586      0.00000
    443       2.8830      0.00000
    444       2.9500      0.00000
    445       2.9636      0.00000
```

The mean potential at the atoms differs from the perfect cell's so that −0.151 eV is added to each, and the perfect cell's highest filled level, −0.296 eV, is taken away. The shares are from VASP's projections on the atoms.

| Spin | Band | Level (eV) | Filling | Atoms spanned | Largest shares |
|---|---|---|---|---|---|
| up | 458 | −0.33 | 1.00 | 5.6 | Mn96 38%, F56 8%, F74 8% |
| up | 459 | 1.09 | 0.00 | 2.2 | Mn93 66%, F22 7%, F44 7% |
| down | 439 | −0.72 | 1.00 | 2.2 | F56 66%, F35 12%, F74 7% |
| down | 440 | 2.74 | 0.00 | 2.7 | Ti92 53%, Ti89 30%, Ti90 4% |

E_defect − E_perfect = −1022.1758 − (−1004.5352) = −17.641 eV.

With the second sampling of k the same atoms gave this.

```
   1 F= -.10221918E+04 E0= -.10221918E+04  d E =-.388044E-15  mag=    18.9999
```

There the difference is −1022.1918 − (−1004.5480) = −17.644 eV. The error bar is √(0.003² + 0.003²), which is rounded to 0.01 eV.

Against the pure elements, with E_F = 0, E_f = −17.641 − (−22.533) + (−11.880) = −6.99 ± 0.01 eV. It becomes −6.99 − (−18.96) + (−11.29) = 0.68 eV when fixed by the rival phases.

##### Charge −1

VASP printed this energy after each step of the relaxation, in eV, and then these last iterations.

```
   1 F= -.10177618E+04 E0= -.10177618E+04  d E =-.103230E-11  mag=    20.0029
   1 F= -.10202224E+04 E0= -.10202224E+04  d E =-.102022E+04  mag=    19.9996
   2 F= -.10214264E+04 E0= -.10214264E+04  d E =-.102143E+04  mag=    19.9987
   3 F= -.10219143E+04 E0= -.10219143E+04  d E =-.102191E+04  mag=    19.9987
   4 F= -.10220592E+04 E0= -.10220592E+04  d E =-.102206E+04  mag=    20.0003
   5 F= -.10220969E+04 E0= -.10220969E+04  d E =-.102210E+04  mag=    19.9995
   6 F= -.10221184E+04 E0= -.10221184E+04  d E =-.102212E+04  mag=    20.0004
   7 F= -.10221253E+04 E0= -.10221253E+04  d E =-.102213E+04  mag=    20.0006
   8 F= -.10221284E+04 E0= -.10221284E+04  d E =-.102213E+04  mag=    20.0004
   9 F= -.10221304E+04 E0= -.10221304E+04  d E =-.102213E+04  mag=    20.0001
  10 F= -.10221327E+04 E0= -.10221327E+04  d E =-.102213E+04  mag=    19.9996
  11 F= -.10221341E+04 E0= -.10221341E+04  d E =-.102213E+04  mag=    19.9995
  12 F= -.10221348E+04 E0= -.10221348E+04  d E =-.102213E+04  mag=    20.0001
  13 F= -.10221345E+04 E0= -.10221345E+04  d E =-.102213E+04  mag=    20.0005
  14 F= -.10221354E+04 E0= -.10221354E+04  d E =-.102214E+04  mag=    20.0001
  15 F= -.10221365E+04 E0= -.10221365E+04  d E =-.102214E+04  mag=    19.9999
  16 F= -.10221374E+04 E0= -.10221374E+04  d E =-.102214E+04  mag=    19.9997
  17 F= -.10221376E+04 E0= -.10221376E+04  d E =-.102214E+04  mag=    19.9999
   1 F= -.10221388E+04 E0= -.10221388E+04  d E =-.190478E-49  mag=    20.0000

       N       E                     dE             d eps       ncg     rms          rms(c)
...
DAV:   5    -0.102214046470E+04   -0.73865E-03   -0.44683E-02  2192   0.454E-01    0.343E-01
DAV:   6    -0.102214062322E+04   -0.15852E-03   -0.33001E-03  2356   0.131E-01    0.301E-01
DAV:   7    -0.102213961549E+04    0.10077E-02   -0.15866E-03  1664   0.120E-01    0.203E-01
DAV:   8    -0.102213908014E+04    0.53536E-03   -0.38724E-03  2176   0.178E-01    0.126E-01
DAV:   9    -0.102213885518E+04    0.22495E-03   -0.47563E-04  1104   0.954E-02    0.849E-02
DAV:  10    -0.102213877133E+04    0.83853E-04   -0.10458E-03  1488   0.930E-02
   1 F= -.10221388E+04 E0= -.10221388E+04  d E =-.190478E-49  mag=    20.0000

  free  energy   TOTEN  =     -1022.13877133 eV
  energy  without entropy=    -1022.13877133  energy(sigma->0) =    -1022.13877133
```

It has 1 electron more than the nominal charges would give. It started from the perfect crystal's positions, with the bonds round one or two ions bent to hold the extra charge, slightly shaken. In 19 steps F fell by 4.38 eV, E0 ended at −1022.1388 eV, and the largest force ended at 0.048 eV/Å. The cell's moment is 20.00 μB, against 22.00 without the defect. The relaxation and the second sampling of k took 73 min of wall time on 16 CPU cores.

Its atoms are F 1 to 88, Ti 89 to 92, Mn 93 to 97, Fe 98 to 101, Zr 102 to 106 and Sn 107 to 112. These are the relaxed atoms nearest to the defect, and any others that moved far, with the moments that VASP found in their spheres.

| Atom | From the defect (Å) | Offset x, y, z (Å) | Moved (Å) | Moment (μB) |
|---|---|---|---|---|
| Zr104 (the defect's) | 0.00 | 0.00 0.00 0.00 | 0.21 | 0.01 |
| F46 | 1.87 | 0.03 0.25 1.85 | 0.40 | 0.00 |
| F72 | 1.99 | 0.13 −1.93 −0.47 | 0.05 | 0.02 |
| F81 | 2.01 | −1.97 −0.08 −0.38 | 0.07 | 0.00 |
| F59 | 2.02 | 2.02 0.03 0.00 | 0.07 | 0.00 |
| F83 | 2.09 | −0.06 2.07 −0.32 | 0.06 | 0.00 |
| F86 | 2.12 | 0.30 0.25 −2.08 | 0.05 | 0.00 |
| F67 | 3.07 | −1.49 −1.85 1.94 | 0.26 | 0.00 |
| F34 | 3.37 | −1.93 1.91 2.01 | 0.06 | 0.00 |
| F45 | 3.46 | 1.82 −2.00 2.17 | 0.17 | −0.03 |
| F56 | 3.62 | 2.05 2.04 2.17 | 0.11 | 0.00 |
| F36 | 3.85 | −2.47 1.50 −2.55 | 0.08 | 0.00 |
| Ti90 | 3.87 | −3.87 −0.03 −0.02 | 0.13 | 0.02 |
| F87 | 3.88 | −1.62 −0.79 −3.44 | 0.06 | 0.00 |

VASP's levels round the last filled one were these, in eV.

```
 spin component 1
 k-point     1 :       0.2300    0.2700   -0.2080
  band No.  band energies     occupation
    454      -0.6741      1.00000
    455      -0.6417      1.00000
    456      -0.5859      1.00000
    457      -0.4793      1.00000
    458      -0.4149      1.00000
    459      -0.3941      1.00000
    460       2.0654      0.00000
    461       2.1424      0.00000
    462       2.4450      0.00000
    463       2.5138      0.00000
    464       2.5668      0.00000
    465       2.6483      0.00000
 spin component 2
 k-point     1 :       0.2300    0.2700   -0.2080
  band No.  band energies     occupation
    434      -1.0466      1.00000
    435      -1.0180      1.00000
    436      -0.9828      1.00000
    437      -0.9412      1.00000
    438      -0.7707      1.00000
    439      -0.7472      1.00000
    440       2.5004      0.00000
    441       2.6448      0.00000
    442       2.8832      0.00000
    443       2.9019      0.00000
    444       2.9152      0.00000
    445       2.9461      0.00000
```

The mean potential at the atoms differs from the perfect cell's so that −0.217 eV is added to each, and the perfect cell's highest filled level, −0.296 eV, is taken away. The shares are from VASP's projections on the atoms.

| Spin | Band | Level (eV) | Filling | Atoms spanned | Largest shares |
|---|---|---|---|---|---|
| up | 459 | −0.32 | 1.00 | 9.8 | Mn93 19%, F35 16%, F1 13% |
| up | 460 | 2.14 | 0.00 | 5.5 | Mn95 35%, Mn94 17%, Mn97 13% |
| down | 439 | −0.67 | 1.00 | 4.2 | F12 44%, F56 16%, F35 9% |
| down | 440 | 2.58 | 0.00 | 3.1 | Ti92 47%, Ti89 30%, Ti90 8% |

VASP's potentials at the atoms were these, in eV.

```
       1 -80.8033       2 -81.1290       3 -82.3603       4 -82.8181       5 -82.6379
       6 -83.1020       7 -82.1145       8 -82.5602       9 -82.4573      10 -82.3532
      11 -81.9729      12 -80.4499      13 -82.4897      14 -82.1642      15 -83.3931
      16 -81.9327      17 -83.0651      18 -82.1191      19 -81.9931      20 -82.2120
      21 -82.2587      22 -82.2757      23 -80.9425      24 -82.5678      25 -81.9645
      26 -82.9443      27 -82.0505      28 -81.8013      29 -82.1801      30 -81.6673
      31 -82.1716      32 -82.1400      33 -81.7771      34 -81.1888      35 -80.9835
      36 -81.0112      37 -83.3984      38 -82.4102      39 -82.9454      40 -81.9873
      41 -82.3729      42 -82.3842      43 -82.2265      44 -82.4280      45 -80.9894
      46 -81.8514      47 -82.2759      48 -82.9878      49 -82.6137      50 -83.2343
      51 -82.1415      52 -82.6672      53 -82.4627      54 -82.4907      55 -81.9679
      56 -80.4887      57 -82.3543      58 -82.2022      59 -83.5972      60 -81.9759
      61 -83.1405      62 -82.1272      63 -82.0383      64 -82.2229      65 -82.3065
      66 -82.2053      67 -81.3741      68 -82.5990      69 -81.9615      70 -82.8672
      71 -82.0501      72 -82.8578      73 -82.2539      74 -81.7281      75 -82.1764
      76 -82.1559      77 -81.7457      78 -81.0158      79 -81.2197      80 -81.0139
      81 -83.6991      82 -82.4587      83 -83.2333      84 -82.0107      85 -82.4465
      86 -82.3818      87 -82.2313      88 -82.5498      89 -62.6440      90 -62.6373
      91 -62.4603      92 -62.7042      93 -79.3346      94 -79.6015      95 -79.7705
      96 -79.4623      97 -79.8608      98 -56.6570      99 -56.6163     100 -56.6461
     101 -56.6564     102 -88.2406     103 -88.4062     104 -88.6160     105 -88.2209
     106 -88.4225     107-110.8351     108-111.0418     109-110.8933     110-110.9903
     111-110.9758     112-110.9104
```

Mn93, 7.1 Å away, lies 3.0 V from the far atoms' median, and its moment has gone from 3.00 to 3.88 μB, so it holds a carrier. So the alignment leaves out F1, F19, F22, F29, F30, F44 and Mn93. Mn96, 4.8 Å away, lies 2.8 V from the far atoms' median, and its moment has gone from 3.00 to 3.87 μB, so it holds a carrier. So the alignment leaves out F63, F66, F73, F88 and Mn96.

The point-charge model gives +0.200 eV for the images. Beyond 4.36 Å the 68 remaining far atoms' potentials differ from the model's by −0.248 V, with a scatter of 0.363 V. So E_corr = 0.200 − (−1)(−0.248) = −0.048 eV.

E_defect − E_perfect = −1022.1388 − (−1004.5352) = −17.604 eV.

With the second sampling of k the same atoms gave this.

```
   1 F= -.10221610E+04 E0= -.10221610E+04  d E =-.217577E-16  mag=    19.9998
```

There the difference is −1022.1610 − (−1004.5480) = −17.613 eV. The error bar is √(0.009² + 0.363² + 0.002²), which is rounded to 0.36 eV.

Against the pure elements, with E_F = 0, E_f = −17.604 + (−0.048) − (−22.533) + (−11.880) + (−1)(−0.301) = −6.70 ± 0.36 eV. It becomes −6.70 − (−18.96) + (−11.29) = 0.97 eV when fixed by the rival phases.

##### Its transition levels

Its lowest states cross where E_F = (−6.70 − (−6.99))/1 = 0.29 eV, from 0 to −1.

#### The Zr-on-Fe antisite, on site Fe1

##### Charge +2

VASP printed this energy after each step of the relaxation, in eV, and then these last iterations.

```
   1 F= -.10215464E+04 E0= -.10215464E+04  d E =-.147391E-13  mag=    26.0002
   1 F= -.10217429E+04 E0= -.10217429E+04  d E =-.102174E+04  mag=    26.0004
   2 F= -.10225118E+04 E0= -.10225118E+04  d E =-.102251E+04  mag=    26.0017
   3 F= -.10225557E+04 E0= -.10225557E+04  d E =-.102256E+04  mag=    25.9997
   4 F= -.10226113E+04 E0= -.10226113E+04  d E =-.102261E+04  mag=    25.9995
   5 F= -.10226126E+04 E0= -.10226126E+04  d E =-.102261E+04  mag=    25.9992
   6 F= -.10226166E+04 E0= -.10226166E+04  d E =-.102262E+04  mag=    26.0001
   7 F= -.10226180E+04 E0= -.10226180E+04  d E =-.102262E+04  mag=    26.0000
   8 F= -.10226191E+04 E0= -.10226191E+04  d E =-.102262E+04  mag=    25.9996
   9 F= -.10226241E+04 E0= -.10226241E+04  d E =-.102262E+04  mag=    25.9995
  10 F= -.10226303E+04 E0= -.10226303E+04  d E =-.102263E+04  mag=    26.0010
  11 F= -.10226595E+04 E0= -.10226595E+04  d E =-.102266E+04  mag=    25.9992
  12 F= -.10223919E+04 E0= -.10223919E+04  d E =-.102239E+04  mag=    26.0001
  13 F= -.10226999E+04 E0= -.10226999E+04  d E =-.102270E+04  mag=    26.0000
  14 F= -.10227440E+04 E0= -.10227440E+04  d E =-.102274E+04  mag=    26.0003
  15 F= -.10227177E+04 E0= -.10227177E+04  d E =-.102272E+04  mag=    26.0001
  16 F= -.10227983E+04 E0= -.10227983E+04  d E =-.102280E+04  mag=    26.0000
  17 F= -.10228109E+04 E0= -.10228109E+04  d E =-.102281E+04  mag=    26.0003
  18 F= -.10228219E+04 E0= -.10228219E+04  d E =-.102282E+04  mag=    26.0003
  19 F= -.10228214E+04 E0= -.10228214E+04  d E =-.102282E+04  mag=    26.0000
  20 F= -.10228219E+04 E0= -.10228219E+04  d E =-.102282E+04  mag=    25.9999
  21 F= -.10228229E+04 E0= -.10228229E+04  d E =-.102282E+04  mag=    25.9997
  22 F= -.10228248E+04 E0= -.10228248E+04  d E =-.102282E+04  mag=    26.0000
   1 F= -.10228254E+04 E0= -.10228254E+04  d E =-.185553E-41  mag=    26.0000

       N       E                     dE             d eps       ncg     rms          rms(c)
...
DAV:   7    -0.102282765976E+04    0.39029E-02   -0.11869E-02  2024   0.304E-01    0.232E-01
DAV:   8    -0.102282688647E+04    0.77328E-03   -0.39730E-03  2152   0.181E-01    0.217E-01
DAV:   9    -0.102282647349E+04    0.41299E-03   -0.78325E-04  1448   0.101E-01    0.148E-01
DAV:  10    -0.102282576653E+04    0.70696E-03   -0.56006E-04  1312   0.183E-01    0.904E-02
DAV:  11    -0.102282549913E+04    0.26740E-03   -0.17504E-03  1832   0.162E-01    0.802E-02
DAV:  12    -0.102282544164E+04    0.57488E-04   -0.64153E-04  1256   0.766E-02
   1 F= -.10228254E+04 E0= -.10228254E+04  d E =-.185553E-41  mag=    26.0000

  free  energy   TOTEN  =     -1022.82544164 eV
  energy  without entropy=    -1022.82544164  energy(sigma->0) =    -1022.82544164
```

At this charge every ion could keep its nominal one. It started from the perfect crystal's positions, slightly shaken. In 24 steps F fell by 1.28 eV, E0 ended at −1022.8254 eV, and the largest force ended at 0.079 eV/Å. The cell's moment is 26.00 μB, against 22.00 without the defect. The relaxation and the second sampling of k took 156 min of wall time on 16 CPU cores.

Its atoms are F 1 to 88, Ti 89 to 92, Mn 93 to 98, Fe 99 to 101, Zr 102 to 106 and Sn 107 to 112. These are the relaxed atoms nearest to the defect, and any others that moved far, with the moments that VASP found in their spheres.

| Atom | From the defect (Å) | Offset x, y, z (Å) | Moved (Å) | Moment (μB) |
|---|---|---|---|---|
| Zr104 (the defect's) | 0.00 | 0.00 0.00 0.00 | 0.07 | 0.01 |
| F25 | 1.98 | −0.29 1.95 −0.17 | 0.10 | 0.00 |
| F47 | 1.99 | −0.06 0.19 1.98 | 0.18 | 0.00 |
| F7 | 2.00 | −1.97 −0.36 0.01 | 0.16 | 0.05 |
| F76 | 2.01 | 1.97 0.30 −0.30 | 0.09 | 0.04 |
| F14 | 2.02 | 0.32 −1.96 0.39 | 0.13 | 0.00 |
| F82 | 2.08 | −0.15 −0.20 −2.06 | 0.11 | 0.00 |
| F87 | 3.52 | 1.92 2.91 0.53 | 0.08 | 0.00 |
| F16 | 3.61 | −1.70 −3.07 −0.86 | 0.06 | 0.00 |
| F18 | 3.67 | 0.70 −3.07 −1.88 | 0.06 | 0.00 |
| F31 | 3.82 | −3.38 1.76 0.24 | 0.09 | 0.07 |
| Fe100 | 3.90 | −3.90 −0.06 −0.08 | 0.12 | 4.53 |
| Fe101 | 3.92 | 3.92 0.03 −0.05 | 0.09 | 4.53 |
| F80 | 3.94 | −2.56 −2.62 1.46 | 0.02 | 0.00 |

VASP's levels round the last filled one were these, in eV.

```
 spin component 1
 k-point     1 :       0.2300    0.2700   -0.2080
  band No.  band energies     occupation
    458      -0.8804      1.00000
    459      -0.8223      1.00000
    460      -0.7349      1.00000
    461      -0.7032      1.00000
    462      -0.6470      1.00000
    463      -0.5547      1.00000
    464       0.8725      0.00000
    465       0.9196      0.00000
    466       0.9487      0.00000
    467       1.5751      0.00000
    468       1.6170      0.00000
    469       1.6449      0.00000
 spin component 2
 k-point     1 :       0.2300    0.2700   -0.2080
  band No.  band energies     occupation
    432      -1.1347      1.00000
    433      -1.1237      1.00000
    434      -1.0689      1.00000
    435      -0.9996      1.00000
    436      -0.9012      1.00000
    437      -0.8777      1.00000
    438       2.6890      0.00000
    439       2.6948      0.00000
    440       2.7495      0.00000
    441       2.7987      0.00000
    442       2.8242      0.00000
    443       2.8529      0.00000
```

The mean potential at the atoms differs from the perfect cell's so that −0.056 eV is added to each, and the perfect cell's highest filled level, −0.296 eV, is taken away. The shares are from VASP's projections on the atoms.

| Spin | Band | Level (eV) | Filling | Atoms spanned | Largest shares |
|---|---|---|---|---|---|
| up | 463 | −0.32 | 1.00 | 7.4 | F79 22%, Mn97 18%, Mn98 17% |
| up | 464 | 1.11 | 0.00 | 2.5 | Mn94 61%, F28 11%, F26 6% |
| down | 437 | −0.64 | 1.00 | 5.3 | F12 31%, F56 24%, F79 16% |
| down | 438 | 2.93 | 0.00 | 3.5 | Fe100 49%, Ti92 15%, Ti89 11% |

VASP's potentials at the atoms were these, in eV.

```
       1 -82.0202       2 -81.0650       3 -82.2157       4 -83.2165       5 -82.5973
       6 -82.6569       7 -82.9855       8 -82.9066       9 -82.1545      10 -82.5910
      11 -82.1263      12 -80.6723      13 -82.1880      14 -82.8502      15 -82.7188
      16 -81.8406      17 -82.6316      18 -82.1866      19 -82.7865      20 -82.2059
      21 -82.1275      22 -83.3060      23 -81.3178      24 -82.1867      25 -82.6789
      26 -83.1336      27 -82.1771      28 -82.6140      29 -82.6285      30 -82.5862
      31 -82.3508      32 -82.4934      33 -81.9415      34 -81.0709      35 -81.9581
      36 -80.9458      37 -82.7890      38 -82.6447      39 -82.5653      40 -82.2388
      41 -82.6709      42 -82.2820      43 -82.0946      44 -83.4627      45 -81.9605
      46 -80.9422      47 -82.9472      48 -82.7551      49 -82.6097      50 -82.6966
      51 -82.3997      52 -83.0175      53 -82.1934      54 -82.2729      55 -82.0455
      56 -80.5993      57 -82.5420      58 -82.0536      59 -82.6505      60 -81.7462
      61 -82.8768      62 -82.0574      63 -82.7802      64 -82.3004      65 -81.9797
      66 -83.2935      67 -81.5557      68 -82.2669      69 -81.8174      70 -82.8263
      71 -82.1310      72 -81.5678      73 -82.5154      74 -82.5668      75 -82.1669
      76 -82.9641      77 -81.8513      78 -81.1141      79 -80.9039      80 -80.8037
      81 -82.6162      82 -83.3799      83 -82.6173      84 -82.0770      85 -82.7402
      86 -82.1633      87 -82.0741      88 -83.5198      89 -62.4002      90 -62.3354
      91 -62.4751      92 -62.4693      93 -82.1677      94 -82.0258      95 -79.9490
      96 -82.1310      97 -79.5571      98 -79.6179      99 -56.6047     100 -56.7985
     101 -56.7200     102 -88.1014     103 -88.4423     104 -88.8741     105 -88.0336
     106 -88.3109     107-111.4036     108-111.1345     109-111.0845     110-111.6468
     111-111.1341     112-110.9843
```

Mn94, 5.4 Å away, lies 2.7 V from the far atoms' median, and its moment has gone from 3.89 to 3.08 μB, so it holds a carrier. So the alignment leaves out F10, F26, F28, F35, Mn94 and F61.

The point-charge model gives +0.799 eV for the images. Beyond 4.36 Å the 77 remaining far atoms' potentials differ from the model's by −0.033 V, with a scatter of 0.218 V. So E_corr = 0.799 − (+2)(−0.033) = +0.864 eV.

E_defect − E_perfect = −1022.8254 − (−1004.5352) = −18.290 eV.

With the second sampling of k the same atoms gave this.

```
   1 F= -.10228294E+04 E0= -.10228294E+04  d E =-.245163E-23  mag=    25.9999
```

There the difference is −1022.8294 − (−1004.5480) = −18.281 eV. The error bar is √(0.009² + 0.436² + 0.001²), which is rounded to 0.44 eV.

Against the pure elements, with E_F = 0, E_f = −18.290 + (0.864) − (−22.533) + (−11.381) + (+2)(−0.301) = −6.88 ± 0.44 eV. It becomes −6.88 − (−18.96) + (−10.96) = 1.12 eV when fixed by the rival phases.

##### Charge +1

VASP printed this energy after each step of the relaxation, in eV, and then these last iterations.

```
   1 F= -.10208835E+04 E0= -.10208835E+04  d E =-.550560E-16  mag=    26.9993
   1 F= -.10216055E+04 E0= -.10216055E+04  d E =-.102161E+04  mag=    26.9994
   2 F= -.10224427E+04 E0= -.10224427E+04  d E =-.102244E+04  mag=    26.9998
   3 F= -.10225991E+04 E0= -.10225991E+04  d E =-.102260E+04  mag=    26.9996
   4 F= -.10227388E+04 E0= -.10227388E+04  d E =-.102274E+04  mag=    27.0001
   5 F= -.10227502E+04 E0= -.10227502E+04  d E =-.102275E+04  mag=    27.0000
   6 F= -.10227642E+04 E0= -.10227642E+04  d E =-.102276E+04  mag=    27.0006
   7 F= -.10227648E+04 E0= -.10227648E+04  d E =-.102276E+04  mag=    27.0000
   8 F= -.10227658E+04 E0= -.10227658E+04  d E =-.102277E+04  mag=    27.0004
   9 F= -.10227622E+04 E0= -.10227622E+04  d E =-.102276E+04  mag=    27.0006
  10 F= -.10227659E+04 E0= -.10227659E+04  d E =-.102277E+04  mag=    27.0001
  11 F= -.10227656E+04 E0= -.10227656E+04  d E =-.102277E+04  mag=    26.9998
  12 F= -.10227664E+04 E0= -.10227664E+04  d E =-.102277E+04  mag=    26.9999
  13 F= -.10227654E+04 E0= -.10227654E+04  d E =-.102277E+04  mag=    27.0001
   1 F= -.10227668E+04 E0= -.10227668E+04  d E =-.121104E-12  mag=    27.0000

       N       E                     dE             d eps       ncg     rms          rms(c)
...
DAV:   4    -0.102277012775E+04    0.24394E-01   -0.37321E-02  2324   0.817E-01    0.385E-01
DAV:   5    -0.102276837755E+04    0.17502E-02   -0.25308E-02  2396   0.415E-01    0.288E-01
DAV:   6    -0.102276823772E+04    0.13983E-03   -0.34567E-03  2296   0.133E-01    0.227E-01
DAV:   7    -0.102276742854E+04    0.80918E-03   -0.12185E-03  1720   0.121E-01    0.140E-01
DAV:   8    -0.102276694974E+04    0.47880E-03   -0.12890E-03  1776   0.138E-01    0.924E-02
DAV:   9    -0.102276676410E+04    0.18564E-03   -0.44435E-04  1144   0.940E-02
   1 F= -.10227668E+04 E0= -.10227668E+04  d E =-.121104E-12  mag=    27.0000

  free  energy   TOTEN  =     -1022.76676410 eV
  energy  without entropy=    -1022.76676410  energy(sigma->0) =    -1022.76676410
```

It has 1 electron more than the nominal charges would give. It started from the perfect crystal's positions, with the bonds round one or two ions bent to hold the extra charge, slightly shaken. In 15 steps F fell by 1.88 eV, E0 ended at −1022.7668 eV, and the largest force ended at 0.052 eV/Å. The cell's moment is 27.00 μB, against 22.00 without the defect. The relaxation and the second sampling of k took 60 min of wall time on 16 CPU cores.

Its atoms are F 1 to 88, Ti 89 to 92, Mn 93 to 98, Fe 99 to 101, Zr 102 to 106 and Sn 107 to 112. These are the relaxed atoms nearest to the defect, and any others that moved far, with the moments that VASP found in their spheres.

| Atom | From the defect (Å) | Offset x, y, z (Å) | Moved (Å) | Moment (μB) |
|---|---|---|---|---|
| Zr104 (the defect's) | 0.00 | 0.00 0.00 0.00 | 0.03 | 0.01 |
| F47 | 1.97 | 0.09 0.17 1.96 | 0.05 | 0.00 |
| F25 | 1.98 | −0.31 1.95 −0.21 | 0.11 | 0.00 |
| F7 | 2.00 | −1.97 −0.36 0.02 | 0.12 | 0.04 |
| F14 | 2.01 | 0.32 −1.96 0.31 | 0.11 | 0.00 |
| F76 | 2.02 | 1.96 0.29 −0.37 | 0.13 | 0.04 |
| F82 | 2.09 | −0.16 −0.21 −2.08 | 0.09 | 0.00 |
| F87 | 3.49 | 1.91 2.88 0.50 | 0.07 | 0.00 |
| F16 | 3.64 | −1.71 −3.09 −0.89 | 0.07 | 0.00 |
| F18 | 3.71 | 0.71 −3.11 −1.91 | 0.04 | 0.00 |
| F31 | 3.82 | −3.39 1.75 0.21 | 0.08 | 0.07 |
| F54 | 3.89 | 3.46 −0.27 1.76 | 0.07 | 0.07 |
| Fe101 | 3.90 | 3.90 0.01 −0.08 | 0.09 | 4.52 |
| Fe100 | 3.92 | −3.91 −0.08 −0.09 | 0.11 | 4.53 |

VASP's levels round the last filled one were these, in eV.

```
 spin component 1
 k-point     1 :       0.2300    0.2700   -0.2080
  band No.  band energies     occupation
    459      -0.6911      1.00000
    460      -0.6412      1.00000
    461      -0.6030      1.00000
    462      -0.5709      1.00000
    463      -0.4176      1.00000
    464      -0.1495      1.00000
    465       0.8172      0.00000
    466       0.8451      0.00000
    467       1.5291      0.00000
    468       1.5523      0.00000
    469       2.2717      0.00000
    470       2.3658      0.00000
 spin component 2
 k-point     1 :       0.2300    0.2700   -0.2080
  band No.  band energies     occupation
    432      -1.1269      1.00000
    433      -1.1062      1.00000
    434      -1.0045      1.00000
    435      -0.9494      1.00000
    436      -0.9230      1.00000
    437      -0.8594      1.00000
    438       2.7164      0.00000
    439       2.7227      0.00000
    440       2.7526      0.00000
    441       2.7852      0.00000
    442       2.7985      0.00000
    443       2.8239      0.00000
```

The mean potential at the atoms differs from the perfect cell's so that −0.117 eV is added to each, and the perfect cell's highest filled level, −0.296 eV, is taken away. The shares are from VASP's projections on the atoms.

| Spin | Band | Level (eV) | Filling | Atoms spanned | Largest shares |
|---|---|---|---|---|---|
| up | 464 | 0.03 | 1.00 | 11.3 | Mn94 16%, Mn95 14%, Mn98 11% |
| up | 465 | 1.00 | 0.00 | 3.3 | Mn93 53%, Mn96 12%, F44 6% |
| down | 437 | −0.68 | 1.00 | 4 | F56 35%, F35 34%, F46 7% |
| down | 438 | 2.90 | 0.00 | 4.2 | Fe100 41%, Mn93 23%, Mn96 14% |

VASP's potentials at the atoms were these, in eV.

```
       1 -82.0998       2 -80.8859       3 -81.9525       4 -82.4783       5 -82.7364
       6 -82.5233       7 -83.0397       8 -83.0094       9 -82.1473      10 -82.3177
      11 -82.2459      12 -80.7990      13 -81.9593      14 -82.9495      15 -82.4982
      16 -81.9008      17 -82.4546      18 -82.3100      19 -82.9065      20 -82.2501
      21 -82.2301      22 -83.4673      23 -81.3519      24 -82.1350      25 -82.8147
      26 -82.3374      27 -82.3228      28 -81.3127      29 -82.6558      30 -82.7284
      31 -82.4155      32 -82.4984      33 -82.0733      34 -81.1809      35 -80.7870
      36 -81.0504      37 -82.4166      38 -82.6665      39 -82.4001      40 -82.3116
      41 -82.7721      42 -82.2870      43 -82.1634      44 -83.5773      45 -82.0782
      46 -80.9042      47 -82.9072      48 -82.3355      49 -82.6683      50 -82.4065
      51 -82.4688      52 -83.1540      53 -82.0365      54 -82.3509      55 -82.2077
      56 -80.6882      57 -82.4188      58 -82.1212      59 -82.3834      60 -81.8721
      61 -82.3535      62 -82.1714      63 -82.9287      64 -82.3992      65 -82.0910
      66 -83.3970      67 -81.6884      68 -82.0215      69 -81.8680      70 -82.5396
      71 -82.2425      72 -81.3632      73 -82.6386      74 -82.7136      75 -82.2676
      76 -83.0389      77 -81.9855      78 -81.1839      79 -80.8908      80 -80.8421
      81 -82.4953      82 -83.4321      83 -82.2976      84 -82.2173      85 -82.8683
      86 -82.2150      87 -82.2115      88 -83.6754      89 -62.0065      90 -62.1786
      91 -62.2111      92 -62.0707      93 -82.2538      94 -79.3225      95 -79.4941
      96 -82.2361      97 -79.4295      98 -79.4952      99 -56.5753     100 -56.7812
     101 -56.7931     102 -88.1902     103 -88.4967     104 -88.9012     105 -88.0725
     106 -88.4028     107-111.5091     108-111.2943     109-111.2208     110-111.7902
     111-111.2530     112-111.1199
```

The point-charge model gives +0.200 eV for the images. Beyond 4.36 Å the 83 far atoms' potentials differ from the model's by −0.114 V, with a scatter of 0.093 V. So E_corr = 0.200 − (+1)(−0.114) = +0.313 eV.

E_defect − E_perfect = −1022.7668 − (−1004.5352) = −18.232 eV.

With the second sampling of k the same atoms gave this.

```
   1 F= -.10227755E+04 E0= -.10227755E+04  d E =-.476565E-68  mag=    26.9999
```

There the difference is −1022.7755 − (−1004.5480) = −18.227 eV. The error bar is √(0.004² + 0.093² + 0.001²), which is rounded to 0.10 eV.

Against the pure elements, with E_F = 0, E_f = −18.232 + (0.313) − (−22.533) + (−11.381) + (+1)(−0.301) = −7.07 ± 0.10 eV. It becomes −7.07 − (−18.96) + (−10.96) = 0.93 eV when fixed by the rival phases.

##### Its transition levels

Of these states, that at +1 is lowest for every Fermi level in the gap. This leaves out charge 0, for which no run reached a usable energy, and which could add a level.

#### The Zr-on-Sn antisite, on site Sn3

##### Charge +1

VASP printed this energy after each step of the relaxation, in eV, and then these last iterations.

```
   1 F= -.10081191E+04 E0= -.10081191E+04  d E =-.585443E-16  mag=    21.0000
   1 F= -.10090036E+04 E0= -.10090036E+04  d E =-.100900E+04  mag=    21.0000
   2 F= -.10093713E+04 E0= -.10093713E+04  d E =-.100937E+04  mag=    21.0000
   3 F= -.10094925E+04 E0= -.10094925E+04  d E =-.100949E+04  mag=    21.0000
   4 F= -.10095449E+04 E0= -.10095449E+04  d E =-.100954E+04  mag=    21.0000
   5 F= -.10095569E+04 E0= -.10095569E+04  d E =-.100956E+04  mag=    21.0000
   6 F= -.10094910E+04 E0= -.10094910E+04  d E =-.100949E+04  mag=    21.0000
   7 F= -.10095643E+04 E0= -.10095643E+04  d E =-.100956E+04  mag=    21.0000
   8 F= -.10095529E+04 E0= -.10095529E+04  d E =-.100955E+04  mag=    21.0000
   9 F= -.10095651E+04 E0= -.10095651E+04  d E =-.100957E+04  mag=    21.0000
  10 F= -.10095146E+04 E0= -.10095146E+04  d E =-.100951E+04  mag=    21.0000
  11 F= -.10095698E+04 E0= -.10095698E+04  d E =-.100957E+04  mag=    21.0000
  12 F= -.10095217E+04 E0= -.10095217E+04  d E =-.100952E+04  mag=    21.0000
  13 F= -.10095691E+04 E0= -.10095691E+04  d E =-.100957E+04  mag=    21.0000
  14 F= -.10095383E+04 E0= -.10095383E+04  d E =-.100954E+04  mag=    21.0000
   1 F= -.10095701E+04 E0= -.10095701E+04  d E =-.509415E-31  mag=    21.0000

       N       E                     dE             d eps       ncg     rms          rms(c)
DAV:   1    -0.100957011933E+04   -0.10096E+04   -0.22397E-03  1064   0.908E-02    0.342E-01
DAV:   2    -0.100957013604E+04   -0.16711E-04   -0.31714E-04   964   0.430E-02    0.352E-01
DAV:   3    -0.100957012755E+04    0.84917E-05   -0.98564E-05   948   0.282E-02
   1 F= -.10095701E+04 E0= -.10095701E+04  d E =-.509415E-31  mag=    21.0000

  free  energy   TOTEN  =     -1009.57012755 eV
  energy  without entropy=    -1009.57012755  energy(sigma->0) =    -1009.57012755
```

It started from the perfect crystal's positions, with the bonds round one or two ions bent to hold the extra charge, slightly shaken. In 16 steps F fell by 1.45 eV, E0 ended at −1009.5701 eV, and the largest force ended at 0.113 eV/Å. The cell's moment is 21.00 μB, against 22.00 without the defect. The relaxation and the second sampling of k took 98 min of wall time on 16 CPU cores.

Its atoms are F 1 to 88, Ti 89 to 92, Mn 93 to 98, Fe 99 to 102, Zr 103 to 107 and Sn 108 to 112. These are the relaxed atoms nearest to the defect, and any others that moved far, with the moments that VASP found in their spheres.

| Atom | From the defect (Å) | Offset x, y, z (Å) | Moved (Å) | Moment (μB) |
|---|---|---|---|---|
| Zr107 (the defect's) | 0.00 | 0.00 0.00 0.00 | 0.06 | 0.00 |
| F56 | 1.91 | −0.02 −0.04 −1.91 | 0.07 | 0.00 |
| F71 | 2.11 | 1.81 −1.05 0.28 | 0.06 | 0.00 |
| F55 | 2.12 | −2.12 0.07 −0.08 | 0.05 | 0.00 |
| F41 | 2.13 | −0.62 2.03 −0.19 | 0.04 | 0.00 |
| F84 | 2.15 | −0.63 −0.97 1.82 | 0.04 | 0.00 |
| F62 | 2.16 | 0.59 1.04 1.79 | 0.03 | 0.00 |
| F77 | 2.18 | 1.79 1.18 −0.38 | 0.03 | 0.00 |
| F74 | 2.19 | −0.42 −2.11 −0.43 | 0.01 | 0.00 |
| Sn112 | 3.52 | 3.51 0.11 −0.20 | 0.01 | 0.00 |
| F60 | 3.52 | −1.92 1.06 2.76 | 0.01 | 0.00 |
| Zr106 | 3.55 | −0.18 0.18 3.54 | 0.03 | 0.00 |
| F68 | 3.64 | 1.91 −1.96 −2.40 | 0.03 | 0.00 |
| F13 | 3.80 | −2.14 1.90 −2.50 | 0.06 | 0.00 |

VASP's levels round the last filled one were these, in eV.

```
 spin component 1
 k-point     1 :       0.2300    0.2700   -0.2080
  band No.  band energies     occupation
    453      -1.2149      1.00000
    454      -1.1524      1.00000
    455      -1.1111      1.00000
    456      -1.0512      1.00000
    457      -1.0058      1.00000
    458      -0.6792      1.00000
    459      -0.3334      0.00000
    460       0.6918      0.00000
    461       0.7341      0.00000
    462       1.4039      0.00000
    463       1.4259      0.00000
    464       1.6325      0.00000
 spin component 2
 k-point     1 :       0.2300    0.2700   -0.2080
  band No.  band energies     occupation
    432      -1.3836      1.00000
    433      -1.3739      1.00000
    434      -1.3220      1.00000
    435      -1.2766      1.00000
    436      -1.2325      1.00000
    437      -1.1815      1.00000
    438       2.5838      0.00000
    439       2.6176      0.00000
    440       2.6881      0.00000
    441       2.7379      0.00000
    442       2.7584      0.00000
    443       2.7711      0.00000
```

The mean potential at the atoms differs from the perfect cell's so that +0.064 eV is added to each, and the perfect cell's highest filled level, −0.296 eV, is taken away. The shares are from VASP's projections on the atoms.

| Spin | Band | Level (eV) | Filling | Atoms spanned | Largest shares |
|---|---|---|---|---|---|
| up | 458 | −0.32 | 1.00 | 10.4 | Mn97 16%, Mn98 14%, Mn95 13% |
| up | 459 | 0.03 | 0.00 | 10.3 | Mn95 15%, Mn94 15%, Mn97 13% |
| down | 437 | −0.82 | 1.00 | 2.2 | F12 66%, F79 11%, F2 8% |
| down | 438 | 2.94 | 0.00 | 5.1 | Ti92 27%, Ti89 22%, Ti91 20% |

The orbital that holds the hole, or part of it, spans 10.3 atoms and lies near the valence band's edge, so the hole has gone to the band. From this start the defect doesn't localise that carrier, so this isn't counted as a charge state of its own. The carrier is taken as free, which leaves out any weaker binding.

##### Charge 0

VASP printed this energy after each step of the relaxation, in eV, and then these last iterations.

```
   1 F= -.10097853E+04 E0= -.10097853E+04  d E =-.542798E-11  mag=    22.0020
   1 F= -.10098221E+04 E0= -.10098221E+04  d E =-.100982E+04  mag=    22.0002
   2 F= -.10098815E+04 E0= -.10098815E+04  d E =-.100988E+04  mag=    21.9999
   3 F= -.10098833E+04 E0= -.10098833E+04  d E =-.100988E+04  mag=    22.0000
   4 F= -.10098888E+04 E0= -.10098888E+04  d E =-.100989E+04  mag=    22.0001
   5 F= -.10098876E+04 E0= -.10098876E+04  d E =-.100989E+04  mag=    22.0000
   6 F= -.10098888E+04 E0= -.10098888E+04  d E =-.100989E+04  mag=    22.0000
   7 F= -.10098883E+04 E0= -.10098883E+04  d E =-.100989E+04  mag=    21.9998
   8 F= -.10098894E+04 E0= -.10098894E+04  d E =-.100989E+04  mag=    21.9999
   9 F= -.10098876E+04 E0= -.10098876E+04  d E =-.100989E+04  mag=    21.9999
  10 F= -.10098893E+04 E0= -.10098893E+04  d E =-.100989E+04  mag=    22.0000
  11 F= -.10098872E+04 E0= -.10098872E+04  d E =-.100989E+04  mag=    22.0001
  12 F= -.10098892E+04 E0= -.10098892E+04  d E =-.100989E+04  mag=    22.0000
   1 F= -.10098867E+04 E0= -.10098867E+04  d E =-.387223E-11  mag=    22.0000

       N       E                     dE             d eps       ncg     rms          rms(c)
...
DAV:   9    -0.100989303523E+04    0.33788E-02   -0.10006E-02  2568   0.373E-01    0.189E-01
DAV:  10    -0.100989095332E+04    0.20819E-02   -0.41183E-03  2448   0.274E-01    0.123E-01
DAV:  11    -0.100988765228E+04    0.33010E-02   -0.42516E-03  2616   0.535E-01    0.123E-01
DAV:  12    -0.100988674981E+04    0.90247E-03   -0.62249E-03  2480   0.345E-01    0.118E-01
DAV:  13    -0.100988674447E+04    0.53404E-05   -0.31604E-03  2112   0.142E-01    0.155E-01
DAV:  14    -0.100988665618E+04    0.88291E-04   -0.46141E-04  1104   0.759E-02
   1 F= -.10098867E+04 E0= -.10098867E+04  d E =-.387223E-11  mag=    22.0000

  free  energy   TOTEN  =     -1009.88665618 eV
  energy  without entropy=    -1009.88665618  energy(sigma->0) =    -1009.88665618
```

At this charge every ion could keep its nominal one. It started from PET-MAD's structure, slightly shaken. In 14 steps F fell by 0.10 eV, E0 ended at −1009.8867 eV, and the largest force ended at 0.241 eV/Å. The cell's moment is 22.00 μB, against 22.00 without the defect. The relaxation and the second sampling of k took 124 min of wall time on 16 CPU cores.

Its atoms are F 1 to 88, Ti 89 to 92, Mn 93 to 98, Fe 99 to 102, Zr 103 to 107 and Sn 108 to 112. These are the relaxed atoms nearest to the defect, and any others that moved far, with the moments that VASP found in their spheres.

| Atom | From the defect (Å) | Offset x, y, z (Å) | Moved (Å) | Moment (μB) |
|---|---|---|---|---|
| Zr107 (the defect's) | 0.00 | 0.00 0.00 0.00 | 0.06 | 0.00 |
| F56 | 1.90 | −0.02 −0.02 −1.90 | 0.06 | 0.00 |
| F71 | 2.11 | 1.81 −1.05 0.29 | 0.06 | 0.00 |
| F55 | 2.12 | −2.12 0.07 −0.07 | 0.04 | 0.00 |
| F41 | 2.13 | −0.62 2.03 −0.18 | 0.03 | 0.00 |
| F62 | 2.15 | 0.58 1.04 1.79 | 0.03 | 0.00 |
| F84 | 2.16 | −0.63 −0.97 1.82 | 0.05 | 0.00 |
| F77 | 2.18 | 1.80 1.18 −0.36 | 0.02 | 0.00 |
| F74 | 2.18 | −0.43 −2.10 −0.41 | 0.01 | 0.00 |
| Sn112 | 3.52 | 3.52 0.12 −0.20 | 0.02 | 0.00 |
| F60 | 3.53 | −1.93 1.06 2.76 | 0.01 | 0.00 |
| Zr106 | 3.57 | −0.20 0.18 3.56 | 0.02 | 0.00 |
| F68 | 3.62 | 1.90 −1.96 −2.37 | 0.00 | 0.00 |
| F13 | 3.82 | −2.19 1.91 −2.48 | 0.01 | 0.00 |

VASP's levels round the last filled one were these, in eV.

```
 spin component 1
 k-point     1 :       0.2300    0.2700   -0.2080
  band No.  band energies     occupation
    454      -0.8814      1.00000
    455      -0.8709      1.00000
    456      -0.8415      1.00000
    457      -0.8208      1.00000
    458      -0.6085      1.00000
    459      -0.3029      1.00000
    460       0.5682      0.00000
    461       0.6214      0.00000
    462       1.3012      0.00000
    463       1.3357      0.00000
    464       2.1211      0.00000
    465       2.2238      0.00000
 spin component 2
 k-point     1 :       0.2300    0.2700   -0.2080
  band No.  band energies     occupation
    432      -1.3028      1.00000
    433      -1.2713      1.00000
    434      -1.2460      1.00000
    435      -1.1987      1.00000
    436      -1.1687      1.00000
    437      -1.1237      1.00000
    438       2.5006      0.00000
    439       2.6793      0.00000
    440       2.6909      0.00000
    441       2.7020      0.00000
    442       2.7094      0.00000
    443       2.7329      0.00000
```

The mean potential at the atoms differs from the perfect cell's so that +0.004 eV is added to each, and the perfect cell's highest filled level, −0.296 eV, is taken away. The shares are from VASP's projections on the atoms.

| Spin | Band | Level (eV) | Filling | Atoms spanned | Largest shares |
|---|---|---|---|---|---|
| up | 459 | 0.00 | 1.00 | 11.3 | Mn97 13%, Mn94 13%, Mn95 13% |
| up | 460 | 0.87 | 0.00 | 2.3 | Mn96 66%, F66 7%, F88 7% |
| down | 437 | −0.82 | 1.00 | 5.3 | F79 32%, F12 25%, F2 13% |
| down | 438 | 2.80 | 0.00 | 3.8 | Mn96 47%, Mn93 19%, Sn111 5% |

E_defect − E_perfect = −1009.8867 − (−1004.5352) = −5.351 eV.

With the second sampling of k the same atoms gave this.

```
   1 F= -.10099121E+04 E0= -.10099121E+04  d E =-.148447E-14  mag=    21.9995
```

There the difference is −1009.9121 − (−1004.5480) = −5.364 eV. The error bar is √(0.013² + 0.005²), which is rounded to 0.02 eV.

Against the pure elements, with E_F = 0, E_f = −5.351 − (−22.533) + (−24.338) = −7.16 ± 0.02 eV. It becomes −7.16 − (−18.96) + (−11.72) = 0.08 eV when fixed by the rival phases.

##### Charge −1

VASP printed this energy after each step of the relaxation, in eV, and then these last iterations.

```
   1 F= -.10081396E+04 E0= -.10081357E+04  d E =-.778248E-02  mag=    23.0000
   1 F= -.10085185E+04 E0= -.10085155E+04  d E =-.100852E+04  mag=    23.0000
   2 F= -.10092037E+04 E0= -.10092010E+04  d E =-.100920E+04  mag=    23.0000
   3 F= -.10080966E+04 E0= -.10080958E+04  d E =-.100810E+04  mag=    23.0000
   4 F= -.10092753E+04 E0= -.10092733E+04  d E =-.100928E+04  mag=    23.0000
   5 F= -.10096338E+04 E0= -.10096338E+04  d E =-.100963E+04  mag=    23.0000
   6 F= -.10098063E+04 E0= -.10098063E+04  d E =-.100981E+04  mag=    23.0000
   7 F= -.10099997E+04 E0= -.10099997E+04  d E =-.101000E+04  mag=    23.0000
   8 F= -.10100555E+04 E0= -.10100555E+04  d E =-.101006E+04  mag=    23.0000
   9 F= -.10100888E+04 E0= -.10100888E+04  d E =-.101009E+04  mag=    23.0000
  10 F= -.10101083E+04 E0= -.10101083E+04  d E =-.101011E+04  mag=    23.0000
  11 F= -.10101148E+04 E0= -.10101148E+04  d E =-.101011E+04  mag=    23.0000
  12 F= -.10101240E+04 E0= -.10101240E+04  d E =-.101012E+04  mag=    23.0000
  13 F= -.10101108E+04 E0= -.10101108E+04  d E =-.101011E+04  mag=    23.0000
  14 F= -.10101307E+04 E0= -.10101307E+04  d E =-.101013E+04  mag=    23.0000
  15 F= -.10101310E+04 E0= -.10101310E+04  d E =-.101013E+04  mag=    23.0000
  16 F= -.10101328E+04 E0= -.10101328E+04  d E =-.101013E+04  mag=    23.0000
  17 F= -.10093533E+04 E0= -.10093533E+04  d E =-.100935E+04  mag=    23.0000
  18 F= -.10101135E+04 E0= -.10101135E+04  d E =-.101011E+04  mag=    23.0000
  19 F= -.10101301E+04 E0= -.10101301E+04  d E =-.101013E+04  mag=    23.0000
  20 F= -.10101302E+04 E0= -.10101302E+04  d E =-.101013E+04  mag=    23.0000
  21 F= -.10101329E+04 E0= -.10101329E+04  d E =-.101013E+04  mag=    23.0000
   1 F= -.10101339E+04 E0= -.10101339E+04  d E =-.111161E-23  mag=    23.0000

       N       E                     dE             d eps       ncg     rms          rms(c)
DAV:   1    -0.101013389510E+04   -0.10101E+04   -0.15989E-05   968   0.720E-03    0.593E-03
DAV:   2    -0.101013389516E+04   -0.51485E-07   -0.39523E-06   968   0.479E-03    0.461E-03
DAV:   3    -0.101013389539E+04   -0.23066E-06   -0.17359E-06   968   0.283E-03
   1 F= -.10101339E+04 E0= -.10101339E+04  d E =-.111161E-23  mag=    23.0000

  free  energy   TOTEN  =     -1010.13389539 eV
  energy  without entropy=    -1010.13389539  energy(sigma->0) =    -1010.13389539
```

It has 1 electron more than the nominal charges would give. It started from the perfect crystal's positions, with the bonds round one or two ions bent to hold the extra charge, slightly shaken. In 23 steps F fell by 1.99 eV, E0 ended at −1010.1339 eV, and the largest force ended at 0.087 eV/Å. The cell's moment is 23.00 μB, against 22.00 without the defect. The relaxation and the second sampling of k took 168 min of wall time on 16 CPU cores.

Its atoms are F 1 to 88, Ti 89 to 92, Mn 93 to 98, Fe 99 to 102, Zr 103 to 107 and Sn 108 to 112. These are the relaxed atoms nearest to the defect, and any others that moved far, with the moments that VASP found in their spheres.

| Atom | From the defect (Å) | Offset x, y, z (Å) | Moved (Å) | Moment (μB) |
|---|---|---|---|---|
| Zr107 (the defect's) | 0.00 | 0.00 0.00 0.00 | 0.06 | 0.00 |
| F56 | 1.91 | −0.07 −0.02 −1.90 | 0.07 | 0.00 |
| F71 | 2.09 | 1.79 −1.04 0.31 | 0.02 | 0.00 |
| F55 | 2.12 | −2.12 0.06 −0.05 | 0.05 | 0.00 |
| F41 | 2.13 | −0.67 2.02 −0.15 | 0.05 | 0.00 |
| F77 | 2.14 | 1.76 1.16 −0.39 | 0.08 | 0.00 |
| F62 | 2.16 | 0.58 1.04 1.80 | 0.04 | 0.00 |
| F84 | 2.17 | −0.63 −0.98 1.83 | 0.07 | 0.00 |
| F74 | 2.19 | −0.43 −2.11 −0.38 | 0.05 | 0.00 |
| F60 | 3.53 | −1.92 1.05 2.77 | 0.03 | 0.00 |
| Sn112 | 3.53 | 3.52 0.13 −0.20 | 0.04 | 0.00 |
| Zr106 | 3.56 | −0.18 0.17 3.55 | 0.02 | 0.00 |
| F68 | 3.61 | 1.87 −1.97 −2.38 | 0.05 | 0.00 |
| F35 | 3.83 | 1.85 1.97 −2.72 | 0.05 | −0.04 |

VASP's levels round the last filled one were these, in eV.

```
 spin component 1
 k-point     1 :       0.2300    0.2700   -0.2080
  band No.  band energies     occupation
    455      -0.8313      1.00000
    456      -0.7804      1.00000
    457      -0.7235      1.00000
    458      -0.6660      1.00000
    459      -0.6102      1.00000
    460      -0.4062      1.00000
    461       0.6601      0.00000
    462       1.2921      0.00000
    463       2.0407      0.00000
    464       2.1422      0.00000
    465       2.4219      0.00000
    466       2.4487      0.00000
 spin component 2
 k-point     1 :       0.2300    0.2700   -0.2080
  band No.  band energies     occupation
    432      -1.2906      1.00000
    433      -1.2268      1.00000
    434      -1.1865      1.00000
    435      -1.1314      1.00000
    436      -1.0743      1.00000
    437      -0.9647      1.00000
    438       2.6396      0.00000
    439       2.6426      0.00000
    440       2.6722      0.00000
    441       2.7219      0.00000
    442       2.7891      0.00000
    443       2.8116      0.00000
```

The mean potential at the atoms differs from the perfect cell's so that −0.060 eV is added to each, and the perfect cell's highest filled level, −0.296 eV, is taken away. The shares are from VASP's projections on the atoms.

| Spin | Band | Level (eV) | Filling | Atoms spanned | Largest shares |
|---|---|---|---|---|---|
| up | 460 | −0.17 | 1.00 | 11.8 | Mn94 13%, Mn97 13%, Mn95 13% |
| up | 461 | 0.90 | 0.00 | 2.2 | Mn96 67%, F66 7%, F88 7% |
| down | 437 | −0.73 | 1.00 | 2.4 | F12 63%, F79 11%, F2 5% |
| down | 438 | 2.88 | 0.00 | 2.7 | Fe102 44%, Mn96 41% |

VASP's potentials at the atoms were these, in eV.

```
       1 -80.9780       2 -81.1215       3 -82.3113       4 -82.7338       5 -82.9205
       6 -82.8130       7 -82.2592       8 -83.0870       9 -82.3424      10 -82.3974
      11 -82.2985      12 -80.6818      13 -82.3396      14 -82.2874      15 -82.7800
      16 -82.0187      17 -82.7309      18 -82.3407      19 -82.3455      20 -82.3221
      21 -82.3385      22 -82.4903      23 -81.4630      24 -82.3845      25 -82.0633
      26 -82.7683      27 -82.5277      28 -81.6665      29 -82.3439      30 -81.9542
      31 -82.3048      32 -82.2841      33 -82.1187      34 -81.4103      35 -81.0698
      36 -81.0964      37 -82.8289      38 -82.8288      39 -82.6975      40 -82.2214
      41 -82.9801      42 -82.4615      43 -82.3077      44 -82.7373      45 -82.3753
      46 -81.1991      47 -82.2840      48 -82.7608      49 -82.8141      50 -82.8096
      51 -82.3384      52 -83.1010      53 -82.3921      54 -82.5956      55 -82.5803
      56 -81.2599      57 -82.3282      58 -82.2943      59 -82.7935      60 -82.0589
      61 -82.7598      62 -82.1303      63 -83.1474      64 -82.3399      65 -82.3371
      66 -83.7483      67 -81.4420      68 -82.3964      69 -82.0517      70 -82.7370
      71 -82.4185      72 -81.6408      73 -82.9499      74 -83.0878      75 -82.3477
      76 -82.3557      77 -82.2610      78 -81.2892      79 -81.1213      80 -81.0462
      81 -82.7858      82 -82.8158      83 -82.6999      84 -82.1549      85 -82.8179
      86 -82.4509      87 -82.3041      88 -83.9045      89 -62.4014      90 -62.4190
      91 -62.3788      92 -62.4385      93 -79.5511      94 -79.6328      95 -79.7280
      96 -82.5249      97 -79.6448      98 -79.7875      99 -56.7853     100 -56.7555
     101 -56.7848     102 -56.8518     103 -88.3052     104 -88.5464     105 -88.2754
     106 -88.5359     107 -88.2845     108-111.4888     109-111.4887     110-111.1774
     111-111.4461     112-111.3045
```

Mn93, 5.4 Å away, lies 2.9 V from the far atoms' median, and its moment has gone from 3.00 to 3.88 μB, so it holds a carrier. So the alignment leaves out F1, F19, F22, F29, F30 and Mn93.

The point-charge model gives +0.200 eV for the images. Beyond 4.36 Å the 78 remaining far atoms' potentials differ from the model's by −0.040 V, with a scatter of 0.110 V. So E_corr = 0.200 − (−1)(−0.040) = +0.159 eV.

E_defect − E_perfect = −1010.1339 − (−1004.5352) = −5.599 eV.

With the second sampling of k the same atoms gave this.

```
   1 F= -.10101638E+04 E0= -.10101638E+04  d E =-.157188E-12  mag=    23.0000
```

There the difference is −1010.1638 − (−1004.5480) = −5.616 eV. The error bar is √(0.017² + 0.110² + 0.002²), which is rounded to 0.11 eV.

Against the pure elements, with E_F = 0, E_f = −5.599 + (0.159) − (−22.533) + (−24.338) + (−1)(−0.301) = −6.94 ± 0.11 eV. It becomes −6.94 − (−18.96) + (−11.72) = 0.29 eV when fixed by the rival phases.

##### Its transition levels

Its lowest states cross where E_F = (−6.94 − (−7.16))/1 = 0.21 eV, from 0 to −1.

#### The Ti vacancy, on site Ti1

##### Charge −1

VASP printed this energy after each step of the relaxation, in eV, and then these last iterations.

```
   1 F= -.96921021E+03 E0= -.96920559E+03  d E =-.923054E-02  mag=    23.2110
   1 F= -.97185509E+03 E0= -.97184983E+03  d E =-.105274E-01  mag=    23.0000
   1 F= -.97199765E+03 E0= -.97199428E+03  d E =-.674578E-02  mag=    23.0000
   1 F= -.97231568E+03 E0= -.97231568E+03  d E =-.148068E-46  mag=    23.0000
   1 F= -.97285131E+03 E0= -.97285131E+03  d E =-.875427E-29  mag=    23.0000
   1 F= -.97315441E+03 E0= -.97315441E+03  d E =-.336047E-20  mag=    23.0000
   1 F= -.97320586E+03 E0= -.97320586E+03  d E =-.493947E-12  mag=    23.0000
   1 F= -.97325092E+03 E0= -.97325092E+03  d E =-.138589E-18  mag=    23.0000
   1 F= -.97327202E+03 E0= -.97327202E+03  d E =-.156842E-12  mag=    23.0000
   1 F= -.97329037E+03 E0= -.97329037E+03  d E =-.242521E-17  mag=    23.0000
   1 F= -.97330023E+03 E0= -.97330023E+03  d E =-.441946E-17  mag=    23.0000
   1 F= -.97331151E+03 E0= -.97331151E+03  d E =-.458038E-24  mag=    23.0000
   1 F= -.97331774E+03 E0= -.97331774E+03  d E =-.131442E-27  mag=    23.0000

       N       E                     dE             d eps       ncg     rms          rms(c)
DAV:   1    -0.973317728169E+03   -0.97332E+03   -0.57232E-04  1056   0.440E-02    0.436E-02
DAV:   2    -0.973317733060E+03   -0.48908E-05   -0.62049E-05   948   0.206E-02    0.405E-02
DAV:   3    -0.973317735519E+03   -0.24596E-05   -0.20399E-05   948   0.124E-02
   1 F= -.97331774E+03 E0= -.97331774E+03  d E =-.131442E-27  mag=    23.0000

  free  energy   TOTEN  =      -973.31773552 eV
  energy  without entropy=     -973.31773552  energy(sigma->0) =     -973.31773552
```

It has 3 holes more than the nominal charges would give. It started from the perfect crystal's positions, with the bonds round one or two ions bent to hold the extra charge, slightly shaken. In 13 steps F fell by 4.11 eV, E0 ended at −973.3177 eV, and the largest force ended at 0.144 eV/Å. The cell's moment is 23.00 μB, against 22.00 without the defect. The relaxation and the second sampling of k took 373 min of wall time on 16 CPU cores.

Its atoms are F 1 to 88, Ti 89 to 91, Mn 92 to 97, Fe 98 to 101, Zr 102 to 105 and Sn 106 to 111. These are the relaxed atoms nearest to the defect, and any others that moved far, with the moments that VASP found in their spheres.

| Atom | From the defect (Å) | Offset x, y, z (Å) | Moved (Å) | Moment (μB) |
|---|---|---|---|---|
| F70 | 1.60 | 1.54 0.01 −0.40 | 0.45 | 0.64 |
| F57 | 1.61 | −0.11 0.07 1.61 | 0.18 | 0.83 |
| F6 | 2.12 | −0.16 2.10 0.27 | 0.26 | 0.02 |
| F4 | 2.16 | −2.07 0.01 −0.62 | 0.33 | −0.01 |
| F39 | 2.21 | −0.02 −2.21 −0.04 | 0.39 | −0.04 |
| F47 | 2.28 | 0.68 0.52 −2.11 | 0.48 | 0.10 |
| F78 | 3.30 | −1.67 −1.83 2.18 | 0.27 | 0.03 |
| F67 | 3.51 | 1.89 2.06 2.13 | 0.21 | 0.00 |
| F12 | 3.61 | 1.78 −2.00 2.41 | 0.28 | −0.01 |
| Mn96 | 3.66 | 3.64 −0.04 −0.33 | 0.25 | 3.89 |
| F1 | 3.69 | −2.17 1.69 2.46 | 0.17 | 0.01 |
| F79 | 3.72 | 3.45 −0.02 1.41 | 0.54 | 0.00 |
| Mn93 | 3.78 | −3.77 −0.01 −0.28 | 0.07 | 3.01 |
| Fe100 | 3.86 | 0.19 0.23 −3.85 | 0.05 | −4.45 |
| F24 | 4.57 | −0.09 4.17 1.86 | 0.33 | 0.00 |

VASP's levels round the last filled one were these, in eV.

```
 spin component 1
 k-point     1 :       0.2300    0.2700   -0.2080
  band No.  band energies     occupation
    451      -1.1509      1.00000
    452      -1.1337      1.00000
    453      -1.0548      1.00000
    454      -0.9925      1.00000
    455      -0.9213      1.00000
    456      -0.9016      1.00000
    457       0.6049      0.00000
    458       0.6490      0.00000
    459       1.1888      0.00000
    460       1.2898      0.00000
    461       1.6931      0.00000
    462       1.7588      0.00000
 spin component 2
 k-point     1 :       0.2300    0.2700   -0.2080
  band No.  band energies     occupation
    428      -1.4503      1.00000
    429      -1.3848      1.00000
    430      -1.3220      1.00000
    431      -1.2686      1.00000
    432      -1.2051      1.00000
    433      -1.1624      1.00000
    434       0.6272      0.00000
    435       1.1697      0.00000
    436       2.0924      0.00000
    437       2.3964      0.00000
    438       2.4331      0.00000
    439       2.4516      0.00000
```

The mean potential at the atoms differs from the perfect cell's so that +0.177 eV is added to each, and the perfect cell's highest filled level, −0.296 eV, is taken away. The shares are from VASP's projections on the atoms.

| Spin | Band | Level (eV) | Filling | Atoms spanned | Largest shares |
|---|---|---|---|---|---|
| up | 456 | −0.43 | 1.00 | 7.6 | F79 23%, Mn96 21%, F70 10% |
| up | 457 | 1.08 | 0.00 | 3.9 | Mn93 45%, Mn94 20%, F39 9% |
| down | 433 | −0.69 | 1.00 | 2.7 | F57 58%, F12 18%, F67 5% |
| down | 434 | 1.10 | 0.00 | 2.3 | F70 61%, F47 25%, Fe100 5% |

VASP's potentials at the atoms were these, in eV.

```
       1 -82.4289       2 -82.1619       3 -82.7365       4 -82.1276       5 -82.8899
       6 -81.9199       7 -82.3565       8 -83.2731       9 -82.3714      10 -82.9972
      11 -82.6453      12 -81.0395      13 -82.6842      14 -82.4917      15 -83.2355
      16 -82.3469      17 -82.1467      18 -82.6289      19 -83.2015      20 -82.5991
      21 -82.5877      22 -83.7507      23 -81.6663      24 -82.1789      25 -82.1702
      26 -83.0313      27 -82.6168      28 -83.0082      29 -83.1126      30 -83.0205
      31 -82.5446      32 -82.4908      33 -82.3903      34 -81.4093      35 -82.1174
      36 -81.1726      37 -83.5958      38 -83.1472      39 -82.2278      40 -82.7051
      41 -83.0574      42 -82.9073      43 -82.6034      44 -83.9747      45 -81.2601
      46 -81.4781      47 -81.9693      48 -82.9088      49 -83.2322      50 -83.2482
      51 -82.4387      52 -83.2491      53 -82.9584      54 -82.6238      55 -82.3437
      56 -80.9749      57 -81.9927      58 -82.5542      59 -83.4574      60 -82.1790
      61 -83.4444      62 -82.5466      63 -82.5566      64 -82.5088      65 -82.5480
      66 -82.6827      67 -81.4378      68 -83.0357      69 -82.3688      70 -82.4131
      71 -82.7207      72 -81.9701      73 -82.5828      74 -82.1890      75 -82.5627
      76 -82.3348      77 -82.2596      78 -81.6769      79 -81.2694      80 -81.3785
      81 -82.8987      82 -82.8107      83 -83.1034      84 -82.4475      85 -83.0308
      86 -82.7300      87 -82.5076      88 -82.8121      89 -62.8126      90 -62.1092
      91 -63.2290      92 -82.4979      93 -81.9811      94 -82.0291      95 -79.8046
      96 -79.7908      97 -80.1595      98 -57.0943      99 -57.0908     100 -56.7143
     101 -56.9201     102 -88.4585     103 -88.8821     104 -88.5687     105 -88.8076
     106-111.6757     107-111.4657     108-111.5312     109-111.5365     110-111.7018
     111-111.4182
```

Mn95, 7.3 Å away, lies 2.9 V from the far atoms' median, and its moment has gone from 3.00 to 3.88 μB, so it holds a carrier. So the alignment leaves out F45, F63, F66, F73, F74, F88 and Mn95. Mn94, 3.9 Å away, lies 2.4 V from the far atoms' median, and its moment has gone from 3.87 to 3.00 μB, so it holds a carrier. So the alignment leaves out F2 and F37. Mn93, 3.8 Å away, lies 2.4 V from the far atoms' median, and its moment has gone from 3.89 to 3.01 μB, so it holds a carrier. So the alignment leaves out F10 and F26.

The point-charge model gives +0.200 eV for the images. Beyond 4.36 Å the 70 remaining far atoms' potentials differ from the model's by +0.137 V, with a scatter of 0.242 V. So E_corr = 0.200 − (−1)(0.137) = +0.337 eV.

E_defect − E_perfect = −973.3177 − (−1004.5352) = 31.217 eV.

With the second sampling of k the same atoms gave this.

```
   1 F= -.97333378E+03 E0= -.97333378E+03  d E =-.683310E-21  mag=    23.0000
```

There the difference is −973.3338 − (−1004.5480) = 31.214 eV. The error bar is √(0.003² + 0.242² + 0.027²), which is rounded to 0.25 eV.

Against the pure elements, with E_F = 0, E_f = 31.217 + (0.337) + (−12.696) + (−1)(−0.301) = 19.16 ± 0.25 eV. It becomes 19.16 + (−16.51) = 2.65 eV when fixed by the rival phases.

##### Charge −2

VASP printed this energy after each step of the relaxation, in eV, and then these last iterations.

```
   1 F= -.96930448E+03 E0= -.96929889E+03  d E =-.111840E-01  mag=    24.0000
   1 F= -.97177155E+03 E0= -.97176760E+03  d E =-.971772E+03  mag=    24.0000
   2 F= -.97249476E+03 E0= -.97248929E+03  d E =-.972495E+03  mag=    24.0000
   3 F= -.97282601E+03 E0= -.97282109E+03  d E =-.972826E+03  mag=    24.0000
   4 F= -.97291383E+03 E0= -.97290974E+03  d E =-.972914E+03  mag=    24.0000
   5 F= -.97225809E+03 E0= -.97225809E+03  d E =-.972258E+03  mag=    24.0000
   6 F= -.97322137E+03 E0= -.97322111E+03  d E =-.973221E+03  mag=    24.0000
   7 F= -.97319209E+03 E0= -.97319209E+03  d E =-.973192E+03  mag=    24.0000
   8 F= -.97337208E+03 E0= -.97337208E+03  d E =-.973372E+03  mag=    24.0000
   9 F= -.97342469E+03 E0= -.97342469E+03  d E =-.973425E+03  mag=    24.0000
  10 F= -.97346916E+03 E0= -.97346916E+03  d E =-.973469E+03  mag=    24.0000
  11 F= -.97348020E+03 E0= -.97348020E+03  d E =-.973480E+03  mag=    24.0000
  12 F= -.97349530E+03 E0= -.97349530E+03  d E =-.973495E+03  mag=    24.0000
  13 F= -.97350281E+03 E0= -.97350281E+03  d E =-.973503E+03  mag=    24.0000
  14 F= -.97351065E+03 E0= -.97351065E+03  d E =-.973511E+03  mag=    24.0000
  15 F= -.97350869E+03 E0= -.97350869E+03  d E =-.973509E+03  mag=    24.0000
  16 F= -.97352199E+03 E0= -.97352199E+03  d E =-.973522E+03  mag=    24.0000
  17 F= -.97352953E+03 E0= -.97352953E+03  d E =-.973530E+03  mag=    24.0000
  18 F= -.97353267E+03 E0= -.97353267E+03  d E =-.973533E+03  mag=    24.0000
  19 F= -.97352562E+03 E0= -.97352562E+03  d E =-.973526E+03  mag=    24.0000
  20 F= -.97353852E+03 E0= -.97353852E+03  d E =-.973539E+03  mag=    24.0000
  21 F= -.97353879E+03 E0= -.97353879E+03  d E =-.973539E+03  mag=    24.0000
  22 F= -.97354585E+03 E0= -.97354585E+03  d E =-.973546E+03  mag=    24.0000
  23 F= -.97352672E+03 E0= -.97352672E+03  d E =-.973527E+03  mag=    24.0000
  24 F= -.97355023E+03 E0= -.97355023E+03  d E =-.973550E+03  mag=    24.0000
  25 F= -.97354779E+03 E0= -.97354779E+03  d E =-.973548E+03  mag=    24.0000
  26 F= -.97355564E+03 E0= -.97355564E+03  d E =-.973556E+03  mag=    24.0000
  27 F= -.97355330E+03 E0= -.97355330E+03  d E =-.973553E+03  mag=    24.0000
  28 F= -.97356052E+03 E0= -.97356052E+03  d E =-.973561E+03  mag=    24.0000
  29 F= -.97354689E+03 E0= -.97354689E+03  d E =-.973547E+03  mag=    24.0000
  30 F= -.97356379E+03 E0= -.97356379E+03  d E =-.973564E+03  mag=    24.0000
  31 F= -.97356180E+03 E0= -.97356180E+03  d E =-.973562E+03  mag=    24.0000
  32 F= -.97356842E+03 E0= -.97356842E+03  d E =-.973568E+03  mag=    24.0000
  33 F= -.97355553E+03 E0= -.97355553E+03  d E =-.973556E+03  mag=    24.0000
  34 F= -.97356883E+03 E0= -.97356883E+03  d E =-.973569E+03  mag=    24.0000
  35 F= -.97312858E+03 E0= -.97312858E+03  d E =-.973129E+03  mag=    24.0000
  36 F= -.97356886E+03 E0= -.97356886E+03  d E =-.973569E+03  mag=    24.0000
  37 F= -.97357473E+03 E0= -.97357473E+03  d E =-.973575E+03  mag=    24.0000
  38 F= -.97346506E+03 E0= -.97346506E+03  d E =-.973465E+03  mag=    24.0000
  39 F= -.97357650E+03 E0= -.97357650E+03  d E =-.973577E+03  mag=    24.0000
  40 F= -.97351325E+03 E0= -.97351325E+03  d E =-.973513E+03  mag=    24.0000
  41 F= -.97357379E+03 E0= -.97357379E+03  d E =-.973574E+03  mag=    24.0000
  42 F= -.97356493E+03 E0= -.97356493E+03  d E =-.973565E+03  mag=    24.0000
  43 F= -.97357765E+03 E0= -.97357765E+03  d E =-.973578E+03  mag=    24.0000
  44 F= -.97358393E+03 E0= -.97358393E+03  d E =-.973584E+03  mag=    24.0000
  45 F= -.97358836E+03 E0= -.97358836E+03  d E =-.973588E+03  mag=    24.0000
  46 F= -.97356063E+03 E0= -.97356063E+03  d E =-.973561E+03  mag=    24.0000
  47 F= -.97359742E+03 E0= -.97359742E+03  d E =-.973597E+03  mag=    24.0000
  48 F= -.97360412E+03 E0= -.97360412E+03  d E =-.973604E+03  mag=    24.0000
  49 F= -.97361233E+03 E0= -.97361233E+03  d E =-.973612E+03  mag=    24.0000
  50 F= -.97362044E+03 E0= -.97362044E+03  d E =-.973620E+03  mag=    24.0000
  51 F= -.97362473E+03 E0= -.97362473E+03  d E =-.973625E+03  mag=    24.0000
  52 F= -.97363212E+03 E0= -.97363212E+03  d E =-.973632E+03  mag=    24.0000
  53 F= -.97364024E+03 E0= -.97364024E+03  d E =-.973640E+03  mag=    24.0000
  54 F= -.97362760E+03 E0= -.97362760E+03  d E =-.973628E+03  mag=    24.0000
  55 F= -.97365095E+03 E0= -.97365095E+03  d E =-.973651E+03  mag=    24.0000
  56 F= -.97366066E+03 E0= -.97366066E+03  d E =-.973661E+03  mag=    24.0000
  57 F= -.97366446E+03 E0= -.97366446E+03  d E =-.973664E+03  mag=    24.0000
  58 F= -.97367095E+03 E0= -.97367095E+03  d E =-.973671E+03  mag=    24.0000
  59 F= -.97367765E+03 E0= -.97367765E+03  d E =-.973678E+03  mag=    24.0000
   1 F= -.97367834E+03 E0= -.97367834E+03  d E =-.380821E-24  mag=    24.0000

       N       E                     dE             d eps       ncg     rms          rms(c)
DAV:   1    -0.973678341094E+03   -0.97368E+03   -0.60242E-05   948   0.152E-02    0.185E-02
DAV:   2    -0.973678341386E+03   -0.29145E-06   -0.63296E-06   948   0.720E-03    0.172E-02
DAV:   3    -0.973678341603E+03   -0.21711E-06   -0.20827E-06   948   0.376E-03
   1 F= -.97367834E+03 E0= -.97367834E+03  d E =-.380821E-24  mag=    24.0000

  free  energy   TOTEN  =      -973.67834160 eV
  energy  without entropy=     -973.67834160  energy(sigma->0) =     -973.67834160
```

It has 2 holes more than the nominal charges would give. It started from the perfect crystal's positions, with the bonds round one or two ions bent to hold the extra charge, slightly shaken. In 61 steps F fell by 4.37 eV, E0 ended at −973.6783 eV, and the largest force ended at 0.211 eV/Å. The cell's moment is 24.00 μB, against 22.00 without the defect. The relaxation and the second sampling of k took 368 min of wall time on 16 CPU cores.

Its atoms are F 1 to 88, Ti 89 to 91, Mn 92 to 97, Fe 98 to 101, Zr 102 to 105 and Sn 106 to 111. These are the relaxed atoms nearest to the defect, and any others that moved far, with the moments that VASP found in their spheres.

| Atom | From the defect (Å) | Offset x, y, z (Å) | Moved (Å) | Moment (μB) |
|---|---|---|---|---|
| F70 | 1.57 | 1.53 0.01 −0.36 | 0.43 | 0.64 |
| F57 | 1.80 | 0.42 −0.09 1.75 | 0.54 | 0.82 |
| F6 | 2.14 | −0.11 2.12 0.30 | 0.28 | 0.01 |
| F4 | 2.18 | −2.09 0.02 −0.62 | 0.34 | −0.01 |
| F39 | 2.22 | −0.02 −2.22 −0.03 | 0.40 | −0.04 |
| F47 | 2.28 | 0.67 0.49 −2.12 | 0.47 | 0.06 |
| F12 | 3.37 | 1.69 −1.75 2.34 | 0.43 | 0.13 |
| F78 | 3.41 | −1.81 −1.92 2.16 | 0.12 | 0.00 |
| F1 | 3.62 | −2.12 1.71 2.38 | 0.09 | −0.04 |
| Mn96 | 3.65 | 3.63 −0.03 −0.33 | 0.25 | 3.89 |
| F67 | 3.67 | 2.16 2.04 2.15 | 0.23 | 0.00 |
| Mn93 | 3.80 | −3.79 −0.01 −0.30 | 0.08 | 3.00 |
| F79 | 3.86 | 3.60 −0.07 1.41 | 0.40 | −0.01 |
| Fe100 | 3.87 | 0.19 0.22 −3.86 | 0.05 | −4.45 |
| F24 | 4.63 | −0.19 4.23 1.86 | 0.44 | 0.00 |

VASP's levels round the last filled one were these, in eV.

```
 spin component 1
 k-point     1 :       0.2300    0.2700   -0.2080
  band No.  band energies     occupation
    452      -1.0974      1.00000
    453      -1.0206      1.00000
    454      -0.9780      1.00000
    455      -0.9148      1.00000
    456      -0.8858      1.00000
    457      -0.8329      1.00000
    458       0.5165      0.00000
    459       1.0980      0.00000
    460       1.6221      0.00000
    461       1.6827      0.00000
    462       1.7634      0.00000
    463       2.0357      0.00000
 spin component 2
 k-point     1 :       0.2300    0.2700   -0.2080
  band No.  band energies     occupation
    428      -1.4778      1.00000
    429      -1.3614      1.00000
    430      -1.2472      1.00000
    431      -1.2254      1.00000
    432      -1.0946      1.00000
    433      -0.9972      1.00000
    434       0.5670      0.00000
    435       1.3332      0.00000
    436       1.9740      0.00000
    437       2.3339      0.00000
    438       2.4355      0.00000
    439       2.4694      0.00000
```

The mean potential at the atoms differs from the perfect cell's so that +0.113 eV is added to each, and the perfect cell's highest filled level, −0.296 eV, is taken away. The shares are from VASP's projections on the atoms.

| Spin | Band | Level (eV) | Filling | Atoms spanned | Largest shares |
|---|---|---|---|---|---|
| up | 457 | −0.42 | 1.00 | 6.6 | Mn92 34%, F79 9%, F30 8% |
| up | 458 | 0.93 | 0.00 | 3.8 | Mn93 45%, Mn94 20%, F39 9% |
| down | 433 | −0.59 | 1.00 | 3.4 | F57 49%, F67 19%, F12 12% |
| down | 434 | 0.98 | 0.00 | 2.3 | F70 62%, F47 22%, F57 7% |

VASP's potentials at the atoms were these, in eV.

```
       1 -81.2828       2 -82.2390       3 -82.8111       4 -82.2533       5 -82.9489
       6 -82.0538       7 -82.3594       8 -83.0082       9 -82.4718      10 -82.9929
      11 -82.4100      12 -81.3269      13 -82.7640      14 -82.4774      15 -83.3728
      16 -82.3755      17 -82.1900      18 -82.5318      19 -82.4046      20 -82.6384
      21 -82.6178      22 -82.6089      23 -81.4745      24 -82.2748      25 -82.2019
      26 -83.1594      27 -82.5202      28 -83.1761      29 -82.7188      30 -82.1668
      31 -82.5836      32 -82.5085      33 -82.3474      34 -81.4093      35 -82.1825
      36 -81.2661      37 -83.7993      38 -82.9906      39 -82.3507      40 -82.4840
      41 -82.9551      42 -82.9185      43 -82.6155      44 -82.9489      45 -81.3150
      46 -81.5327      47 -81.8542      48 -83.0160      49 -83.1343      50 -83.3775
      51 -82.4880      52 -83.0385      53 -83.0334      54 -82.7590      55 -82.3046
      56 -80.9482      57 -81.9104      58 -82.6475      59 -83.5573      60 -82.2641
      61 -83.5909      62 -82.5280      63 -82.5238      64 -82.5799      65 -82.6504
      66 -82.6705      67 -81.1825      68 -83.1209      69 -82.4250      70 -82.4560
      71 -82.5886      72 -82.0384      73 -82.7033      74 -82.1483      75 -82.6585
      76 -82.3575      77 -82.1926      78 -81.3830      79 -81.2762      80 -81.4324
      81 -83.0088      82 -82.6734      83 -83.2241      84 -82.5011      85 -82.8156
      86 -82.8390      87 -82.6102      88 -82.7896      89 -62.9093      90 -62.2050
      91 -63.3242      92 -79.7774      93 -82.0715      94 -82.1176      95 -79.8354
      96 -79.8198      97 -80.2277      98 -57.1109      99 -57.0714     100 -56.6628
     101 -56.9756     102 -88.5413     103 -88.8384     104 -88.6133     105 -88.8754
     106-111.3900     107-111.4607     108-111.4692     109-111.1956     110-111.4326
     111-111.4060
```

Mn95, 7.3 Å away, lies 2.9 V from the far atoms' median, and its moment has gone from 3.00 to 3.88 μB, so it holds a carrier. So the alignment leaves out F45, F63, F66, F73, F74, F88 and Mn95. Mn94, 3.9 Å away, lies 2.8 V from the far atoms' median, and its moment has gone from 3.87 to 3.00 μB, so it holds a carrier. So the alignment leaves out F2 and F37. Mn92, 4.9 Å away, lies 2.8 V from the far atoms' median, and its moment has gone from 3.00 to 3.88 μB, so it holds a carrier. So the alignment leaves out F19, F22, F29, F30, F44 and Mn92. Mn93, 3.8 Å away, lies 2.7 V from the far atoms' median, and its moment has gone from 3.89 to 3.00 μB, so it holds a carrier. So the alignment leaves out F10 and F26.

The point-charge model gives +0.799 eV for the images. Beyond 4.36 Å the 66 remaining far atoms' potentials differ from the model's by +0.056 V, with a scatter of 0.350 V. So E_corr = 0.799 − (−2)(0.056) = +0.911 eV.

E_defect − E_perfect = −973.6783 − (−1004.5352) = 30.857 eV.

With the second sampling of k the same atoms gave this.

```
   1 F= -.97370060E+03 E0= -.97370060E+03  d E =-.128637E-19  mag=    24.0000
```

There the difference is −973.7006 − (−1004.5480) = 30.847 eV. The error bar is √(0.009² + 0.699² + 0.036²), which is rounded to 0.70 eV.

Against the pure elements, with E_F = 0, E_f = 30.857 + (0.911) + (−12.696) + (−2)(−0.301) = 19.67 ± 0.70 eV. It becomes 19.67 + (−16.51) = 3.16 eV when fixed by the rival phases.

##### Charge −3

VASP printed this energy after each step of the relaxation, in eV, and then these last iterations.

```
   1 F= -.96919545E+03 E0= -.96918871E+03  d E =-.134711E-01  mag=    23.1457
   1 F= -.97250108E+03 E0= -.97249783E+03  d E =-.972501E+03  mag=    23.0000
   2 F= -.97341617E+03 E0= -.97341617E+03  d E =-.973416E+03  mag=    23.0000
   3 F= -.97380516E+03 E0= -.97380516E+03  d E =-.973805E+03  mag=    23.0000
   4 F= -.97417789E+03 E0= -.97417789E+03  d E =-.974178E+03  mag=    23.0000
   5 F= -.97420531E+03 E0= -.97420531E+03  d E =-.974205E+03  mag=    23.0000
   6 F= -.97439743E+03 E0= -.97439743E+03  d E =-.974397E+03  mag=    23.0000
   7 F= -.97444973E+03 E0= -.97444973E+03  d E =-.974450E+03  mag=    23.0000
   8 F= -.97449177E+03 E0= -.97449177E+03  d E =-.974492E+03  mag=    23.0000
   9 F= -.97450630E+03 E0= -.97450630E+03  d E =-.974506E+03  mag=    23.0000
  10 F= -.97451377E+03 E0= -.97451377E+03  d E =-.974514E+03  mag=    23.0000
  11 F= -.97451817E+03 E0= -.97451817E+03  d E =-.974518E+03  mag=    23.0000
  12 F= -.97452450E+03 E0= -.97452450E+03  d E =-.974525E+03  mag=    23.0000
  13 F= -.97449401E+03 E0= -.97449401E+03  d E =-.974494E+03  mag=    23.0000
  14 F= -.97453334E+03 E0= -.97453334E+03  d E =-.974533E+03  mag=    23.0000
  15 F= -.97453072E+03 E0= -.97453072E+03  d E =-.974531E+03  mag=    23.0000
  16 F= -.97454116E+03 E0= -.97454116E+03  d E =-.974541E+03  mag=    23.0000
  17 F= -.97454765E+03 E0= -.97454765E+03  d E =-.974548E+03  mag=    23.0000
  18 F= -.97455086E+03 E0= -.97455086E+03  d E =-.974551E+03  mag=    23.0000
  19 F= -.97455523E+03 E0= -.97455523E+03  d E =-.974555E+03  mag=    23.0000
  20 F= -.97455796E+03 E0= -.97455796E+03  d E =-.974558E+03  mag=    23.0000
  21 F= -.97455342E+03 E0= -.97455342E+03  d E =-.974553E+03  mag=    23.0000
  22 F= -.97456349E+03 E0= -.97456349E+03  d E =-.974563E+03  mag=    23.0000
  23 F= -.97452048E+03 E0= -.97452048E+03  d E =-.974520E+03  mag=    23.0000
  24 F= -.97456921E+03 E0= -.97456921E+03  d E =-.974569E+03  mag=    23.0000
  25 F= -.97457176E+03 E0= -.97457176E+03  d E =-.974572E+03  mag=    23.0000
  26 F= -.97457650E+03 E0= -.97457650E+03  d E =-.974577E+03  mag=    23.0000
  27 F= -.97457861E+03 E0= -.97457861E+03  d E =-.974579E+03  mag=    23.0000
  28 F= -.97458230E+03 E0= -.97458230E+03  d E =-.974582E+03  mag=    23.0000
  29 F= -.97457840E+03 E0= -.97457840E+03  d E =-.974578E+03  mag=    23.0000
  30 F= -.97458646E+03 E0= -.97458646E+03  d E =-.974586E+03  mag=    23.0000
  31 F= -.97453955E+03 E0= -.97453955E+03  d E =-.974540E+03  mag=    23.0000
  32 F= -.97458984E+03 E0= -.97458984E+03  d E =-.974590E+03  mag=    23.0000
  33 F= -.97458235E+03 E0= -.97458235E+03  d E =-.974582E+03  mag=    23.0000
  34 F= -.97459177E+03 E0= -.97459177E+03  d E =-.974592E+03  mag=    23.0000
  35 F= -.97457334E+03 E0= -.97457334E+03  d E =-.974573E+03  mag=    23.0000
  36 F= -.97459657E+03 E0= -.97459657E+03  d E =-.974597E+03  mag=    23.0000
  37 F= -.97459508E+03 E0= -.97459508E+03  d E =-.974595E+03  mag=    23.0000
  38 F= -.97459898E+03 E0= -.97459898E+03  d E =-.974599E+03  mag=    23.0000
  39 F= -.97349741E+03 E0= -.97349741E+03  d E =-.973497E+03  mag=    23.0000
  40 F= -.97457708E+03 E0= -.97457708E+03  d E =-.974577E+03  mag=    23.0000
  41 F= -.97459443E+03 E0= -.97459443E+03  d E =-.974594E+03  mag=    23.0000
  42 F= -.97457083E+03 E0= -.97457083E+03  d E =-.974571E+03  mag=    23.0000
  43 F= -.97459625E+03 E0= -.97459625E+03  d E =-.974596E+03  mag=    23.0000
   1 F= -.97459922E+03 E0= -.97459922E+03  d E =-.868543E-83  mag=    23.0000

       N       E                     dE             d eps       ncg     rms          rms(c)
DAV:   1    -0.974599194488E+03   -0.97460E+03   -0.53088E-04   956   0.497E-02    0.524E-02
DAV:   2    -0.974599209126E+03   -0.14638E-04   -0.12400E-04   936   0.307E-02    0.385E-02
DAV:   3    -0.974599215506E+03   -0.63805E-05   -0.55725E-05   936   0.180E-02
   1 F= -.97459922E+03 E0= -.97459922E+03  d E =-.868543E-83  mag=    23.0000

  free  energy   TOTEN  =      -974.59921551 eV
  energy  without entropy=     -974.59921551  energy(sigma->0) =     -974.59921551
```

It has 1 hole more than the nominal charges would give. It started from the perfect crystal's positions, with the bonds round one or two ions bent to hold the extra charge, slightly shaken. In 45 steps F fell by 5.40 eV, E0 ended at −974.5992 eV, and the largest force ended at 0.102 eV/Å. The cell's moment is 23.00 μB, against 22.00 without the defect. The relaxation and the second sampling of k took 326 min of wall time on 16 CPU cores.

Its atoms are F 1 to 88, Ti 89 to 91, Mn 92 to 97, Fe 98 to 101, Zr 102 to 105 and Sn 106 to 111. These are the relaxed atoms nearest to the defect, and any others that moved far, with the moments that VASP found in their spheres.

| Atom | From the defect (Å) | Offset x, y, z (Å) | Moved (Å) | Moment (μB) |
|---|---|---|---|---|
| F57 | 1.92 | −0.05 −0.02 1.92 | 0.20 | 0.82 |
| F39 | 2.05 | −0.06 −2.05 −0.03 | 0.26 | 0.02 |
| F4 | 2.08 | −1.99 0.06 −0.61 | 0.24 | −0.02 |
| F70 | 2.10 | 2.09 −0.13 −0.20 | 0.29 | −0.03 |
| F6 | 2.11 | −0.15 2.09 0.28 | 0.26 | 0.00 |
| F47 | 2.23 | 0.43 0.60 −2.10 | 0.34 | −0.23 |
| F12 | 3.47 | 1.87 −1.74 2.34 | 0.28 | 0.04 |
| F1 | 3.52 | −2.00 1.76 2.31 | 0.08 | −0.01 |
| F78 | 3.58 | −1.96 −2.09 2.15 | 0.13 | 0.00 |
| F67 | 3.65 | 2.23 1.89 2.18 | 0.27 | 0.00 |
| Mn93 | 3.74 | −3.73 0.09 −0.28 | 0.11 | 3.87 |
| Mn94 | 3.78 | 0.02 −3.78 −0.07 | 0.11 | 3.00 |
| Ti90 | 3.82 | −0.10 3.81 0.12 | 0.12 | 0.00 |
| Fe100 | 3.82 | 0.14 0.27 −3.81 | 0.10 | −4.46 |
| F24 | 4.56 | −0.10 4.17 1.85 | 0.33 | 0.00 |

VASP's levels round the last filled one were these, in eV.

```
 spin component 1
 k-point     1 :       0.2300    0.2700   -0.2080
  band No.  band energies     occupation
    452      -0.9358      1.00000
    453      -0.6819      1.00000
    454      -0.6501      1.00000
    455      -0.4913      1.00000
    456      -0.3180      1.00000
    457      -0.1869      1.00000
    458       1.1078      0.00000
    459       1.3442      0.00000
    460       1.6493      0.00000
    461       1.9643      0.00000
    462       2.0763      0.00000
    463       2.1362      0.00000
 spin component 2
 k-point     1 :       0.2300    0.2700   -0.2080
  band No.  band energies     occupation
    429      -1.2384      1.00000
    430      -1.1946      1.00000
    431      -1.0673      1.00000
    432      -1.0043      1.00000
    433      -0.8848      1.00000
    434      -0.5756      1.00000
    435       1.0194      0.00000
    436       2.3088      0.00000
    437       2.5290      0.00000
    438       2.5781      0.00000
    439       2.5914      0.00000
    440       2.5996      0.00000
```

The mean potential at the atoms differs from the perfect cell's so that +0.087 eV is added to each, and the perfect cell's highest filled level, −0.296 eV, is taken away. The shares are from VASP's projections on the atoms.

| Spin | Band | Level (eV) | Filling | Atoms spanned | Largest shares |
|---|---|---|---|---|---|
| up | 457 | 0.20 | 1.00 | 4.1 | Mn93 34%, F35 26%, F4 23% |
| up | 458 | 1.49 | 0.00 | 4.2 | Mn94 45%, Mn97 15%, Mn96 6% |
| down | 434 | −0.19 | 1.00 | 2.5 | F35 46%, F4 42%, F56 3% |
| down | 435 | 1.40 | 0.00 | 1.2 | F57 92%, F12 4% |

VASP's potentials at the atoms were these, in eV.

```
       1 -81.3873       2 -81.8693       3 -82.8685       4 -80.4468       5 -83.1398
       6 -82.4422       7 -82.2914       8 -83.0729       9 -82.7229      10 -82.4942
      11 -82.4969      12 -81.0042      13 -82.8091      14 -82.3729      15 -83.3028
      16 -82.4341      17 -82.7024      18 -82.6387      19 -82.5369      20 -82.6072
      21 -82.6746      22 -82.7580      23 -81.5544      24 -82.4898      25 -82.1700
      26 -83.1198      27 -82.6582      28 -82.0564      29 -82.6720      30 -82.2255
      31 -82.5557      32 -82.5825      33 -82.3994      34 -81.6142      35 -80.4945
      36 -81.3622      37 -83.5497      38 -83.0324      39 -81.5117      40 -82.5511
      41 -83.0128      42 -82.7666      43 -82.7227      44 -83.0781      45 -81.4138
      46 -81.7904      47 -80.7052      48 -83.1882      49 -83.2297      50 -83.2612
      51 -82.5919      52 -83.1556      53 -82.8816      54 -82.8166      55 -82.5345
      56 -80.9894      57 -82.0712      58 -82.7634      59 -83.3477      60 -82.4274
      61 -83.0900      62 -82.7224      63 -82.6002      64 -82.7163      65 -82.7776
      66 -82.7934      67 -81.3931      68 -82.8609      69 -82.4452      70 -81.9007
      71 -82.6240      72 -82.6717      73 -82.7600      74 -82.2879      75 -82.7432
      76 -82.3406      77 -82.3454      78 -81.4347      79 -81.8765      80 -81.4870
      81 -83.1940      82 -82.6556      83 -83.1951      84 -82.6299      85 -82.9296
      86 -83.0013      87 -82.6646      88 -82.9363      89 -62.9337      90 -62.4565
      91 -62.9226      92 -79.8637      93 -79.0827      94 -81.6668      95 -79.9161
      96 -81.6111      97 -80.5528      98 -57.1423      99 -56.9508     100 -56.0577
     101 -57.0011     102 -88.6135     103 -88.8547     104 -88.6734     105 -89.0030
     106-111.4755     107-111.6080     108-111.4881     109-111.3255     110-111.5337
     111-111.5092
```

Mn95, 7.3 Å away, lies 2.9 V from the far atoms' median, and its moment has gone from 3.00 to 3.87 μB, so it holds a carrier. So the alignment leaves out F45, F63, F66, F73, F74, F88 and Mn95. Mn92, 4.9 Å away, lies 2.7 V from the far atoms' median, and its moment has gone from 3.00 to 3.88 μB, so it holds a carrier. So the alignment leaves out F19, F22, F29, F30, F44 and Mn92. Mn94, 3.8 Å away, lies 2.6 V from the far atoms' median, and its moment has gone from 3.87 to 3.00 μB, so it holds a carrier. So the alignment leaves out F28. Mn96, 3.8 Å away, lies 2.4 V from the far atoms' median, and its moment has gone from 3.89 to 3.04 μB, so it holds a carrier. So the alignment leaves out F17 and F48.

The point-charge model gives +1.797 eV for the images. Beyond 4.36 Å the 67 remaining far atoms' potentials differ from the model's by +0.037 V, with a scatter of 0.328 V. So E_corr = 1.797 − (−3)(0.037) = +1.909 eV.

E_defect − E_perfect = −974.5992 − (−1004.5352) = 29.936 eV.

With the second sampling of k the same atoms gave this.

```
   1 F= -.97461822E+03 E0= -.97461822E+03  d E =-.223643E-23  mag=    23.0000
```

There the difference is −974.6182 − (−1004.5480) = 29.930 eV. The error bar is √(0.006² + 0.984² + 0.002²), which is rounded to 0.99 eV.

Against the pure elements, with E_F = 0, E_f = 29.936 + (1.909) + (−12.696) + (−3)(−0.301) = 20.05 ± 0.99 eV. It becomes 20.05 + (−16.51) = 3.54 eV when fixed by the rival phases.

##### Charge −4

VASP printed this energy after each step of the relaxation, in eV, and then these last iterations.

```
   1 F= -.96898771E+03 E0= -.96898625E+03  d E =-.292568E-02  mag=    21.9905
   1 F= -.97225451E+03 E0= -.97225436E+03  d E =-.972255E+03  mag=    21.9994
   2 F= -.97323382E+03 E0= -.97323375E+03  d E =-.973234E+03  mag=    22.0009
   3 F= -.97362334E+03 E0= -.97362334E+03  d E =-.973623E+03  mag=    21.9987
   4 F= -.97402358E+03 E0= -.97402358E+03  d E =-.974024E+03  mag=    22.0000
   5 F= -.97410140E+03 E0= -.97410140E+03  d E =-.974101E+03  mag=    21.9993
   6 F= -.97423870E+03 E0= -.97423870E+03  d E =-.974239E+03  mag=    22.0004
   7 F= -.97427418E+03 E0= -.97427418E+03  d E =-.974274E+03  mag=    22.0001
   8 F= -.97430522E+03 E0= -.97430522E+03  d E =-.974305E+03  mag=    22.0001
   9 F= -.97433882E+03 E0= -.97433882E+03  d E =-.974339E+03  mag=    22.0002
  10 F= -.97435915E+03 E0= -.97435915E+03  d E =-.974359E+03  mag=    21.9999
  11 F= -.97437745E+03 E0= -.97437745E+03  d E =-.974377E+03  mag=    21.9999
  12 F= -.97438574E+03 E0= -.97438574E+03  d E =-.974386E+03  mag=    21.9999
  13 F= -.97439606E+03 E0= -.97439606E+03  d E =-.974396E+03  mag=    22.0000
  14 F= -.97440576E+03 E0= -.97440576E+03  d E =-.974406E+03  mag=    22.0000
  15 F= -.97441086E+03 E0= -.97441086E+03  d E =-.974411E+03  mag=    22.0000
  16 F= -.97441434E+03 E0= -.97441434E+03  d E =-.974414E+03  mag=    22.0000
  17 F= -.97441979E+03 E0= -.97441979E+03  d E =-.974420E+03  mag=    22.0000
  18 F= -.97441851E+03 E0= -.97441851E+03  d E =-.974419E+03  mag=    22.0000
  19 F= -.97442162E+03 E0= -.97442162E+03  d E =-.974422E+03  mag=    22.0001
  20 F= -.97442007E+03 E0= -.97442007E+03  d E =-.974420E+03  mag=    22.0000
  21 F= -.97442290E+03 E0= -.97442290E+03  d E =-.974423E+03  mag=    22.0000
  22 F= -.97442239E+03 E0= -.97442239E+03  d E =-.974422E+03  mag=    21.9999
  23 F= -.97442563E+03 E0= -.97442563E+03  d E =-.974426E+03  mag=    22.0000
  24 F= -.97442675E+03 E0= -.97442675E+03  d E =-.974427E+03  mag=    22.0000
  25 F= -.97442848E+03 E0= -.97442848E+03  d E =-.974428E+03  mag=    22.0000
  26 F= -.97443257E+03 E0= -.97443257E+03  d E =-.974433E+03  mag=    22.0000
  27 F= -.97444685E+03 E0= -.97444685E+03  d E =-.974447E+03  mag=    22.0000
  28 F= -.97447703E+03 E0= -.97447703E+03  d E =-.974477E+03  mag=    22.0000
  29 F= -.97435964E+03 E0= -.97435964E+03  d E =-.974360E+03  mag=    22.0000
  30 F= -.97451775E+03 E0= -.97451775E+03  d E =-.974518E+03  mag=    22.0000
  31 F= -.97455107E+03 E0= -.97455107E+03  d E =-.974551E+03  mag=    22.0000
  32 F= -.97456842E+03 E0= -.97456842E+03  d E =-.974568E+03  mag=    22.0000
  33 F= -.97457784E+03 E0= -.97457784E+03  d E =-.974578E+03  mag=    22.0000
  34 F= -.97458171E+03 E0= -.97458171E+03  d E =-.974582E+03  mag=    22.0000
  35 F= -.97458471E+03 E0= -.97458471E+03  d E =-.974585E+03  mag=    22.0000
  36 F= -.97458536E+03 E0= -.97458536E+03  d E =-.974585E+03  mag=    22.0000
   1 F= -.97458674E+03 E0= -.97458674E+03  d E =-.330588E-26  mag=    22.0000

       N       E                     dE             d eps       ncg     rms          rms(c)
...
DAV:   5    -0.974587634655E+03    0.16747E-01   -0.99812E-02  2048   0.856E-01    0.529E-01
DAV:   6    -0.974588958633E+03   -0.13240E-02   -0.19217E-02  2368   0.303E-01    0.400E-01
DAV:   7    -0.974587811661E+03    0.11470E-02   -0.27893E-03  1896   0.158E-01    0.282E-01
DAV:   8    -0.974587158751E+03    0.65291E-03   -0.44238E-03  2184   0.209E-01    0.181E-01
DAV:   9    -0.974586804085E+03    0.35467E-03   -0.11838E-03  1712   0.138E-01    0.132E-01
DAV:  10    -0.974586744186E+03    0.59899E-04   -0.68702E-04  1320   0.762E-02
   1 F= -.97458674E+03 E0= -.97458674E+03  d E =-.330588E-26  mag=    22.0000

  free  energy   TOTEN  =      -974.58674419 eV
  energy  without entropy=     -974.58674419  energy(sigma->0) =     -974.58674419
```

At this charge every ion could keep its nominal one. It started from the perfect crystal's positions, slightly shaken. In 38 steps F fell by 5.60 eV, E0 ended at −974.5867 eV, and the largest force ended at 0.103 eV/Å. The cell's moment is 22.00 μB, against 22.00 without the defect. The relaxation and the second sampling of k took 234 min of wall time on 16 CPU cores.

Its atoms are F 1 to 88, Ti 89 to 91, Mn 92 to 97, Fe 98 to 101, Zr 102 to 105 and Sn 106 to 111. These are the relaxed atoms nearest to the defect, and any others that moved far, with the moments that VASP found in their spheres.

| Atom | From the defect (Å) | Offset x, y, z (Å) | Moved (Å) | Moment (μB) |
|---|---|---|---|---|
| F39 | 1.98 | −0.37 −1.91 0.40 | 0.72 | −0.38 |
| F6 | 2.08 | −0.19 2.04 0.33 | 0.31 | 0.00 |
| F70 | 2.14 | 2.10 −0.37 −0.20 | 0.43 | −0.03 |
| F4 | 2.19 | −2.04 0.08 −0.79 | 0.40 | −0.03 |
| F47 | 2.25 | 0.52 0.65 −2.09 | 0.42 | −0.23 |
| F57 | 2.51 | −0.78 −0.92 2.19 | 1.21 | −0.46 |
| F1 | 3.60 | −2.02 1.82 2.35 | 0.08 | −0.04 |
| F12 | 3.67 | 2.06 −1.80 2.45 | 0.18 | 0.00 |
| F67 | 3.70 | 2.30 1.87 2.22 | 0.34 | 0.00 |
| Mn94 | 3.73 | −0.05 −3.73 0.15 | 0.30 | 3.90 |
| F35 | 3.75 | −3.48 −0.11 1.41 | 0.27 | −0.02 |
| Mn93 | 3.76 | −3.75 0.13 −0.31 | 0.13 | 3.87 |
| Ti90 | 3.78 | −0.11 3.77 0.17 | 0.19 | 0.02 |
| Fe100 | 3.80 | 0.14 0.32 −3.78 | 0.16 | −4.46 |
| F42 | 3.93 | 0.07 −3.47 −1.83 | 0.33 | −0.01 |
| F72 | 4.08 | 3.70 1.66 −0.41 | 0.33 | 0.01 |
| F78 | 4.38 | −2.45 −2.80 2.31 | 1.02 | 0.00 |
| F61 | 4.70 | −4.16 −2.15 −0.32 | 0.39 | 0.01 |
| F68 | 6.20 | −4.31 −4.15 1.61 | 0.74 | 0.00 |
| F88 | 6.35 | 3.86 1.74 4.73 | 0.35 | 0.02 |
| F59 | 6.62 | 5.55 3.59 −0.41 | 0.58 | 0.00 |

VASP's levels round the last filled one were these, in eV.

```
 spin component 1
 k-point     1 :       0.2300    0.2700   -0.2080
  band No.  band energies     occupation
    452      -0.8646      1.00000
    453      -0.8233      1.00000
    454      -0.7815      1.00000
    455      -0.6083      1.00000
    456      -0.4538      1.00000
    457      -0.2879      1.00000
    458       0.0181      0.00000
    459       1.5560      0.00000
    460       1.7807      0.00000
    461       2.0020      0.00000
    462       2.1029      0.00000
    463       2.1940      0.00000
 spin component 2
 k-point     1 :       0.2300    0.2700   -0.2080
  band No.  band energies     occupation
    430      -1.2677      1.00000
    431      -1.2148      1.00000
    432      -1.1462      1.00000
    433      -1.1039      1.00000
    434      -1.0395      1.00000
    435      -0.7317      1.00000
    436       2.4324      0.00000
    437       2.4537      0.00000
    438       2.4962      0.00000
    439       2.4990      0.00000
    440       2.5094      0.00000
    441       2.5336      0.00000
```

The mean potential at the atoms differs from the perfect cell's so that +0.032 eV is added to each, and the perfect cell's highest filled level, −0.296 eV, is taken away. The shares are from VASP's projections on the atoms.

| Spin | Band | Level (eV) | Filling | Atoms spanned | Largest shares |
|---|---|---|---|---|---|
| up | 457 | 0.04 | 1.00 | 5 | Mn93 35%, F4 19%, F35 16% |
| up | 458 | 0.35 | 0.00 | 2.9 | F57 47%, F39 35%, Mn94 6% |
| down | 435 | −0.40 | 1.00 | 2.6 | F4 44%, F35 43%, F56 4% |
| down | 436 | 2.76 | 0.00 | 1.2 | Fe99 92% |

VASP's potentials at the atoms were these, in eV.

```
       1 -81.3058       2 -81.1276       3 -82.8260       4 -80.6049       5 -83.2786
       6 -82.2525       7 -82.3954       8 -82.9069       9 -82.5951      10 -82.6403
      11 -82.6641      12 -80.8176      13 -82.7586      14 -82.5216      15 -82.7263
      16 -82.5479      17 -82.5889      18 -82.6187      19 -82.5647      20 -82.6291
      21 -82.8730      22 -82.7247      23 -81.4922      24 -82.2738      25 -82.2347
      26 -83.0744      27 -82.7096      28 -81.7006      29 -82.7585      30 -82.2371
      31 -82.5804      32 -82.6394      33 -82.4060      34 -81.6662      35 -80.6720
      36 -81.5141      37 -83.0173      38 -82.9899      39 -82.2938      40 -82.5272
      41 -82.7127      42 -82.4553      43 -82.7432      44 -82.9812      45 -81.4061
      46 -81.6029      47 -80.8621      48 -83.1074      49 -82.7873      50 -83.1034
      51 -82.6571      52 -83.2174      53 -82.7029      54 -82.8559      55 -82.5771
      56 -80.9751      57 -82.3678      58 -82.7431      59 -83.1633      60 -82.4040
      61 -82.8835      62 -82.7155      63 -82.6403      64 -82.7990      65 -82.9248
      66 -82.7127      67 -81.4570      68 -82.5202      69 -82.5053      70 -81.8841
      71 -81.8361      72 -82.5025      73 -82.8315      74 -82.1718      75 -82.7383
      76 -82.3997      77 -82.2652      78 -81.3211      79 -81.8514      80 -81.4373
      81 -83.1052      82 -82.7832      83 -83.0445      84 -82.5668      85 -82.9606
      86 -83.0226      87 -82.7530      88 -82.9645      89 -62.8230      90 -62.1038
      91 -62.4757      92 -79.8237      93 -79.2165      94 -79.7703      95 -79.9036
      96 -81.5484      97 -80.3525      98 -57.1942      99 -57.0900     100 -56.2049
     101 -57.0805     102 -88.6610     103 -88.9883     104 -88.7340     105 -88.9289
     106-111.4454     107-111.6921     108-111.4756     109-111.4168     110-111.5746
     111-111.3901
```

Mn95, 7.3 Å away, lies 3.0 V from the far atoms' median, and its moment has gone from 3.00 to 3.88 μB, so it holds a carrier. So the alignment leaves out F45, F63, F66, F73, F74, F88 and Mn95. Mn92, 4.9 Å away, lies 2.7 V from the far atoms' median, and its moment has gone from 3.00 to 3.88 μB, so it holds a carrier. So the alignment leaves out F19, F22, F29, F30, F44 and Mn92. Mn96, 3.8 Å away, lies 2.5 V from the far atoms' median, and its moment has gone from 3.89 to 3.04 μB, so it holds a carrier. So the alignment leaves out F17 and F48.

The point-charge model gives +3.194 eV for the images. Beyond 4.36 Å the 71 remaining far atoms' potentials differ from the model's by −0.050 V, with a scatter of 0.369 V. So E_corr = 3.194 − (−4)(−0.050) = +2.995 eV.

E_defect − E_perfect = −974.5867 − (−1004.5352) = 29.948 eV.

With the second sampling of k the same atoms gave this.

```
   1 F= -.97459618E+03 E0= -.97459618E+03  d E =-.117574E-21  mag=    21.9999
```

There the difference is −974.5962 − (−1004.5480) = 29.952 eV. The error bar is √(0.003² + 1.476² + 0.005²), which is rounded to 1.48 eV.

Against the pure elements, with E_F = 0, E_f = 29.948 + (2.995) + (−12.696) + (−4)(−0.301) = 21.45 ± 1.48 eV. It becomes 21.45 + (−16.51) = 4.94 eV when fixed by the rival phases.

##### Its transition levels

Its lowest states cross where E_F = (20.05 − (19.16))/2 = 0.45 eV, from −1 to −3.

#### The Ti interstitial, from void 6

##### Charge +4

VASP printed this energy after each step of the relaxation, in eV, and then these last iterations.

```
   1 F= -.10247865E+04 E0= -.10247836E+04  d E =-.566042E-02  mag=    22.0011
   1 F= -.10268377E+04 E0= -.10268324E+04  d E =-.102684E+04  mag=    22.0005
   2 F= -.10273203E+04 E0= -.10273152E+04  d E =-.102732E+04  mag=    22.0023
   3 F= -.10277244E+04 E0= -.10277243E+04  d E =-.102772E+04  mag=    22.0007
   4 F= -.10277737E+04 E0= -.10277737E+04  d E =-.102777E+04  mag=    21.9992
   5 F= -.10278894E+04 E0= -.10278894E+04  d E =-.102789E+04  mag=    22.0000
   6 F= -.10279432E+04 E0= -.10279432E+04  d E =-.102794E+04  mag=    21.9998
   7 F= -.10280066E+04 E0= -.10280066E+04  d E =-.102801E+04  mag=    22.0004
   8 F= -.10281939E+04 E0= -.10281939E+04  d E =-.102819E+04  mag=    22.0005
   9 F= -.10281389E+04 E0= -.10281389E+04  d E =-.102814E+04  mag=    21.9999
  10 F= -.10283655E+04 E0= -.10283655E+04  d E =-.102837E+04  mag=    22.0001
  11 F= -.10285583E+04 E0= -.10285583E+04  d E =-.102856E+04  mag=    22.0000
  12 F= -.10287279E+04 E0= -.10287279E+04  d E =-.102873E+04  mag=    22.0002
  13 F= -.10288461E+04 E0= -.10288461E+04  d E =-.102885E+04  mag=    22.0000
  14 F= -.10289506E+04 E0= -.10289506E+04  d E =-.102895E+04  mag=    21.9999
  15 F= -.10290599E+04 E0= -.10290599E+04  d E =-.102906E+04  mag=    22.0000
  16 F= -.10291581E+04 E0= -.10291581E+04  d E =-.102916E+04  mag=    22.0000
  17 F= -.10292260E+04 E0= -.10292260E+04  d E =-.102923E+04  mag=    21.9999
  18 F= -.10292645E+04 E0= -.10292645E+04  d E =-.102926E+04  mag=    22.0000
  19 F= -.10292634E+04 E0= -.10292634E+04  d E =-.102926E+04  mag=    22.0000
  20 F= -.10293175E+04 E0= -.10293175E+04  d E =-.102932E+04  mag=    22.0000
  21 F= -.10293420E+04 E0= -.10293420E+04  d E =-.102934E+04  mag=    21.9999
  22 F= -.10293784E+04 E0= -.10293784E+04  d E =-.102938E+04  mag=    21.9999
  23 F= -.10293821E+04 E0= -.10293821E+04  d E =-.102938E+04  mag=    22.0000
  24 F= -.10294413E+04 E0= -.10294413E+04  d E =-.102944E+04  mag=    22.0000
  25 F= -.10294628E+04 E0= -.10294628E+04  d E =-.102946E+04  mag=    22.0000
  26 F= -.10295103E+04 E0= -.10295103E+04  d E =-.102951E+04  mag=    22.0000
  27 F= -.10295308E+04 E0= -.10295308E+04  d E =-.102953E+04  mag=    22.0000
  28 F= -.10295503E+04 E0= -.10295503E+04  d E =-.102955E+04  mag=    22.0000
  29 F= -.10295602E+04 E0= -.10295602E+04  d E =-.102956E+04  mag=    22.0000
  30 F= -.10295677E+04 E0= -.10295677E+04  d E =-.102957E+04  mag=    22.0000
  31 F= -.10295713E+04 E0= -.10295713E+04  d E =-.102957E+04  mag=    22.0000
  32 F= -.10295769E+04 E0= -.10295769E+04  d E =-.102958E+04  mag=    22.0000
  33 F= -.10295781E+04 E0= -.10295781E+04  d E =-.102958E+04  mag=    22.0000
  34 F= -.10295820E+04 E0= -.10295820E+04  d E =-.102958E+04  mag=    22.0000
  35 F= -.10295827E+04 E0= -.10295827E+04  d E =-.102958E+04  mag=    22.0000
  36 F= -.10295858E+04 E0= -.10295858E+04  d E =-.102959E+04  mag=    22.0000
  37 F= -.10295828E+04 E0= -.10295828E+04  d E =-.102958E+04  mag=    22.0000
  38 F= -.10295873E+04 E0= -.10295873E+04  d E =-.102959E+04  mag=    22.0000
  39 F= -.10295873E+04 E0= -.10295873E+04  d E =-.102959E+04  mag=    22.0000
  40 F= -.10295889E+04 E0= -.10295889E+04  d E =-.102959E+04  mag=    22.0000
  41 F= -.10295861E+04 E0= -.10295861E+04  d E =-.102959E+04  mag=    22.0000
  42 F= -.10295896E+04 E0= -.10295896E+04  d E =-.102959E+04  mag=    22.0000
   1 F= -.10295898E+04 E0= -.10295898E+04  d E =-.193536E-83  mag=    22.0000

       N       E                     dE             d eps       ncg     rms          rms(c)
...
DAV:   5    -0.102959360625E+04    0.57129E-02   -0.12001E-01  2336   0.846E-01    0.584E-01
DAV:   6    -0.102959321111E+04    0.39515E-03   -0.14281E-02  2480   0.299E-01    0.468E-01
DAV:   7    -0.102959092567E+04    0.22854E-02   -0.51121E-03  2032   0.196E-01    0.297E-01
DAV:   8    -0.102959012484E+04    0.80083E-03   -0.60939E-03  2440   0.220E-01    0.189E-01
DAV:   9    -0.102958986997E+04    0.25487E-03   -0.11549E-03  1728   0.127E-01    0.166E-01
DAV:  10    -0.102958978276E+04    0.87209E-04   -0.62956E-04  1200   0.727E-02
   1 F= -.10295898E+04 E0= -.10295898E+04  d E =-.193536E-83  mag=    22.0000

  free  energy   TOTEN  =     -1029.58978276 eV
  energy  without entropy=    -1029.58978276  energy(sigma->0) =    -1029.58978276
```

At this charge every ion could keep its nominal one. It started from PET-MAD's structure, slightly shaken. In 44 steps F fell by 4.80 eV, E0 ended at −1029.5898 eV, and the largest force ended at 0.101 eV/Å. The cell's moment is 22.00 μB, against 22.00 without the defect. The relaxation and the second sampling of k took 258 min of wall time on 16 CPU cores.

Its atoms are F 1 to 88, Ti 89 to 93, Mn 94 to 99, Fe 100 to 103, Zr 104 to 107 and Sn 108 to 113. These are the relaxed atoms nearest to the defect, and any others that moved far, with the moments that VASP found in their spheres.

| Atom | From the defect (Å) | Offset x, y, z (Å) | Moved (Å) | Moment (μB) |
|---|---|---|---|---|
| Ti93 (the defect's) | 0.00 | 0.00 0.00 0.00 |  | 0.01 |
| F71 | 1.77 | −0.35 1.65 −0.54 | 1.05 | 0.00 |
| F66 | 1.87 | 0.05 −0.56 −1.78 | 0.55 | 0.02 |
| F73 | 1.90 | −1.79 −0.58 −0.27 | 0.23 | 0.00 |
| F38 | 1.92 | 1.60 −1.06 0.04 | 0.32 | −0.06 |
| F51 | 1.97 | −0.27 −1.12 1.60 | 0.38 | 0.01 |
| F69 | 1.98 | 1.16 0.84 1.37 | 0.57 | −0.05 |
| F75 | 2.62 | −1.73 0.87 1.76 | 0.46 | 0.04 |
| Fe100 | 2.90 | 1.88 −0.95 2.00 | 0.44 | −4.50 |
| F8 | 3.01 | 1.94 0.93 −2.10 | 0.26 | 0.00 |
| Mn97 | 3.19 | −2.06 −0.82 −2.30 | 0.32 | 3.88 |
| Fe103 | 3.26 | −2.28 −1.13 2.03 | 0.56 | 4.50 |
| F74 | 3.36 | −2.12 1.11 −2.36 | 0.48 | 0.01 |
| F49 | 3.39 | 1.71 2.92 −0.16 | 0.34 | 0.00 |
| F65 | 3.54 | −0.22 3.07 1.74 | 0.32 | 0.00 |
| F41 | 3.76 | 1.66 −2.49 −2.27 | 0.62 | 0.00 |
| F64 | 3.82 | −2.59 −2.65 0.95 | 0.49 | 0.10 |
| F3 | 4.01 | 1.40 −0.52 3.72 | 0.33 | −0.10 |
| Sn108 | 4.04 | 2.36 −0.85 −3.17 | 1.27 | 0.00 |
| F58 | 4.11 | 2.05 −2.78 2.22 | 0.35 | −0.10 |
| Sn112 | 4.11 | 1.77 3.05 −2.13 | 0.42 | 0.00 |
| F77 | 4.12 | −0.16 3.48 −2.20 | 0.78 | 0.00 |
| F36 | 4.43 | −1.61 −2.78 3.05 | 0.83 | 0.06 |
| F23 | 4.61 | 0.98 −0.83 −4.43 | 0.85 | 0.00 |

These pairs are much closer than any of their kind in the perfect crystal: Fe–Ti at 2.90 Å, Mn–Ti at 3.19 Å and Fe–Ti at 3.26 Å.

VASP's levels round the last filled one were these, in eV.

```
 spin component 1
 k-point     1 :       0.2300    0.2700   -0.2080
  band No.  band energies     occupation
    458      -0.9284      1.00000
    459      -0.8779      1.00000
    460      -0.7888      1.00000
    461      -0.7419      1.00000
    462      -0.5452      1.00000
    463      -0.5222      1.00000
    464       0.7119      0.00000
    465       0.9925      0.00000
    466       1.0767      0.00000
    467       1.3368      0.00000
    468       1.6149      0.00000
    469       1.7545      0.00000
 spin component 2
 k-point     1 :       0.2300    0.2700   -0.2080
  band No.  band energies     occupation
    436      -1.0178      1.00000
    437      -0.9540      1.00000
    438      -0.8718      1.00000
    439      -0.8391      1.00000
    440      -0.8060      1.00000
    441      -0.7377      1.00000
    442       2.4960      0.00000
    443       2.5513      0.00000
    444       2.5873      0.00000
    445       2.6880      0.00000
    446       2.7133      0.00000
    447       2.7694      0.00000
```

The mean potential at the atoms differs from the perfect cell's so that −0.068 eV is added to each, and the perfect cell's highest filled level, −0.296 eV, is taken away. The shares are from VASP's projections on the atoms.

| Spin | Band | Level (eV) | Filling | Atoms spanned | Largest shares |
|---|---|---|---|---|---|
| up | 463 | −0.29 | 1.00 | 2.9 | F46 54%, F56 14%, F67 12% |
| up | 464 | 0.94 | 0.00 | 4.7 | Mn95 40%, Mn96 18%, Mn98 11% |
| down | 441 | −0.51 | 1.00 | 3.1 | F56 49%, F46 26%, F67 11% |
| down | 442 | 2.72 | 0.00 | 2.3 | Fe103 54%, Ti93 38% |

VASP's potentials at the atoms were these, in eV.

```
       1 -82.0604       2 -82.7140       3 -82.5170       4 -82.9597       5 -82.5533
       6 -82.6374       7 -82.2484       8 -83.0460       9 -82.0873      10 -82.7507
      11 -82.9677      12 -80.4893      13 -82.3052      14 -81.9009      15 -82.5659
      16 -81.6540      17 -82.7565      18 -81.9528      19 -82.9840      20 -82.3689
      21 -82.1159      22 -83.2708      23 -81.7696      24 -82.1721      25 -81.7852
      26 -82.8256      27 -82.1633      28 -82.5437      29 -82.5505      30 -82.4674
      31 -82.0565      32 -82.7347      33 -82.0219      34 -80.7423      35 -82.9459
      36 -81.8296      37 -82.4714      38 -82.9950      39 -82.7099      40 -82.0089
      41 -82.2394      42 -82.3423      43 -82.0748      44 -83.9613      45 -81.1381
      46 -80.7917      47 -82.1834      48 -83.0303      49 -82.7276      50 -82.3681
      51 -83.4366      52 -82.3584      53 -82.0118      54 -82.5919      55 -82.5726
      56 -80.4186      57 -82.2385      58 -82.4539      59 -82.6126      60 -81.8566
      61 -82.3452      62 -82.1955      63 -81.9886      64 -81.8228      65 -82.0445
      66 -82.9194      67 -80.7401      68 -82.0663      69 -82.8067      70 -83.0638
      71 -83.1260      72 -82.4130      73 -83.3366      74 -82.1533      75 -82.0560
      76 -82.2660      77 -83.1270      78 -81.5136      79 -81.7890      80 -80.8769
      81 -82.6441      82 -82.2384      83 -82.2587      84 -81.7877      85 -82.3205
      86 -81.9797      87 -82.0096      88 -82.2290      89 -62.3704      90 -62.4043
      91 -62.6578      92 -62.2248      93 -62.9228      94 -82.1092      95 -80.9708
      96 -80.6197      97 -79.7039      98 -81.8289      99 -79.7420     100 -56.9020
     101 -56.7469     102 -56.5156     103 -56.9611     104 -88.3457     105 -88.2245
     106 -88.0613     107 -88.5039     108-111.7432     109-110.7945     110-110.7770
     111-110.7666     112-111.5119     113-111.0831
```

Mn97, 3.2 Å away, lies 3.3 V from the far atoms' median, and its moment has gone from 3.00 to 3.88 μB, so it holds a carrier. So the alignment leaves out F45 and F88. Mn98, 6.2 Å away, lies 2.6 V from the far atoms' median, and its moment has gone from 3.89 to 3.10 μB, so it holds a carrier. So the alignment leaves out F17, F48, F54, F70, F72, F79 and Mn98. F35, 6.0 Å away, lies 2.1 V from the far atoms' median. So the alignment leaves out F35 and Mn95.

The point-charge model gives +3.194 eV for the images. Beyond 4.36 Å the 72 remaining far atoms' potentials differ from the model's by +0.164 V, with a scatter of 0.504 V. So E_corr = 3.194 − (+4)(0.164) = +2.537 eV.

E_defect − E_perfect = −1029.5898 − (−1004.5352) = −25.055 eV.

With the second sampling of k the same atoms gave this.

```
   1 F= -.10296174E+04 E0= -.10296174E+04  d E =-.678462E-15  mag=    21.9999
```

There the difference is −1029.6174 − (−1004.5480) = −25.069 eV. The error bar is √(0.015² + 2.015² + 0.001²), which is rounded to 2.02 eV.

Against the pure elements, with E_F = 0, E_f = −25.055 + (2.537) − (−12.696) + (+4)(−0.301) = −11.03 ± 2.02 eV. It becomes −11.03 − (−16.51) = 5.48 eV when fixed by the rival phases.

##### Charge +2

VASP printed this energy after each step of the relaxation, in eV, and then these last iterations.

```
   1 F= -.10231314E+04 E0= -.10231314E+04  d E =-.162257E-04  mag=    24.0000
   1 F= -.10257474E+04 E0= -.10257474E+04  d E =-.102575E+04  mag=    24.0000
   2 F= -.10261975E+04 E0= -.10261974E+04  d E =-.102620E+04  mag=    24.0000
   3 F= -.10266702E+04 E0= -.10266698E+04  d E =-.102667E+04  mag=    24.0000
   4 F= -.10270764E+04 E0= -.10270760E+04  d E =-.102708E+04  mag=    24.0000
   5 F= -.10267151E+04 E0= -.10267151E+04  d E =-.102672E+04  mag=    24.0000
   6 F= -.10276077E+04 E0= -.10276077E+04  d E =-.102761E+04  mag=    24.0000
   7 F= -.10276536E+04 E0= -.10276536E+04  d E =-.102765E+04  mag=    24.0000
   8 F= -.10280367E+04 E0= -.10280367E+04  d E =-.102804E+04  mag=    24.0000
   9 F= -.10282477E+04 E0= -.10282477E+04  d E =-.102825E+04  mag=    24.0000
  10 F= -.10284876E+04 E0= -.10284876E+04  d E =-.102849E+04  mag=    24.0000
  11 F= -.10282165E+04 E0= -.10282165E+04  d E =-.102822E+04  mag=    24.0000
  12 F= -.10286218E+04 E0= -.10286218E+04  d E =-.102862E+04  mag=    24.0000
  13 F= -.10287323E+04 E0= -.10287323E+04  d E =-.102873E+04  mag=    24.0000
  14 F= -.10288109E+04 E0= -.10288109E+04  d E =-.102881E+04  mag=    24.0000
  15 F= -.10288355E+04 E0= -.10288355E+04  d E =-.102884E+04  mag=    24.0000
  16 F= -.10288727E+04 E0= -.10288727E+04  d E =-.102887E+04  mag=    24.0000
  17 F= -.10288701E+04 E0= -.10288701E+04  d E =-.102887E+04  mag=    24.0000
  18 F= -.10288995E+04 E0= -.10288995E+04  d E =-.102890E+04  mag=    24.0000
  19 F= -.10289143E+04 E0= -.10289143E+04  d E =-.102891E+04  mag=    24.0000
  20 F= -.10289356E+04 E0= -.10289356E+04  d E =-.102894E+04  mag=    24.0000
  21 F= -.10289436E+04 E0= -.10289436E+04  d E =-.102894E+04  mag=    24.0000
  22 F= -.10289648E+04 E0= -.10289648E+04  d E =-.102896E+04  mag=    24.0000
  23 F= -.10289757E+04 E0= -.10289757E+04  d E =-.102898E+04  mag=    24.0000
  24 F= -.10289962E+04 E0= -.10289962E+04  d E =-.102900E+04  mag=    24.0000
  25 F= -.10290144E+04 E0= -.10290144E+04  d E =-.102901E+04  mag=    24.0000
  26 F= -.10290227E+04 E0= -.10290227E+04  d E =-.102902E+04  mag=    24.0000
  27 F= -.10290280E+04 E0= -.10290280E+04  d E =-.102903E+04  mag=    24.0000
  28 F= -.10290673E+04 E0= -.10290673E+04  d E =-.102907E+04  mag=    24.0000
  29 F= -.10291058E+04 E0= -.10291058E+04  d E =-.102911E+04  mag=    24.0000
  30 F= -.10291763E+04 E0= -.10291763E+04  d E =-.102918E+04  mag=    24.0000
  31 F= -.10292495E+04 E0= -.10292495E+04  d E =-.102925E+04  mag=    24.0000
  32 F= -.10292889E+04 E0= -.10292889E+04  d E =-.102929E+04  mag=    24.0000
  33 F= -.10293167E+04 E0= -.10293167E+04  d E =-.102932E+04  mag=    24.0000
  34 F= -.10293222E+04 E0= -.10293222E+04  d E =-.102932E+04  mag=    24.0000
  35 F= -.10292799E+04 E0= -.10292799E+04  d E =-.102928E+04  mag=    24.0000
  36 F= -.10293642E+04 E0= -.10293642E+04  d E =-.102936E+04  mag=    24.0000
  37 F= -.10293737E+04 E0= -.10293737E+04  d E =-.102937E+04  mag=    24.0000
  38 F= -.10293973E+04 E0= -.10293973E+04  d E =-.102940E+04  mag=    24.0000
  39 F= -.10294154E+04 E0= -.10294154E+04  d E =-.102942E+04  mag=    24.0000
  40 F= -.10294350E+04 E0= -.10294350E+04  d E =-.102944E+04  mag=    24.0000
  41 F= -.10294493E+04 E0= -.10294493E+04  d E =-.102945E+04  mag=    24.0000
  42 F= -.10294589E+04 E0= -.10294589E+04  d E =-.102946E+04  mag=    24.0000
  43 F= -.10294695E+04 E0= -.10294695E+04  d E =-.102947E+04  mag=    24.0000
  44 F= -.10294727E+04 E0= -.10294727E+04  d E =-.102947E+04  mag=    24.0000
  45 F= -.10294493E+04 E0= -.10294493E+04  d E =-.102945E+04  mag=    24.0000
  46 F= -.10294819E+04 E0= -.10294819E+04  d E =-.102948E+04  mag=    24.0000
  47 F= -.10294857E+04 E0= -.10294857E+04  d E =-.102949E+04  mag=    24.0000
  48 F= -.10294955E+04 E0= -.10294955E+04  d E =-.102950E+04  mag=    24.0000
  49 F= -.10295012E+04 E0= -.10295012E+04  d E =-.102950E+04  mag=    24.0000
  50 F= -.10295062E+04 E0= -.10295062E+04  d E =-.102951E+04  mag=    24.0000
  51 F= -.10295165E+04 E0= -.10295165E+04  d E =-.102952E+04  mag=    24.0000
  52 F= -.10294393E+04 E0= -.10294393E+04  d E =-.102944E+04  mag=    24.0000
  53 F= -.10295318E+04 E0= -.10295318E+04  d E =-.102953E+04  mag=    24.0000
  54 F= -.10295465E+04 E0= -.10295465E+04  d E =-.102955E+04  mag=    24.0000
  55 F= -.10295633E+04 E0= -.10295633E+04  d E =-.102956E+04  mag=    24.0000
  56 F= -.10295937E+04 E0= -.10295937E+04  d E =-.102959E+04  mag=    24.0000
  57 F= -.10296064E+04 E0= -.10296064E+04  d E =-.102961E+04  mag=    24.0000
   1 F= -.10296069E+04 E0= -.10296069E+04  d E =-.459872E-28  mag=    24.0000
   1 F= -.10296080E+04 E0= -.10296080E+04  d E =-.391368E-65  mag=    23.9981
   1 F= -.10296234E+04 E0= -.10296234E+04  d E =-.102962E+04  mag=    24.0000
   2 F= -.10296407E+04 E0= -.10296407E+04  d E =-.102964E+04  mag=    24.0000
   3 F= -.10296498E+04 E0= -.10296498E+04  d E =-.102965E+04  mag=    24.0000
   4 F= -.10296562E+04 E0= -.10296562E+04  d E =-.102966E+04  mag=    24.0000
   5 F= -.10296584E+04 E0= -.10296584E+04  d E =-.102966E+04  mag=    24.0000
   6 F= -.10296589E+04 E0= -.10296589E+04  d E =-.102966E+04  mag=    24.0000
   7 F= -.10296475E+04 E0= -.10296475E+04  d E =-.102965E+04  mag=    24.0000
   8 F= -.10296660E+04 E0= -.10296660E+04  d E =-.102967E+04  mag=    24.0000
   9 F= -.10296700E+04 E0= -.10296700E+04  d E =-.102967E+04  mag=    24.0000
  10 F= -.10296803E+04 E0= -.10296803E+04  d E =-.102968E+04  mag=    24.0000
  11 F= -.10296857E+04 E0= -.10296857E+04  d E =-.102969E+04  mag=    24.0000
  12 F= -.10296965E+04 E0= -.10296965E+04  d E =-.102970E+04  mag=    24.0000
  13 F= -.10297247E+04 E0= -.10297247E+04  d E =-.102972E+04  mag=    24.0000
  14 F= -.10297421E+04 E0= -.10297421E+04  d E =-.102974E+04  mag=    24.0000
  15 F= -.10297775E+04 E0= -.10297775E+04  d E =-.102978E+04  mag=    24.0000
  16 F= -.10298467E+04 E0= -.10298467E+04  d E =-.102985E+04  mag=    24.0000
  17 F= -.10298148E+04 E0= -.10298148E+04  d E =-.102981E+04  mag=    24.0000
  18 F= -.10298714E+04 E0= -.10298714E+04  d E =-.102987E+04  mag=    24.0000
  19 F= -.10299319E+04 E0= -.10299319E+04  d E =-.102993E+04  mag=    24.0000
  20 F= -.10299462E+04 E0= -.10299462E+04  d E =-.102995E+04  mag=    24.0000
  21 F= -.10299654E+04 E0= -.10299654E+04  d E =-.102997E+04  mag=    24.0000
  22 F= -.10299784E+04 E0= -.10299784E+04  d E =-.102998E+04  mag=    24.0000
  23 F= -.10299974E+04 E0= -.10299974E+04  d E =-.103000E+04  mag=    24.0000
  24 F= -.10300127E+04 E0= -.10300127E+04  d E =-.103001E+04  mag=    24.0000
  25 F= -.10300138E+04 E0= -.10300138E+04  d E =-.103001E+04  mag=    24.0000
  26 F= -.10300207E+04 E0= -.10300207E+04  d E =-.103002E+04  mag=    24.0000
  27 F= -.10300245E+04 E0= -.10300245E+04  d E =-.103002E+04  mag=    24.0000
  28 F= -.10300284E+04 E0= -.10300284E+04  d E =-.103003E+04  mag=    24.0000
  29 F= -.10300337E+04 E0= -.10300337E+04  d E =-.103003E+04  mag=    24.0000
  30 F= -.10300325E+04 E0= -.10300325E+04  d E =-.103003E+04  mag=    24.0000
  31 F= -.10300393E+04 E0= -.10300393E+04  d E =-.103004E+04  mag=    24.0000
  32 F= -.10300429E+04 E0= -.10300429E+04  d E =-.103004E+04  mag=    24.0000
  33 F= -.10300440E+04 E0= -.10300440E+04  d E =-.103004E+04  mag=    24.0000
  34 F= -.10300515E+04 E0= -.10300515E+04  d E =-.103005E+04  mag=    24.0000
  35 F= -.10300389E+04 E0= -.10300389E+04  d E =-.103004E+04  mag=    24.0000
  36 F= -.10300538E+04 E0= -.10300538E+04  d E =-.103005E+04  mag=    24.0000
  37 F= -.10300545E+04 E0= -.10300545E+04  d E =-.103005E+04  mag=    24.0000
  38 F= -.10300554E+04 E0= -.10300554E+04  d E =-.103006E+04  mag=    24.0000
  39 F= -.10300576E+04 E0= -.10300576E+04  d E =-.103006E+04  mag=    24.0000
  40 F= -.10300580E+04 E0= -.10300580E+04  d E =-.103006E+04  mag=    24.0000
  41 F= -.10300594E+04 E0= -.10300594E+04  d E =-.103006E+04  mag=    24.0000
  42 F= -.10300578E+04 E0= -.10300578E+04  d E =-.103006E+04  mag=    24.0000
  43 F= -.10300586E+04 E0= -.10300586E+04  d E =-.103006E+04  mag=    24.0000
   1 F= -.10300586E+04 E0= -.10300586E+04  d E =-.151986E-36  mag=    24.0000

       N       E                     dE             d eps       ncg     rms          rms(c)
DAV:   1    -0.103005854211E+04   -0.10301E+04   -0.33871E-04  1104   0.160E-01    0.551E-02
DAV:   2    -0.103005858466E+04   -0.42549E-04   -0.45820E-04  1072   0.538E-02    0.554E-02
DAV:   3    -0.103005858555E+04   -0.89456E-06   -0.88069E-05  1000   0.275E-02    0.335E-02
DAV:   4    -0.103005857989E+04    0.56658E-05   -0.22152E-05  1000   0.152E-02
   1 F= -.10300586E+04 E0= -.10300586E+04  d E =-.151986E-36  mag=    24.0000

  free  energy   TOTEN  =     -1030.05857989 eV
  energy  without entropy=    -1030.05857989  energy(sigma->0) =    -1030.05857989
```

It has 2 electrons more than the nominal charges would give. It started from PET-MAD's structure, with the bonds round one or two ions bent to hold the extra charge, slightly shaken. In 104 steps F fell by 6.93 eV, E0 ended at −1030.0586 eV, and the largest force ended at 0.167 eV/Å. The cell's moment is 24.00 μB, against 22.00 without the defect. The last 45 of those steps, a run of their own, and the second sampling of k took 146 min of wall time on 16 CPU cores.

Its atoms are F 1 to 88, Ti 89 to 93, Mn 94 to 99, Fe 100 to 103, Zr 104 to 107 and Sn 108 to 113. These are the relaxed atoms nearest to the defect, and any others that moved far, with the moments that VASP found in their spheres.

| Atom | From the defect (Å) | Offset x, y, z (Å) | Moved (Å) | Moment (μB) |
|---|---|---|---|---|
| Ti93 (the defect's) | 0.00 | 0.00 0.00 0.00 |  | 0.00 |
| F66 | 1.75 | 0.02 −0.54 −1.67 | 0.45 | 0.00 |
| F71 | 1.79 | −0.35 1.71 −0.35 | 1.10 | 0.00 |
| F73 | 1.86 | −1.80 −0.41 0.20 | 0.22 | 0.04 |
| F38 | 1.91 | 1.51 −1.16 0.20 | 0.54 | −0.06 |
| F69 | 2.08 | 1.31 0.94 1.32 | 0.76 | −0.07 |
| F51 | 2.10 | −0.20 −0.85 1.91 | 0.24 | 0.01 |
| Fe100 | 2.93 | 1.96 −0.74 2.05 | 0.38 | −4.50 |
| F8 | 2.99 | 1.89 1.16 −2.01 | 0.36 | 0.00 |
| F75 | 3.08 | −1.68 1.23 2.27 | 0.16 | 0.07 |
| Fe103 | 3.15 | −2.21 −0.61 2.17 | 0.29 | 4.51 |
| F74 | 3.22 | −2.16 1.05 −2.14 | 0.29 | 0.01 |
| F84 | 3.56 | −2.85 2.14 0.07 | 0.27 | 0.00 |
| F49 | 3.57 | 1.73 3.12 −0.01 | 0.28 | 0.00 |
| F63 | 3.59 | −1.83 −2.28 −2.09 | 0.62 | 0.01 |
| F65 | 3.78 | −0.11 3.27 1.90 | 0.32 | 0.00 |
| F41 | 3.80 | 1.96 −2.39 −2.22 | 0.80 | 0.00 |
| F44 | 3.83 | 3.57 −0.61 −1.24 | 0.40 | 0.02 |
| F77 | 4.00 | −0.22 3.35 −2.17 | 1.08 | 0.00 |
| F58 | 4.10 | 2.21 −2.58 2.30 | 0.33 | −0.08 |
| Mn97 | 4.13 | −2.71 −0.69 −3.03 | 1.39 | 3.90 |
| Sn112 | 4.16 | 1.76 3.19 −2.01 | 0.33 | 0.00 |
| Sn108 | 4.17 | 2.75 −0.77 −3.04 | 1.49 | 0.01 |
| F62 | 4.38 | −1.57 4.08 −0.10 | 0.30 | 0.00 |

These pairs are much closer than any of their kind in the perfect crystal: Fe–Ti at 2.93 Å, Mn–Sn at 3.14 Å and Fe–Ti at 3.15 Å.

VASP's levels round the last filled one were these, in eV.

```
 spin component 1
 k-point     1 :       0.2300    0.2700   -0.2080
  band No.  band energies     occupation
    460      -1.0189      1.00000
    461      -0.9357      1.00000
    462      -0.8483      1.00000
    463      -0.8272      1.00000
    464      -0.8034      1.00000
    465      -0.5845      1.00000
    466       1.3038      0.00000
    467       1.3734      0.00000
    468       1.5794      0.00000
    469       1.7218      0.00000
    470       1.7807      0.00000
    471       2.0528      0.00000
 spin component 2
 k-point     1 :       0.2300    0.2700   -0.2080
  band No.  band energies     occupation
    436      -1.0683      1.00000
    437      -1.0597      1.00000
    438      -1.0504      1.00000
    439      -0.8785      1.00000
    440      -0.8460      1.00000
    441      -0.7240      1.00000
    442       2.6394      0.00000
    443       2.7315      0.00000
    444       2.7745      0.00000
    445       2.8343      0.00000
    446       2.8456      0.00000
    447       2.8675      0.00000
```

The mean potential at the atoms differs from the perfect cell's so that −0.184 eV is added to each, and the perfect cell's highest filled level, −0.296 eV, is taken away. The shares are from VASP's projections on the atoms.

| Spin | Band | Level (eV) | Filling | Atoms spanned | Largest shares |
|---|---|---|---|---|---|
| up | 465 | −0.47 | 1.00 | 3.5 | F12 47%, Mn94 20%, F30 14% |
| up | 466 | 1.42 | 0.00 | 4.4 | Mn96 35%, Mn95 31%, F42 3% |
| down | 441 | −0.61 | 1.00 | 1.4 | F12 84%, F33 6%, F30 4% |
| down | 442 | 2.75 | 0.00 | 1.2 | Fe103 91%, Ti93 3% |

VASP's potentials at the atoms were these, in eV.

```
       1 -82.8967       2 -82.5565       3 -82.3802       4 -82.7811       5 -82.3953
       6 -82.5291       7 -82.3574       8 -82.2297       9 -82.0875      10 -82.8311
      11 -82.6547      12 -80.2736      13 -82.1119      14 -82.0220      15 -82.5239
      16 -81.6527      17 -82.6904      18 -81.8973      19 -82.2017      20 -82.3880
      21 -81.9058      22 -82.6035      23 -81.5169      24 -82.1457      25 -81.8475
      26 -82.7962      27 -82.0351      28 -82.1823      29 -82.9115      30 -81.6156
      31 -82.1621      32 -82.6293      33 -82.0179      34 -80.9816      35 -82.6245
      36 -80.7461      37 -82.4639      38 -82.6969      39 -82.6426      40 -81.9389
      41 -81.5180      42 -82.4325      43 -82.0882      44 -82.7978      45 -81.5501
      46 -81.8694      47 -82.1381      48 -82.5588      49 -82.4921      50 -82.3196
      51 -82.8619      52 -82.3067      53 -81.9129      54 -82.7473      55 -82.7011
      56 -80.6130      57 -82.1504      58 -82.5316      59 -82.7176      60 -81.7938
      61 -82.1213      62 -82.2780      63 -81.4860      64 -82.3170      65 -82.0192
      66 -82.4719      67 -80.9225      68 -82.0199      69 -82.4120      70 -82.5949
      71 -82.7396      72 -82.0291      73 -83.0303      74 -81.8867      75 -82.4968
      76 -82.5183      77 -82.9946      78 -81.0993      79 -82.0597      80 -80.8485
      81 -82.7347      82 -82.4990      83 -82.2542      84 -81.9697      85 -82.0188
      86 -82.1505      87 -82.0298      88 -82.9756      89 -62.0955      90 -62.3598
      91 -62.4201      92 -62.1627      93 -62.3654      94 -80.2538      95 -80.5677
      96 -80.3845      97 -79.9944      98 -80.1689      99 -80.3211     100 -56.6669
     101 -56.7067     102 -56.5634     103 -56.8593     104 -88.0260     105 -88.3059
     106 -88.0477     107 -88.5012     108-111.5310     109-110.9299     110-110.7014
     111-110.8854     112-111.0639     113-111.1753
```

Mn97, 4.1 Å away, lies 2.5 V from the far atoms' median, and its moment has gone from 3.00 to 3.90 μB, so it holds a carrier. So the alignment leaves out F45 and F79. F66, 1.8 Å away, lies 2.2 V from the far atoms' median. So the alignment leaves out F23. Mn94, 5.8 Å away, lies 2.2 V from the far atoms' median, and its moment has gone from 3.00 to 3.86 μB, so it holds a carrier. So the alignment leaves out F1, F19, F22, F29, F30 and Mn94. F63, 3.6 Å away, lies 1.9 V from the far atoms' median. So the alignment leaves out F33, Sn109 and F55. F35, 6.0 Å away, lies 1.7 V from the far atoms' median. So the alignment leaves out F35 and Mn95. F2, 5.4 Å away, lies 1.6 V from the far atoms' median. So the alignment leaves out F2 and Mn96.

The point-charge model gives +0.799 eV for the images. Beyond 4.36 Å the 67 remaining far atoms' potentials differ from the model's by +0.010 V, with a scatter of 0.408 V. So E_corr = 0.799 − (+2)(0.010) = +0.778 eV.

E_defect − E_perfect = −1030.0586 − (−1004.5352) = −25.523 eV.

With the second sampling of k the same atoms gave this.

```
   1 F= -.10300890E+04 E0= -.10300890E+04  d E =-.347150E-11  mag=    24.0000
```

There the difference is −1030.0890 − (−1004.5480) = −25.541 eV. The error bar is √(0.018² + 0.816² + 0.007²), which is rounded to 0.82 eV.

Against the pure elements, with E_F = 0, E_f = −25.523 + (0.778) − (−12.696) + (+2)(−0.301) = −12.65 ± 0.82 eV. It becomes −12.65 − (−16.51) = 3.86 eV when fixed by the rival phases.

##### Its transition levels

Of these states, that at +2 is lowest for every Fermi level in the gap. This leaves out charge +3, for which no run reached a usable energy, and which could add a level.

#### The Ti-on-Zr antisite, on site Zr1

##### Charge +1

VASP printed this energy after each step of the relaxation, in eV, and then these last iterations.

```
   1 F= -.99055969E+03 E0= -.99055969E+03  d E =-.257298E-21  mag=    20.9994
   1 F= -.99124721E+03 E0= -.99124721E+03  d E =-.991247E+03  mag=    21.0001
   2 F= -.99136820E+03 E0= -.99136820E+03  d E =-.991368E+03  mag=    21.0000
   3 F= -.99141253E+03 E0= -.99141253E+03  d E =-.991413E+03  mag=    20.9999
   4 F= -.99143274E+03 E0= -.99143274E+03  d E =-.991433E+03  mag=    21.0000
   5 F= -.99143820E+03 E0= -.99143820E+03  d E =-.991438E+03  mag=    21.0000
   6 F= -.99144336E+03 E0= -.99144336E+03  d E =-.991443E+03  mag=    21.0001
   7 F= -.99145427E+03 E0= -.99145427E+03  d E =-.991454E+03  mag=    21.0001
   8 F= -.99143122E+03 E0= -.99143122E+03  d E =-.991431E+03  mag=    21.0000
   9 F= -.99147909E+03 E0= -.99147909E+03  d E =-.991479E+03  mag=    20.9999
  10 F= -.99148405E+03 E0= -.99148405E+03  d E =-.991484E+03  mag=    21.0000
  11 F= -.99152508E+03 E0= -.99152508E+03  d E =-.991525E+03  mag=    21.0000
  12 F= -.99156885E+03 E0= -.99156885E+03  d E =-.991569E+03  mag=    21.0001
  13 F= -.99116517E+03 E0= -.99116517E+03  d E =-.991165E+03  mag=    21.0001
  14 F= -.99160588E+03 E0= -.99160588E+03  d E =-.991606E+03  mag=    21.0002
  15 F= -.99161617E+03 E0= -.99161617E+03  d E =-.991616E+03  mag=    21.0000
  16 F= -.99162472E+03 E0= -.99162472E+03  d E =-.991625E+03  mag=    21.0000
  17 F= -.99162407E+03 E0= -.99162407E+03  d E =-.991624E+03  mag=    21.0000
  18 F= -.99162607E+03 E0= -.99162607E+03  d E =-.991626E+03  mag=    21.0000
  19 F= -.99162466E+03 E0= -.99162466E+03  d E =-.991625E+03  mag=    21.0000
  20 F= -.99162781E+03 E0= -.99162781E+03  d E =-.991628E+03  mag=    21.0000
  21 F= -.99162707E+03 E0= -.99162707E+03  d E =-.991627E+03  mag=    21.0000
  22 F= -.99162850E+03 E0= -.99162850E+03  d E =-.991629E+03  mag=    21.0000
   1 F= -.99162883E+03 E0= -.99162883E+03  d E =-.581557E-67  mag=    21.0000

       N       E                     dE             d eps       ncg     rms          rms(c)
...
DAV:   8    -0.991633117441E+03    0.41089E-02   -0.17735E-02  2464   0.358E-01    0.282E-01
DAV:   9    -0.991631694782E+03    0.14227E-02   -0.49689E-03  2516   0.256E-01    0.222E-01
DAV:  10    -0.991630786983E+03    0.90780E-03   -0.22552E-03  1952   0.175E-01    0.160E-01
DAV:  11    -0.991629160469E+03    0.16265E-02   -0.10601E-03  1664   0.259E-01    0.712E-02
DAV:  12    -0.991628782517E+03    0.37795E-03   -0.27645E-03  2064   0.173E-01    0.897E-02
DAV:  13    -0.991628827695E+03   -0.45178E-04   -0.14478E-03  1744   0.994E-02
   1 F= -.99162883E+03 E0= -.99162883E+03  d E =-.581557E-67  mag=    21.0000

  free  energy   TOTEN  =      -991.62882769 eV
  energy  without entropy=     -991.62882769  energy(sigma->0) =     -991.62882769
```

It has 1 hole more than the nominal charges would give. It started from the perfect crystal's positions, with the bonds round one or two ions bent to hold the extra charge, slightly shaken. In 24 steps F fell by 1.07 eV, E0 ended at −991.6288 eV, and the largest force ended at 0.165 eV/Å. The cell's moment is 21.00 μB, against 22.00 without the defect. The relaxation and the second sampling of k took 94 min of wall time on 16 CPU cores.

Its atoms are F 1 to 88, Ti 89 to 93, Mn 94 to 99, Fe 100 to 103, Zr 104 to 106 and Sn 107 to 112. These are the relaxed atoms nearest to the defect, and any others that moved far, with the moments that VASP found in their spheres.

| Atom | From the defect (Å) | Offset x, y, z (Å) | Moved (Å) | Moment (μB) |
|---|---|---|---|---|
| Ti93 (the defect's) | 0.00 | 0.00 0.00 0.00 | 0.01 | 0.00 |
| F80 | 1.80 | 0.77 1.13 1.17 | 0.18 | 0.00 |
| F43 | 1.98 | 1.61 −1.09 0.37 | 0.14 | 0.00 |
| F65 | 1.99 | −1.99 −0.06 −0.02 | 0.13 | 0.00 |
| F53 | 2.03 | −0.55 −0.70 1.82 | 0.09 | 0.00 |
| F20 | 2.03 | −0.59 1.83 −0.65 | 0.09 | 0.07 |
| F49 | 2.06 | −0.36 −0.30 −2.01 | 0.12 | 0.00 |
| F16 | 2.11 | 1.68 0.70 −1.07 | 0.09 | 0.00 |
| F69 | 2.17 | −0.46 −2.09 −0.31 | 0.06 | −0.10 |
| Zr105 | 3.44 | 3.42 −0.18 −0.32 | 0.05 | 0.00 |
| Fe101 | 3.72 | −0.33 3.69 −0.28 | 0.07 | 4.51 |
| F37 | 3.75 | 1.49 −0.34 3.43 | 0.09 | 0.00 |
| Ti92 | 3.77 | −0.37 −0.32 3.74 | 0.09 | 0.01 |
| F10 | 3.83 | −0.63 3.41 1.62 | 0.07 | 0.06 |

VASP's levels round the last filled one were these, in eV.

```
 spin component 1
 k-point     1 :       0.2300    0.2700   -0.2080
  band No.  band energies     occupation
    453      -1.1862      1.00000
    454      -1.1300      1.00000
    455      -1.0288      1.00000
    456      -0.9863      1.00000
    457      -0.9338      1.00000
    458      -0.8335      1.00000
    459       0.5935      0.00000
    460       0.6474      0.00000
    461       0.6776      0.00000
    462       1.3252      0.00000
    463       1.3413      0.00000
    464       1.3818      0.00000
 spin component 2
 k-point     1 :       0.2300    0.2700   -0.2080
  band No.  band energies     occupation
    432      -1.4369      1.00000
    433      -1.4031      1.00000
    434      -1.3114      1.00000
    435      -1.2919      1.00000
    436      -1.2413      1.00000
    437      -1.1815      1.00000
    438       2.3408      0.00000
    439       2.4936      0.00000
    440       2.5679      0.00000
    441       2.5988      0.00000
    442       2.6160      0.00000
    443       2.6246      0.00000
```

The mean potential at the atoms differs from the perfect cell's so that +0.161 eV is added to each, and the perfect cell's highest filled level, −0.296 eV, is taken away. The shares are from VASP's projections on the atoms.

| Spin | Band | Level (eV) | Filling | Atoms spanned | Largest shares |
|---|---|---|---|---|---|
| up | 458 | −0.38 | 1.00 | 7.2 | F79 23%, Mn98 19%, Mn99 17% |
| up | 459 | 1.05 | 0.00 | 2.5 | Mn95 61%, F28 10%, F4 6% |
| down | 437 | −0.72 | 1.00 | 3.5 | F12 48%, F79 23%, F2 7% |
| down | 438 | 2.80 | 0.00 | 3.5 | Ti92 39%, Ti89 34%, Mn95 12% |

VASP's potentials at the atoms were these, in eV.

```
       1 -82.2819       2 -81.3851       3 -82.5882       4 -83.4892       5 -82.8955
       6 -82.8945       7 -82.3363       8 -83.1953       9 -82.4210      10 -82.8977
      11 -82.4395      12 -80.9589      13 -82.5683      14 -82.2613      15 -83.0067
      16 -81.9334      17 -82.8838      18 -82.4057      19 -83.1114      20 -82.2265
      21 -82.1087      22 -83.5777      23 -81.7110      24 -82.4246      25 -82.0043
      26 -83.4547      27 -82.4521      28 -82.9574      29 -82.9319      30 -82.8752
      31 -82.2127      32 -82.3470      33 -82.2271      34 -81.4240      35 -82.2497
      36 -80.9907      37 -83.2017      38 -82.9981      39 -82.7807      40 -82.4403
      41 -83.0617      42 -82.6188      43 -82.3605      44 -83.7838      45 -82.2556
      46 -81.2566      47 -82.4935      48 -83.1594      49 -82.7824      50 -83.1374
      51 -82.2818      52 -83.2468      53 -82.4304      54 -82.5046      55 -82.3610
      56 -80.9879      57 -82.4516      58 -82.1549      59 -83.0404      60 -81.9067
      61 -83.3098      62 -82.4010      63 -83.0939      64 -82.2948      65 -82.1746
      66 -83.6473      67 -81.5862      68 -82.5667      69 -81.7864      70 -83.0812
      71 -82.5313      72 -81.8830      73 -82.7833      74 -82.8867      75 -82.2838
      76 -82.3106      77 -82.1855      78 -81.2831      79 -81.1785      80 -82.0215
      81 -82.9270      82 -82.9769      83 -83.0216      84 -82.3977      85 -82.9467
      86 -82.5555      87 -82.1692      88 -83.7496      89 -62.7763      90 -62.5964
      91 -62.6143      92 -62.8163      93 -62.9200      94 -82.4283      95 -82.3290
      96 -80.2674      97 -82.4384      98 -79.8207      99 -79.9294     100 -56.8195
     101 -56.8937     102 -56.8870     103 -56.8784     104 -88.2956     105 -88.6345
     106 -88.6394     107-111.7655     108-111.4551     109-111.3344     110-111.7370
     111-111.4266     112-111.3662
```

Mn95, 5.0 Å away, lies 2.7 V from the far atoms' median, and its moment has gone from 3.89 to 3.07 μB, so it holds a carrier. So the alignment leaves out F4, F26, F28, F35 and Mn95.

The point-charge model gives +0.200 eV for the images. Beyond 4.36 Å the 77 remaining far atoms' potentials differ from the model's by +0.162 V, with a scatter of 0.197 V. So E_corr = 0.200 − (+1)(0.162) = +0.038 eV.

E_defect − E_perfect = −991.6288 − (−1004.5352) = 12.906 eV.

With the second sampling of k the same atoms gave this.

```
   1 F= -.99163463E+03 E0= -.99163463E+03  d E =-.344274E-37  mag=    21.0000
```

There the difference is −991.6346 − (−1004.5480) = 12.913 eV. The error bar is √(0.007² + 0.197² + 0.006²), which is rounded to 0.20 eV.

Against the pure elements, with E_F = 0, E_f = 12.906 + (0.038) + (−22.533) − (−12.696) + (+1)(−0.301) = 2.81 ± 0.20 eV. It becomes 2.81 + (−18.96) − (−16.51) = 0.36 eV when fixed by the rival phases.

##### Charge 0

VASP printed this energy after each step of the relaxation, in eV, and then these last iterations.

```
   1 F= -.99158720E+03 E0= -.99158720E+03  d E =-.319861E-51  mag=    21.9999
   1 F= -.99175808E+03 E0= -.99175808E+03  d E =-.991758E+03  mag=    22.0000
   2 F= -.99181796E+03 E0= -.99181796E+03  d E =-.991818E+03  mag=    22.0000
   3 F= -.99184551E+03 E0= -.99184551E+03  d E =-.991846E+03  mag=    22.0000
   4 F= -.99186291E+03 E0= -.99186291E+03  d E =-.991863E+03  mag=    22.0000
   5 F= -.99186811E+03 E0= -.99186811E+03  d E =-.991868E+03  mag=    22.0000
   6 F= -.99186940E+03 E0= -.99186940E+03  d E =-.991869E+03  mag=    22.0000
   7 F= -.99186941E+03 E0= -.99186941E+03  d E =-.991869E+03  mag=    22.0000
   8 F= -.99187020E+03 E0= -.99187020E+03  d E =-.991870E+03  mag=    22.0000
   9 F= -.99186972E+03 E0= -.99186972E+03  d E =-.991870E+03  mag=    22.0000
  10 F= -.99187035E+03 E0= -.99187035E+03  d E =-.991870E+03  mag=    22.0000
  11 F= -.99186671E+03 E0= -.99186671E+03  d E =-.991867E+03  mag=    22.0000
  12 F= -.99187055E+03 E0= -.99187055E+03  d E =-.991871E+03  mag=    22.0000
   1 F= -.99187064E+03 E0= -.99187064E+03  d E =-.782226E-49  mag=    22.0000

       N       E                     dE             d eps       ncg     rms          rms(c)
...
DAV:   8    -0.991874529408E+03    0.20516E-02   -0.13920E-02  2712   0.386E-01    0.279E-01
DAV:   9    -0.991873640818E+03    0.88859E-03   -0.44903E-03  2456   0.207E-01    0.168E-01
DAV:  10    -0.991872776558E+03    0.86426E-03   -0.17350E-03  1960   0.168E-01    0.119E-01
DAV:  11    -0.991871240847E+03    0.15357E-02   -0.19444E-03  2056   0.355E-01    0.896E-02
DAV:  12    -0.991870642445E+03    0.59840E-03   -0.28403E-03  2032   0.250E-01    0.828E-02
DAV:  13    -0.991870641125E+03    0.13197E-05   -0.17420E-03  1792   0.106E-01
   1 F= -.99187064E+03 E0= -.99187064E+03  d E =-.782226E-49  mag=    22.0000

  free  energy   TOTEN  =      -991.87064113 eV
  energy  without entropy=     -991.87064113  energy(sigma->0) =     -991.87064113
```

At this charge every ion could keep its nominal one. It started from PET-MAD's structure, slightly shaken. In 14 steps F fell by 0.28 eV, E0 ended at −991.8706 eV, and the largest force ended at 0.095 eV/Å. The cell's moment is 22.00 μB, against 22.00 without the defect. The relaxation and the second sampling of k took 55 min of wall time on 16 CPU cores.

Its atoms are F 1 to 88, Ti 89 to 93, Mn 94 to 99, Fe 100 to 103, Zr 104 to 106 and Sn 107 to 112. These are the relaxed atoms nearest to the defect, and any others that moved far, with the moments that VASP found in their spheres.

| Atom | From the defect (Å) | Offset x, y, z (Å) | Moved (Å) | Moment (μB) |
|---|---|---|---|---|
| Ti93 (the defect's) | 0.00 | 0.00 0.00 0.00 | 0.03 | 0.00 |
| F80 | 1.80 | 0.81 1.12 1.15 | 0.16 | 0.00 |
| F43 | 1.97 | 1.60 −1.10 0.31 | 0.16 | 0.00 |
| F53 | 1.97 | −0.57 −0.68 1.76 | 0.11 | 0.00 |
| F65 | 2.01 | −2.00 −0.08 −0.10 | 0.09 | 0.00 |
| F20 | 2.02 | −0.58 1.82 −0.64 | 0.08 | 0.07 |
| F49 | 2.08 | −0.32 −0.29 −2.03 | 0.11 | 0.00 |
| F16 | 2.17 | 1.72 0.73 −1.09 | 0.06 | 0.00 |
| F69 | 2.19 | −0.47 −2.11 −0.36 | 0.05 | −0.10 |
| Zr105 | 3.45 | 3.43 −0.17 −0.33 | 0.05 | 0.00 |
| F37 | 3.72 | 1.44 −0.36 3.41 | 0.05 | 0.01 |
| Fe101 | 3.72 | −0.32 3.70 −0.26 | 0.05 | 4.51 |
| Ti92 | 3.77 | −0.38 −0.32 3.74 | 0.07 | 0.03 |
| F61 | 3.84 | −0.43 1.53 3.50 | 0.04 | 0.01 |

VASP's levels round the last filled one were these, in eV.

```
 spin component 1
 k-point     1 :       0.2300    0.2700   -0.2080
  band No.  band energies     occupation
    454      -0.9670      1.00000
    455      -0.9464      1.00000
    456      -0.9252      1.00000
    457      -0.9097      1.00000
    458      -0.7188      1.00000
    459      -0.4236      1.00000
    460       0.5388      0.00000
    461       0.5531      0.00000
    462       1.2512      0.00000
    463       1.2730      0.00000
    464       2.0000      0.00000
    465       2.0959      0.00000
 spin component 2
 k-point     1 :       0.2300    0.2700   -0.2080
  band No.  band energies     occupation
    432      -1.4345      1.00000
    433      -1.3854      1.00000
    434      -1.3043      1.00000
    435      -1.2760      1.00000
    436      -1.2233      1.00000
    437      -1.2099      1.00000
    438       2.4712      0.00000
    439       2.4791      0.00000
    440       2.5940      0.00000
    441       2.6040      0.00000
    442       2.6132      0.00000
    443       2.6343      0.00000
```

The mean potential at the atoms differs from the perfect cell's so that +0.101 eV is added to each, and the perfect cell's highest filled level, −0.296 eV, is taken away. The shares are from VASP's projections on the atoms.

| Spin | Band | Level (eV) | Filling | Atoms spanned | Largest shares |
|---|---|---|---|---|---|
| up | 459 | −0.03 | 1.00 | 11.4 | Mn95 14%, Mn96 13%, Mn98 12% |
| up | 460 | 0.94 | 0.00 | 2.7 | Mn97 60%, F66 6%, F88 6% |
| down | 437 | −0.81 | 1.00 | 5.7 | F35 29%, F56 26%, F46 10% |
| down | 438 | 2.87 | 0.00 | 5.7 | Ti93 29%, Mn94 21%, Mn97 21% |

E_defect − E_perfect = −991.8706 − (−1004.5352) = 12.665 eV.

With the second sampling of k the same atoms gave this.

```
   1 F= -.99188332E+03 E0= -.99188332E+03  d E =-.118549E-12  mag=    21.9997
```

There the difference is −991.8833 − (−1004.5480) = 12.665 eV. The error bar is √(0.000² + 0.006²), which is rounded to 0.01 eV.

Against the pure elements, with E_F = 0, E_f = 12.665 + (−22.533) − (−12.696) = 2.83 ± 0.01 eV. It becomes 2.83 + (−18.96) − (−16.51) = 0.38 eV when fixed by the rival phases.

##### Its transition levels

Its lowest states cross where E_F = (2.83 − (2.81))/1 = 0.02 eV, from +1 to 0. This leaves out charge −1, for which no run reached a usable energy, and which could add a level or replace one.

#### The Ti-on-Mn antisite, on site Mn3

##### Charge +1

VASP printed this energy after each step of the relaxation, in eV, and then these last iterations.

```
   1 F= -.10091495E+04 E0= -.10091495E+04  d E =-.727406E-39  mag=    18.0006
   1 F= -.10099101E+04 E0= -.10099101E+04  d E =-.100991E+04  mag=    18.0000
   2 F= -.10103494E+04 E0= -.10103494E+04  d E =-.101035E+04  mag=    18.0000
   3 F= -.10104658E+04 E0= -.10104658E+04  d E =-.101047E+04  mag=    18.0000
   4 F= -.10105082E+04 E0= -.10105082E+04  d E =-.101051E+04  mag=    18.0000
   5 F= -.10105149E+04 E0= -.10105149E+04  d E =-.101051E+04  mag=    18.0000
   6 F= -.10105208E+04 E0= -.10105208E+04  d E =-.101052E+04  mag=    18.0000
   7 F= -.10105225E+04 E0= -.10105225E+04  d E =-.101052E+04  mag=    18.0000
   8 F= -.10105229E+04 E0= -.10105229E+04  d E =-.101052E+04  mag=    18.0000
   9 F= -.10105212E+04 E0= -.10105212E+04  d E =-.101052E+04  mag=    18.0000
  10 F= -.10105233E+04 E0= -.10105233E+04  d E =-.101052E+04  mag=    18.0000
  11 F= -.10105172E+04 E0= -.10105172E+04  d E =-.101052E+04  mag=    18.0000
  12 F= -.10105235E+04 E0= -.10105235E+04  d E =-.101052E+04  mag=    18.0000
  13 F= -.10105237E+04 E0= -.10105237E+04  d E =-.101052E+04  mag=    18.0000
   1 F= -.10105246E+04 E0= -.10105246E+04  d E =-.540772E-46  mag=    18.0000

       N       E                     dE             d eps       ncg     rms          rms(c)
...
DAV:   4    -0.101053073442E+04    0.45121E-01   -0.64800E-02  2288   0.104E+00    0.555E-01
DAV:   5    -0.101052697184E+04    0.37626E-02   -0.51759E-02  2296   0.578E-01    0.377E-01
DAV:   6    -0.101052650506E+04    0.46678E-03   -0.64177E-03  2416   0.201E-01    0.291E-01
DAV:   7    -0.101052519709E+04    0.13080E-02   -0.32480E-03  1936   0.172E-01    0.158E-01
DAV:   8    -0.101052485325E+04    0.34384E-03   -0.20295E-03  1976   0.133E-01    0.106E-01
DAV:   9    -0.101052464992E+04    0.20332E-03   -0.47647E-04  1088   0.935E-02
   1 F= -.10105246E+04 E0= -.10105246E+04  d E =-.540772E-46  mag=    18.0000

  free  energy   TOTEN  =     -1010.52464992 eV
  energy  without entropy=    -1010.52464992  energy(sigma->0) =    -1010.52464992
```

It has 1 hole more than the nominal charges would give. It started from the perfect crystal's positions, with the bonds round one or two ions bent to hold the extra charge, slightly shaken. In 15 steps F fell by 1.38 eV, E0 ended at −1010.5246 eV, and the largest force ended at 0.056 eV/Å. The cell's moment is 18.00 μB, against 22.00 without the defect. The relaxation and the second sampling of k took 85 min of wall time on 16 CPU cores.

Its atoms are F 1 to 88, Ti 89 to 93, Mn 94 to 98, Fe 99 to 102, Zr 103 to 106 and Sn 107 to 112. These are the relaxed atoms nearest to the defect, and any others that moved far, with the moments that VASP found in their spheres.

| Atom | From the defect (Å) | Offset x, y, z (Å) | Moved (Å) | Moment (μB) |
|---|---|---|---|---|
| Ti93 (the defect's) | 0.00 | 0.00 0.00 0.00 | 0.04 | 0.01 |
| F46 | 1.74 | −0.06 0.08 1.74 | 0.13 | 0.00 |
| F72 | 1.84 | 0.07 −1.82 −0.25 | 0.15 | 0.01 |
| F81 | 1.89 | −1.88 −0.06 −0.20 | 0.10 | 0.00 |
| F59 | 1.90 | 1.90 0.03 0.08 | 0.10 | 0.00 |
| F86 | 1.95 | 0.24 0.20 −1.92 | 0.04 | 0.00 |
| F83 | 1.97 | −0.07 1.97 −0.15 | 0.07 | 0.00 |
| F67 | 3.35 | −1.64 −1.97 2.15 | 0.14 | 0.00 |
| F34 | 3.50 | −1.95 1.91 2.19 | 0.02 | 0.00 |
| F56 | 3.65 | 1.99 1.90 2.40 | 0.03 | −0.01 |
| F45 | 3.73 | 1.82 −2.18 2.43 | 0.03 | 0.01 |
| F36 | 3.77 | −2.47 1.47 −2.43 | 0.02 | 0.00 |
| F87 | 3.78 | −1.64 −0.84 −3.30 | 0.04 | 0.00 |
| Ti90 | 3.82 | −3.82 −0.06 0.14 | 0.05 | 0.02 |

VASP's levels round the last filled one were these, in eV.

```
 spin component 1
 k-point     1 :       0.2300    0.2700   -0.2080
  band No.  band energies     occupation
    451      -0.9974      1.00000
    452      -0.9500      1.00000
    453      -0.8647      1.00000
    454      -0.8372      1.00000
    455      -0.8131      1.00000
    456      -0.6377      1.00000
    457       0.7431      0.00000
    458       0.7623      0.00000
    459       1.4397      0.00000
    460       1.4640      0.00000
    461       2.0519      0.00000
    462       2.1458      0.00000
 spin component 2
 k-point     1 :       0.2300    0.2700   -0.2080
  band No.  band energies     occupation
    433      -1.3127      1.00000
    434      -1.3115      1.00000
    435      -1.2676      1.00000
    436      -1.1769      1.00000
    437      -1.1429      1.00000
    438      -1.0839      1.00000
    439       2.3910      0.00000
    440       2.6750      0.00000
    441       2.7549      0.00000
    442       2.7757      0.00000
    443       2.7922      0.00000
    444       2.8039      0.00000
```

The mean potential at the atoms differs from the perfect cell's so that +0.027 eV is added to each, and the perfect cell's highest filled level, −0.296 eV, is taken away. The shares are from VASP's projections on the atoms.

| Spin | Band | Level (eV) | Filling | Atoms spanned | Largest shares |
|---|---|---|---|---|---|
| up | 456 | −0.32 | 1.00 | 7 | Mn95 23%, Mn96 20%, F28 14% |
| up | 457 | 1.07 | 0.00 | 2.6 | Mn94 61%, F22 6%, F44 6% |
| down | 438 | −0.76 | 1.00 | 3.9 | F12 45%, F2 21%, F79 7% |
| down | 439 | 2.71 | 0.00 | 3.6 | Ti93 46%, Ti92 19%, Ti89 16% |

VASP's potentials at the atoms were these, in eV.

```
       1 -82.1597       2 -81.0833       3 -82.3359       4 -82.7482       5 -82.8153
       6 -82.8403       7 -82.1546       8 -83.1254       9 -82.3610      10 -82.3838
      11 -82.3191      12 -80.8715      13 -82.4045      14 -82.1585      15 -83.0120
      16 -81.9340      17 -82.7758      18 -82.3053      19 -83.0175      20 -82.1909
      21 -82.1932      22 -83.5456      23 -81.5243      24 -82.3766      25 -81.9200
      26 -82.8402      27 -82.3950      28 -81.7260      29 -82.6894      30 -82.8077
      31 -82.2105      32 -82.1776      33 -82.1055      34 -81.3554      35 -81.0400
      36 -80.9345      37 -83.0966      38 -82.8677      39 -82.7794      40 -82.2891
      41 -82.9127      42 -82.3683      43 -82.1606      44 -83.6800      45 -82.1809
      46 -82.5144      47 -82.2736      48 -82.9318      49 -82.7882      50 -82.9789
      51 -82.1690      52 -83.1337      53 -82.3903      54 -82.5169      55 -82.3359
      56 -80.9162      57 -82.2764      58 -82.1908      59 -83.3092      60 -81.9456
      61 -82.9254      62 -82.3393      63 -83.0147      64 -82.1948      65 -82.2224
      66 -83.4991      67 -81.6412      68 -82.4284      69 -81.9581      70 -82.8199
      71 -82.3792      72 -82.8615      73 -82.7633      74 -82.8270      75 -82.1849
      76 -82.1894      77 -82.1087      78 -81.3155      79 -81.1927      80 -80.9726
      81 -83.3576      82 -82.9148      83 -83.0186      84 -82.3518      85 -82.9559
      86 -82.5753      87 -82.1749      88 -83.6963      89 -62.5848      90 -62.4935
      91 -62.4208      92 -62.5876      93 -62.7098      94 -82.3365      95 -79.6354
      96 -79.7449      97 -82.3496      98 -79.8841      99 -56.7307     100 -56.7246
     101 -56.7125     102 -56.7330     103 -88.1800     104 -88.4936     105 -88.1990
     106 -88.4821     107-111.6559     108-111.3813     109-111.2659     110-111.6884
     111-111.3635     112-111.2734
```

The point-charge model gives +0.200 eV for the images. Beyond 4.36 Å the 77 far atoms' potentials differ from the model's by +0.023 V, with a scatter of 0.098 V. So E_corr = 0.200 − (+1)(0.023) = +0.177 eV.

E_defect − E_perfect = −1010.5246 − (−1004.5352) = −5.989 eV.

With the second sampling of k the same atoms gave this.

```
   1 F= -.10105361E+04 E0= -.10105361E+04  d E =-.177571E-42  mag=    17.9999
```

There the difference is −1010.5361 − (−1004.5480) = −5.988 eV. The error bar is √(0.001² + 0.098² + 0.001²), which is rounded to 0.10 eV.

Against the pure elements, with E_F = 0, E_f = −5.989 + (0.177) − (−12.696) + (−11.880) + (+1)(−0.301) = −5.30 ± 0.10 eV. It becomes −5.30 − (−16.51) + (−11.29) = −0.08 eV when fixed by the rival phases.

##### Charge 0

VASP printed this energy after each step of the relaxation, in eV, and then these last iterations.

```
   1 F= -.10090852E+04 E0= -.10090801E+04  d E =-.102366E-01  mag=    19.0000
   1 F= -.10099505E+04 E0= -.10099490E+04  d E =-.100995E+04  mag=    19.0000
   2 F= -.10098787E+04 E0= -.10098774E+04  d E =-.100988E+04  mag=    19.0000
   3 F= -.10103168E+04 E0= -.10103154E+04  d E =-.101032E+04  mag=    19.0000
   4 F= -.10102520E+04 E0= -.10102520E+04  d E =-.101025E+04  mag=    19.0000
   5 F= -.10104546E+04 E0= -.10104546E+04  d E =-.101045E+04  mag=    19.0000
   6 F= -.10104623E+04 E0= -.10104623E+04  d E =-.101046E+04  mag=    19.0000
   7 F= -.10105376E+04 E0= -.10105376E+04  d E =-.101054E+04  mag=    19.0000
   8 F= -.10105475E+04 E0= -.10105475E+04  d E =-.101055E+04  mag=    19.0000
   9 F= -.10105503E+04 E0= -.10105503E+04  d E =-.101055E+04  mag=    19.0000
  10 F= -.10105760E+04 E0= -.10105760E+04  d E =-.101058E+04  mag=    19.0000
  11 F= -.10105947E+04 E0= -.10105947E+04  d E =-.101059E+04  mag=    19.0000
  12 F= -.10106156E+04 E0= -.10106156E+04  d E =-.101062E+04  mag=    19.0000
  13 F= -.10106296E+04 E0= -.10106296E+04  d E =-.101063E+04  mag=    19.0000
  14 F= -.10106359E+04 E0= -.10106359E+04  d E =-.101064E+04  mag=    19.0000
  15 F= -.10106391E+04 E0= -.10106391E+04  d E =-.101064E+04  mag=    19.0000
  16 F= -.10106388E+04 E0= -.10106388E+04  d E =-.101064E+04  mag=    19.0000
  17 F= -.10106413E+04 E0= -.10106413E+04  d E =-.101064E+04  mag=    19.0000
  18 F= -.10095008E+04 E0= -.10095008E+04  d E =-.100950E+04  mag=    19.0000
  19 F= -.10106239E+04 E0= -.10106239E+04  d E =-.101062E+04  mag=    19.0000
  20 F= -.10106387E+04 E0= -.10106387E+04  d E =-.101064E+04  mag=    19.0000
  21 F= -.10106404E+04 E0= -.10106404E+04  d E =-.101064E+04  mag=    19.0000
   1 F= -.10106411E+04 E0= -.10106411E+04  d E =-.111613E-53  mag=    19.0000

       N       E                     dE             d eps       ncg     rms          rms(c)
DAV:   1    -0.101064107788E+04   -0.10106E+04   -0.27765E-05   960   0.117E-02    0.112E-02
DAV:   2    -0.101064107778E+04    0.98094E-07   -0.45321E-06   948   0.596E-03    0.937E-03
DAV:   3    -0.101064107803E+04   -0.25266E-06   -0.14677E-06   948   0.315E-03
   1 F= -.10106411E+04 E0= -.10106411E+04  d E =-.111613E-53  mag=    19.0000

  free  energy   TOTEN  =     -1010.64107803 eV
  energy  without entropy=    -1010.64107803  energy(sigma->0) =    -1010.64107803
```

At this charge every ion could keep its nominal one. It started from PET-MAD's structure, slightly shaken. In 23 steps F fell by 1.56 eV, E0 ended at −1010.6411 eV, and the largest force ended at 0.160 eV/Å. The cell's moment is 19.00 μB, against 22.00 without the defect. The relaxation and the second sampling of k took 148 min of wall time on 16 CPU cores.

Its atoms are F 1 to 88, Ti 89 to 93, Mn 94 to 98, Fe 99 to 102, Zr 103 to 106 and Sn 107 to 112. These are the relaxed atoms nearest to the defect, and any others that moved far, with the moments that VASP found in their spheres.

| Atom | From the defect (Å) | Offset x, y, z (Å) | Moved (Å) | Moment (μB) |
|---|---|---|---|---|
| Ti93 (the defect's) | 0.00 | 0.00 0.00 0.00 | 0.03 | 0.01 |
| F46 | 1.74 | −0.08 0.09 1.73 | 0.14 | 0.00 |
| F72 | 1.84 | 0.05 −1.82 −0.25 | 0.15 | 0.01 |
| F81 | 1.90 | −1.89 −0.04 −0.20 | 0.10 | 0.00 |
| F59 | 1.90 | 1.90 0.02 0.08 | 0.10 | 0.00 |
| F86 | 1.95 | 0.22 0.19 −1.92 | 0.02 | 0.00 |
| F83 | 1.98 | −0.06 1.97 −0.16 | 0.06 | 0.00 |
| F67 | 3.39 | −1.69 −1.97 2.18 | 0.10 | 0.00 |
| F34 | 3.51 | −1.98 1.90 2.19 | 0.03 | 0.00 |
| F45 | 3.63 | 1.81 −2.11 2.34 | 0.12 | −0.03 |
| F56 | 3.69 | 2.03 1.99 2.34 | 0.12 | 0.00 |
| F36 | 3.77 | −2.49 1.47 −2.42 | 0.03 | 0.00 |
| F87 | 3.79 | −1.66 −0.84 −3.30 | 0.03 | 0.00 |
| Ti90 | 3.82 | −3.82 −0.05 0.13 | 0.04 | 0.02 |

VASP's levels round the last filled one were these, in eV.

```
 spin component 1
 k-point     1 :       0.2300    0.2700   -0.2080
  band No.  band energies     occupation
    452      -0.9038      1.00000
    453      -0.8933      1.00000
    454      -0.8273      1.00000
    455      -0.7274      1.00000
    456      -0.6448      1.00000
    457      -0.5608      1.00000
    458       0.8496      0.00000
    459       1.4609      0.00000
    460       1.9426      0.00000
    461       2.0503      0.00000
    462       2.2684      0.00000
    463       2.3795      0.00000
 spin component 2
 k-point     1 :       0.2300    0.2700   -0.2080
  band No.  band energies     occupation
    433      -1.2739      1.00000
    434      -1.2063      1.00000
    435      -1.1665      1.00000
    436      -1.1393      1.00000
    437      -1.0253      1.00000
    438      -0.9387      1.00000
    439       2.2445      0.00000
    440       2.6126      0.00000
    441       2.7427      0.00000
    442       2.7589      0.00000
    443       2.7713      0.00000
    444       2.7876      0.00000
```

The mean potential at the atoms differs from the perfect cell's so that −0.038 eV is added to each, and the perfect cell's highest filled level, −0.296 eV, is taken away. The shares are from VASP's projections on the atoms.

| Spin | Band | Level (eV) | Filling | Atoms spanned | Largest shares |
|---|---|---|---|---|---|
| up | 457 | −0.30 | 1.00 | 4.6 | Mn97 43%, F74 9%, F56 8% |
| up | 458 | 1.11 | 0.00 | 2.2 | Mn94 66%, F22 7%, F44 7% |
| down | 438 | −0.68 | 1.00 | 2.2 | F56 66%, F35 10%, F74 7% |
| down | 439 | 2.50 | 0.00 | 3.5 | Ti93 46%, Ti92 20%, Ti89 15% |

E_defect − E_perfect = −1010.6411 − (−1004.5352) = −6.106 eV.

With the second sampling of k the same atoms gave this.

```
   1 F= -.10106566E+04 E0= -.10106566E+04  d E =-.805874E-17  mag=    19.0000
```

There the difference is −1010.6567 − (−1004.5480) = −6.109 eV. The error bar is √(0.003² + 0.006²), which is rounded to 0.01 eV.

Against the pure elements, with E_F = 0, E_f = −6.106 − (−12.696) + (−11.880) = −5.29 ± 0.01 eV. It becomes −5.29 − (−16.51) + (−11.29) = −0.07 eV when fixed by the rival phases.

##### Charge −1

VASP printed this energy after each step of the relaxation, in eV, and then these last iterations.

```
   1 F= -.10059238E+04 E0= -.10059173E+04  d E =-.129775E-01  mag=    18.4138
   1 F= -.10097193E+04 E0= -.10097193E+04  d E =-.100972E+04  mag=    20.0000
   2 F= -.10089415E+04 E0= -.10089415E+04  d E =-.100894E+04  mag=    20.0000
   3 F= -.10104810E+04 E0= -.10104810E+04  d E =-.101048E+04  mag=    20.0000
   4 F= -.10106010E+04 E0= -.10106010E+04  d E =-.101060E+04  mag=    20.0000
   5 F= -.10106539E+04 E0= -.10106539E+04  d E =-.101065E+04  mag=    20.0000
   6 F= -.10106716E+04 E0= -.10106716E+04  d E =-.101067E+04  mag=    20.0000
   7 F= -.10106821E+04 E0= -.10106821E+04  d E =-.101068E+04  mag=    20.0000
   8 F= -.10106868E+04 E0= -.10106868E+04  d E =-.101069E+04  mag=    20.0000
   9 F= -.10106656E+04 E0= -.10106656E+04  d E =-.101067E+04  mag=    20.0000
  10 F= -.10106911E+04 E0= -.10106911E+04  d E =-.101069E+04  mag=    20.0000
  11 F= -.10106893E+04 E0= -.10106893E+04  d E =-.101069E+04  mag=    20.0000
  12 F= -.10106949E+04 E0= -.10106949E+04  d E =-.101069E+04  mag=    20.0000
  13 F= -.10106964E+04 E0= -.10106964E+04  d E =-.101070E+04  mag=    20.0000
  14 F= -.10106936E+04 E0= -.10106936E+04  d E =-.101069E+04  mag=    20.0000
  15 F= -.10106971E+04 E0= -.10106971E+04  d E =-.101070E+04  mag=    20.0000
  16 F= -.10106708E+04 E0= -.10106708E+04  d E =-.101067E+04  mag=    20.0000
  17 F= -.10106967E+04 E0= -.10106967E+04  d E =-.101070E+04  mag=    20.0000
   1 F= -.10106937E+04 E0= -.10106937E+04  d E =-.178035E-44  mag=    20.0000

       N       E                     dE             d eps       ncg     rms          rms(c)
DAV:   1    -0.101069371544E+04   -0.10107E+04   -0.26226E-04  1008   0.352E-02    0.207E-02
DAV:   2    -0.101069372062E+04   -0.51755E-05   -0.73850E-05   960   0.221E-02    0.118E-02
DAV:   3    -0.101069372417E+04   -0.35497E-05   -0.30517E-05   936   0.138E-02
   1 F= -.10106937E+04 E0= -.10106937E+04  d E =-.178035E-44  mag=    20.0000

  free  energy   TOTEN  =     -1010.69372417 eV
  energy  without entropy=    -1010.69372417  energy(sigma->0) =    -1010.69372417
```

It has 1 electron more than the nominal charges would give. It started from the perfect crystal's positions, with the bonds round one or two ions bent to hold the extra charge, slightly shaken. In 19 steps F fell by 4.77 eV, E0 ended at −1010.6937 eV, and the largest force ended at 0.098 eV/Å. The cell's moment is 20.00 μB, against 22.00 without the defect. The relaxation and the second sampling of k took 133 min of wall time on 16 CPU cores.

Its atoms are F 1 to 88, Ti 89 to 93, Mn 94 to 98, Fe 99 to 102, Zr 103 to 106 and Sn 107 to 112. These are the relaxed atoms nearest to the defect, and any others that moved far, with the moments that VASP found in their spheres.

| Atom | From the defect (Å) | Offset x, y, z (Å) | Moved (Å) | Moment (μB) |
|---|---|---|---|---|
| Ti93 (the defect's) | 0.00 | 0.00 0.00 0.00 | 0.03 | 0.01 |
| F46 | 1.73 | −0.05 0.12 1.73 | 0.17 | 0.00 |
| F72 | 1.84 | 0.07 −1.82 −0.25 | 0.14 | 0.01 |
| F81 | 1.90 | −1.89 −0.05 −0.19 | 0.09 | 0.00 |
| F59 | 1.90 | 1.90 0.03 0.06 | 0.12 | 0.00 |
| F86 | 1.95 | 0.23 0.19 −1.92 | 0.03 | 0.00 |
| F83 | 1.98 | −0.07 1.97 −0.17 | 0.06 | 0.00 |
| F67 | 3.32 | −1.55 −1.98 2.17 | 0.21 | 0.00 |
| F34 | 3.48 | −1.95 1.87 2.19 | 0.05 | 0.00 |
| F45 | 3.63 | 1.81 −2.10 2.34 | 0.13 | −0.03 |
| F56 | 3.64 | 1.98 1.99 2.32 | 0.14 | 0.00 |
| F36 | 3.76 | −2.49 1.46 −2.41 | 0.03 | 0.00 |
| F87 | 3.79 | −1.65 −0.84 −3.31 | 0.03 | 0.00 |
| Ti90 | 3.83 | −3.82 −0.05 0.15 | 0.05 | 0.02 |

VASP's levels round the last filled one were these, in eV.

```
 spin component 1
 k-point     1 :       0.2300    0.2700   -0.2080
  band No.  band energies     occupation
    453      -0.8169      1.00000
    454      -0.7658      1.00000
    455      -0.6928      1.00000
    456      -0.6120      1.00000
    457      -0.5317      1.00000
    458      -0.5076      1.00000
    459       1.8899      0.00000
    460       1.9633      0.00000
    461       2.1534      0.00000
    462       2.3256      0.00000
    463       2.4416      0.00000
    464       2.4985      0.00000
 spin component 2
 k-point     1 :       0.2300    0.2700   -0.2080
  band No.  band energies     occupation
    433      -1.1674      1.00000
    434      -1.1449      1.00000
    435      -1.1201      1.00000
    436      -1.0742      1.00000
    437      -0.9123      1.00000
    438      -0.8467      1.00000
    439       2.1242      0.00000
    440       2.4944      0.00000
    441       2.6398      0.00000
    442       2.6805      0.00000
    443       2.7299      0.00000
    444       2.7800      0.00000
```

The mean potential at the atoms differs from the perfect cell's so that −0.104 eV is added to each, and the perfect cell's highest filled level, −0.296 eV, is taken away. The shares are from VASP's projections on the atoms.

| Spin | Band | Level (eV) | Filling | Atoms spanned | Largest shares |
|---|---|---|---|---|---|
| up | 458 | −0.32 | 1.00 | 6.5 | Mn94 35%, Mn97 9%, F30 8% |
| up | 459 | 2.08 | 0.00 | 6.3 | Mn96 28%, Mn98 19%, Mn95 18% |
| down | 438 | −0.65 | 1.00 | 2.1 | F12 68%, F79 7%, F2 5% |
| down | 439 | 2.32 | 0.00 | 3.4 | Ti93 48%, Ti92 18%, Ti89 15% |

VASP's potentials at the atoms were these, in eV.

```
       1 -80.9324       2 -81.2349       3 -82.4865       4 -82.9650       5 -82.7675
       6 -83.1496       7 -82.2171       8 -82.6923       9 -82.5593      10 -82.4743
      11 -82.0648      12 -80.5449      13 -82.6368      14 -82.2762      15 -83.2962
      16 -82.0692      17 -83.0715      18 -82.1998      19 -82.0950      20 -82.3233
      21 -82.3475      22 -82.3558      23 -81.0852      24 -82.6501      25 -82.0521
      26 -83.0824      27 -82.1815      28 -81.9429      29 -82.2878      30 -81.7742
      31 -82.3054      32 -82.2642      33 -81.8708      34 -81.2186      35 -81.1581
      36 -81.1252      37 -83.3494      38 -82.5373      39 -83.0434      40 -82.0926
      41 -82.5149      42 -82.4792      43 -82.3334      44 -82.5711      45 -81.0345
      46 -82.7460      47 -82.3849      48 -83.1983      49 -82.7200      50 -83.2273
      51 -82.2585      52 -82.6981      53 -82.6072      54 -82.6282      55 -82.0727
      56 -80.6062      57 -82.5252      58 -82.3183      59 -83.6022      60 -82.0562
      61 -83.1646      62 -82.2583      63 -82.1089      64 -82.3381      65 -82.3894
      66 -82.3261      67 -81.2334      68 -82.6761      69 -82.0769      70 -83.0567
      71 -82.1622      72 -83.1422      73 -82.3512      74 -81.8360      75 -82.3053
      76 -82.2653      77 -81.8879      78 -81.1582      79 -81.3355      80 -81.1046
      81 -83.6587      82 -82.5936      83 -83.2839      84 -82.1753      85 -82.5494
      86 -82.7416      87 -82.3276      88 -82.5881      89 -62.8042      90 -62.7348
      91 -62.6353      92 -62.8112      93 -62.9459      94 -79.4590      95 -79.7809
      96 -79.9091      97 -79.5227      98 -80.0576      99 -56.7709     100 -56.7287
     101 -56.7297     102 -56.7770     103 -88.3326     104 -88.5194     105 -88.3243
     106 -88.5593     107-110.9714     108-111.1178     109-111.0058     110-111.0011
     111-111.1027     112-111.0366
```

Mn94, 7.2 Å away, lies 2.9 V from the far atoms' median, and its moment has gone from 3.00 to 3.88 μB, so it holds a carrier. So the alignment leaves out F1, F19, F22, F29, F30, F44 and Mn94. Mn97, 4.9 Å away, lies 2.7 V from the far atoms' median, and its moment has gone from 3.00 to 3.88 μB, so it holds a carrier. So the alignment leaves out F63, F66, F73, F88 and Mn97. F46, 1.7 Å away, lies 2.4 V from the far atoms' median. So the alignment leaves out F52 and F55.

The point-charge model gives +0.200 eV for the images. Beyond 4.36 Å the 63 remaining far atoms' potentials differ from the model's by −0.157 V, with a scatter of 0.346 V. So E_corr = 0.200 − (−1)(−0.157) = +0.043 eV.

E_defect − E_perfect = −1010.6937 − (−1004.5352) = −6.158 eV.

With the second sampling of k the same atoms gave this.

```
   1 F= -.10107160E+04 E0= -.10107160E+04  d E =-.901077E-22  mag=    20.0000
```

There the difference is −1010.7160 − (−1004.5480) = −6.168 eV. The error bar is √(0.009² + 0.346² + 0.006²), which is rounded to 0.35 eV.

Against the pure elements, with E_F = 0, E_f = −6.158 + (0.043) − (−12.696) + (−11.880) + (−1)(−0.301) = −5.00 ± 0.35 eV. It becomes −5.00 − (−16.51) + (−11.29) = 0.22 eV when fixed by the rival phases.

##### Its transition levels

Its lowest states cross where E_F = (−5.29 − (−5.30))/1 = 0.01 eV, from +1 to 0 and E_F = (−5.00 − (−5.29))/1 = 0.29 eV, from 0 to −1.

#### The Ti-on-Fe antisite, on site Fe1

##### Charge +2

VASP printed this energy after each step of the relaxation, in eV, and then these last iterations.

```
   1 F= -.10096337E+04 E0= -.10096337E+04  d E =-.459019E-13  mag=    26.0001
   1 F= -.10102139E+04 E0= -.10102139E+04  d E =-.101021E+04  mag=    25.9985
   2 F= -.10105467E+04 E0= -.10105467E+04  d E =-.101055E+04  mag=    25.9929
   3 F= -.10105915E+04 E0= -.10105915E+04  d E =-.101059E+04  mag=    25.9925
   4 F= -.10106294E+04 E0= -.10106294E+04  d E =-.101063E+04  mag=    25.9996
   5 F= -.10106332E+04 E0= -.10106332E+04  d E =-.101063E+04  mag=    26.0001
   6 F= -.10106408E+04 E0= -.10106408E+04  d E =-.101064E+04  mag=    26.0006
   7 F= -.10106461E+04 E0= -.10106461E+04  d E =-.101065E+04  mag=    25.9988
   8 F= -.10106442E+04 E0= -.10106442E+04  d E =-.101064E+04  mag=    26.0001
   9 F= -.10107093E+04 E0= -.10107093E+04  d E =-.101071E+04  mag=    25.9987
  10 F= -.10106453E+04 E0= -.10106453E+04  d E =-.101065E+04  mag=    26.0003
  11 F= -.10108137E+04 E0= -.10108137E+04  d E =-.101081E+04  mag=    26.0002
  12 F= -.10107756E+04 E0= -.10107756E+04  d E =-.101078E+04  mag=    26.0003
  13 F= -.10108463E+04 E0= -.10108463E+04  d E =-.101085E+04  mag=    26.0005
  14 F= -.10108494E+04 E0= -.10108494E+04  d E =-.101085E+04  mag=    26.0006
  15 F= -.10108510E+04 E0= -.10108510E+04  d E =-.101085E+04  mag=    25.9998
  16 F= -.10108489E+04 E0= -.10108489E+04  d E =-.101085E+04  mag=    25.9998
  17 F= -.10108530E+04 E0= -.10108530E+04  d E =-.101085E+04  mag=    26.0000
  18 F= -.10108504E+04 E0= -.10108504E+04  d E =-.101085E+04  mag=    26.0002
  19 F= -.10108532E+04 E0= -.10108532E+04  d E =-.101085E+04  mag=    25.9999
   1 F= -.10108532E+04 E0= -.10108532E+04  d E =-.111047E-12  mag=    26.0000
   1 F= -.10108253E+04 E0= -.10108253E+04  d E =-.125839E-12  mag=    26.0000
   1 F= -.10108532E+04 E0= -.10108532E+04  d E =-.213170E-21  mag=    26.0000

       N       E                     dE             d eps       ncg     rms          rms(c)
...
DAV:  10    -0.101087133484E+04    0.19162E-01   -0.32609E-02  2736   0.897E-01    0.377E-01
DAV:  11    -0.101086025988E+04    0.11075E-01   -0.18112E-02  2768   0.715E-01    0.280E-01
DAV:  12    -0.101085502725E+04    0.52326E-02   -0.11996E-02  2664   0.512E-01    0.212E-01
DAV:  13    -0.101085324011E+04    0.17871E-02   -0.66525E-03  2432   0.378E-01    0.199E-01
DAV:  14    -0.101085324592E+04   -0.58053E-05   -0.84859E-03  2544   0.251E-01    0.220E-01
DAV:  15    -0.101085323203E+04    0.13894E-04   -0.97495E-04  1504   0.768E-02
   1 F= -.10108532E+04 E0= -.10108532E+04  d E =-.213170E-21  mag=    26.0000

  free  energy   TOTEN  =     -1010.85323203 eV
  energy  without entropy=    -1010.85323203  energy(sigma->0) =    -1010.85323203
```

At this charge every ion could keep its nominal one. It started from the perfect crystal's positions, slightly shaken. In 23 steps F fell by 1.22 eV, E0 ended at −1010.8532 eV, and the largest force ended at 0.127 eV/Å. The cell's moment is 26.00 μB, against 22.00 without the defect. The relaxation and the second sampling of k took 102 min of wall time on 16 CPU cores.

Its atoms are F 1 to 88, Ti 89 to 93, Mn 94 to 99, Fe 100 to 102, Zr 103 to 106 and Sn 107 to 112. These are the relaxed atoms nearest to the defect, and any others that moved far, with the moments that VASP found in their spheres.

| Atom | From the defect (Å) | Offset x, y, z (Å) | Moved (Å) | Moment (μB) |
|---|---|---|---|---|
| Ti93 (the defect's) | 0.00 | 0.00 0.00 0.00 | 0.02 | 0.01 |
| F47 | 1.84 | 0.09 0.13 1.83 | 0.06 | 0.00 |
| F25 | 1.84 | −0.27 1.81 −0.20 | 0.09 | 0.00 |
| F7 | 1.87 | −1.85 −0.30 0.01 | 0.07 | 0.04 |
| F14 | 1.89 | 0.29 −1.85 0.20 | 0.05 | 0.00 |
| F76 | 1.89 | 1.86 0.24 −0.28 | 0.07 | 0.04 |
| F82 | 1.99 | −0.14 −0.21 −1.97 | 0.05 | 0.00 |
| F87 | 3.50 | 1.93 2.89 0.44 | 0.08 | 0.00 |
| F16 | 3.63 | −1.70 −3.07 −0.92 | 0.06 | 0.00 |
| F18 | 3.76 | 0.77 −3.14 −1.92 | 0.07 | 0.00 |
| F31 | 3.82 | −3.37 1.79 0.16 | 0.06 | 0.07 |
| Fe101 | 3.85 | −3.85 −0.05 −0.12 | 0.06 | 4.53 |
| F9 | 3.86 | −0.25 3.28 2.03 | 0.15 | 0.00 |
| Fe102 | 3.88 | 3.87 0.01 −0.11 | 0.05 | 4.53 |

VASP's levels round the last filled one were these, in eV.

```
 spin component 1
 k-point     1 :       0.2300    0.2700   -0.2080
  band No.  band energies     occupation
    457      -0.9659      1.00000
    458      -0.9286      1.00000
    459      -0.8574      1.00000
    460      -0.7947      1.00000
    461      -0.7612      1.00000
    462      -0.6672      1.00000
    463       0.8071      0.00000
    464       0.8107      0.00000
    465       0.8577      0.00000
    466       1.4473      0.00000
    467       1.5006      0.00000
    468       1.5438      0.00000
 spin component 2
 k-point     1 :       0.2300    0.2700   -0.2080
  band No.  band energies     occupation
    431      -1.2815      1.00000
    432      -1.2431      1.00000
    433      -1.2025      1.00000
    434      -1.1235      1.00000
    435      -1.0323      1.00000
    436      -1.0054      1.00000
    437       2.3748      0.00000
    438       2.4851      0.00000
    439       2.5205      0.00000
    440       2.5782      0.00000
    441       2.6347      0.00000
    442       2.7097      0.00000
```

The mean potential at the atoms differs from the perfect cell's so that +0.062 eV is added to each, and the perfect cell's highest filled level, −0.296 eV, is taken away. The shares are from VASP's projections on the atoms.

| Spin | Band | Level (eV) | Filling | Atoms spanned | Largest shares |
|---|---|---|---|---|---|
| up | 462 | −0.31 | 1.00 | 7 | F35 25%, Mn95 18%, Mn96 14% |
| up | 463 | 1.17 | 0.00 | 4.9 | Mn94 32%, Mn99 30%, F72 5% |
| down | 436 | −0.65 | 1.00 | 4.4 | F12 41%, F2 17%, F56 12% |
| down | 437 | 2.73 | 0.00 | 2.4 | Ti93 62%, Fe101 16%, Fe102 11% |

VASP's potentials at the atoms were these, in eV.

```
       1 -82.1043       2 -81.0569       3 -82.2328       4 -82.8411       5 -82.7986
       6 -82.8358       7 -83.0121       8 -83.0044       9 -82.3899      10 -82.4606
      11 -82.1961      12 -80.7844      13 -82.3353      14 -82.8971      15 -82.8677
      16 -81.9353      17 -82.7392      18 -82.3091      19 -82.9010      20 -82.2678
      21 -82.2597      22 -83.4803      23 -81.3852      24 -82.3574      25 -82.8516
      26 -82.7558      27 -82.2970      28 -81.7109      29 -82.6920      30 -82.7126
      31 -82.4171      32 -82.4011      33 -82.0003      34 -81.1750      35 -81.0203
      36 -81.1372      37 -82.9451      38 -82.7347      39 -82.7886      40 -82.2673
      41 -82.7944      42 -82.4363      43 -82.1676      44 -83.5535      45 -82.0992
      46 -82.0232      47 -83.1743      48 -82.9035      49 -82.6937      50 -82.8437
      51 -82.3748      52 -83.0514      53 -82.3560      54 -82.5912      55 -82.1827
      56 -80.7456      57 -82.7048      58 -82.1819      59 -83.2347      60 -81.8732
      61 -82.8219      62 -82.2466      63 -82.8817      64 -82.3750      65 -82.1546
      66 -83.3639      67 -81.5601      68 -82.3404      69 -81.9443      70 -82.9801
      71 -82.2430      72 -82.7044      73 -82.7410      74 -82.6855      75 -82.3153
      76 -82.9676      77 -81.9659      78 -81.2019      79 -81.2188      80 -80.9395
      81 -83.2389      82 -83.3243      83 -82.9772      84 -82.2942      85 -82.8956
      86 -82.6150      87 -82.2577      88 -83.6387      89 -62.5420      90 -62.5046
      91 -62.5686      92 -62.5508      93 -63.1023      94 -82.2684      95 -79.6491
      96 -79.7716      97 -82.2409      98 -80.0295      99 -82.1638     100 -56.7023
     101 -56.8884     102 -56.8847     103 -88.2658     104 -88.5778     105 -88.1889
     106 -88.4792     107-111.5101     108-111.2449     109-111.1832     110-111.6809
     111-111.2386     112-111.1276
```

Mn99, 6.4 Å away, lies 2.7 V from the far atoms' median, and its moment has gone from 3.87 to 3.05 μB, so it holds a carrier. So the alignment leaves out F46, F59, F72, F81, F83, F86 and Mn99.

The point-charge model gives +0.799 eV for the images. Beyond 4.36 Å the 74 remaining far atoms' potentials differ from the model's by +0.084 V, with a scatter of 0.219 V. So E_corr = 0.799 − (+2)(0.084) = +0.631 eV.

E_defect − E_perfect = −1010.8532 − (−1004.5352) = −6.318 eV.

With the second sampling of k the same atoms gave this.

```
   1 F= -.10108555E+04 E0= -.10108555E+04  d E =-.135026E-11  mag=    26.0001
```

There the difference is −1010.8555 − (−1004.5480) = −6.308 eV. The error bar is √(0.010² + 0.438² + 0.002²), which is rounded to 0.44 eV.

Against the pure elements, with E_F = 0, E_f = −6.318 + (0.631) − (−12.696) + (−11.381) + (+2)(−0.301) = −4.97 ± 0.44 eV. It becomes −4.97 − (−16.51) + (−10.96) = 0.58 eV when fixed by the rival phases.

##### Charge +1

VASP printed this energy after each step of the relaxation, in eV, and then these last iterations.

```
   1 F= -.10075019E+04 E0= -.10075011E+04  d E =-.160231E-02  mag=    27.0000
   1 F= -.10104653E+04 E0= -.10104653E+04  d E =-.101047E+04  mag=    27.0000
   2 F= -.10105969E+04 E0= -.10105969E+04  d E =-.101060E+04  mag=    27.0000
   3 F= -.10108068E+04 E0= -.10108068E+04  d E =-.101081E+04  mag=    27.0000
   4 F= -.10108831E+04 E0= -.10108831E+04  d E =-.101088E+04  mag=    27.0000
   5 F= -.10109088E+04 E0= -.10109088E+04  d E =-.101091E+04  mag=    27.0000
   6 F= -.10109132E+04 E0= -.10109132E+04  d E =-.101091E+04  mag=    27.0000
   7 F= -.10109172E+04 E0= -.10109172E+04  d E =-.101092E+04  mag=    27.0000
   8 F= -.10109056E+04 E0= -.10109056E+04  d E =-.101091E+04  mag=    27.0000
   9 F= -.10109186E+04 E0= -.10109186E+04  d E =-.101092E+04  mag=    27.0000
  10 F= -.10108591E+04 E0= -.10108591E+04  d E =-.101086E+04  mag=    27.0000
  11 F= -.10109187E+04 E0= -.10109187E+04  d E =-.101092E+04  mag=    27.0000
  12 F= -.10108846E+04 E0= -.10108846E+04  d E =-.101088E+04  mag=    27.0000
  13 F= -.10109161E+04 E0= -.10109161E+04  d E =-.101092E+04  mag=    27.0000
   1 F= -.10109141E+04 E0= -.10109141E+04  d E =-.865248E-42  mag=    27.0000

       N       E                     dE             d eps       ncg     rms          rms(c)
DAV:   1    -0.101091410950E+04   -0.10109E+04   -0.25635E-04   992   0.325E-02    0.202E-02
DAV:   2    -0.101091411120E+04   -0.17042E-05   -0.55784E-05   964   0.171E-02    0.152E-02
DAV:   3    -0.101091411437E+04   -0.31680E-05   -0.19218E-05   964   0.107E-02
   1 F= -.10109141E+04 E0= -.10109141E+04  d E =-.865248E-42  mag=    27.0000

  free  energy   TOTEN  =     -1010.91411437 eV
  energy  without entropy=    -1010.91411437  energy(sigma->0) =    -1010.91411437
```

It has 1 electron more than the nominal charges would give. It started from the perfect crystal's positions, with the bonds round one or two ions bent to hold the extra charge, slightly shaken. In 15 steps F fell by 3.41 eV, E0 ended at −1010.9141 eV, and the largest force ended at 0.082 eV/Å. The cell's moment is 27.00 μB, against 22.00 without the defect. The relaxation and the second sampling of k took 142 min of wall time on 16 CPU cores.

Its atoms are F 1 to 88, Ti 89 to 93, Mn 94 to 99, Fe 100 to 102, Zr 103 to 106 and Sn 107 to 112. These are the relaxed atoms nearest to the defect, and any others that moved far, with the moments that VASP found in their spheres.

| Atom | From the defect (Å) | Offset x, y, z (Å) | Moved (Å) | Moment (μB) |
|---|---|---|---|---|
| Ti93 (the defect's) | 0.00 | 0.00 0.00 0.00 | 0.03 | 0.01 |
| F47 | 1.82 | 0.10 0.18 1.81 | 0.12 | 0.00 |
| F25 | 1.85 | −0.28 1.81 −0.20 | 0.09 | 0.00 |
| F7 | 1.88 | −1.85 −0.31 0.02 | 0.07 | 0.04 |
| F76 | 1.89 | 1.85 0.24 −0.29 | 0.07 | 0.04 |
| F14 | 1.89 | 0.27 −1.86 0.23 | 0.06 | 0.00 |
| F82 | 1.99 | −0.14 −0.22 −1.97 | 0.02 | 0.00 |
| F87 | 3.49 | 1.91 2.88 0.50 | 0.07 | 0.00 |
| F16 | 3.66 | −1.71 −3.11 −0.92 | 0.05 | 0.00 |
| F18 | 3.74 | 0.74 −3.13 −1.91 | 0.04 | 0.00 |
| F31 | 3.82 | −3.38 1.77 0.20 | 0.06 | 0.07 |
| Fe101 | 3.86 | −3.86 −0.06 −0.10 | 0.06 | 4.52 |
| Fe102 | 3.87 | 3.87 −0.01 −0.06 | 0.04 | 4.52 |
| F4 | 3.92 | −1.90 −0.18 3.42 | 0.05 | 0.01 |

VASP's levels round the last filled one were these, in eV.

```
 spin component 1
 k-point     1 :       0.2300    0.2700   -0.2080
  band No.  band energies     occupation
    458      -0.7735      1.00000
    459      -0.7437      1.00000
    460      -0.7290      1.00000
    461      -0.7020      1.00000
    462      -0.5292      1.00000
    463      -0.2781      1.00000
    464       0.6996      0.00000
    465       0.7259      0.00000
    466       1.4024      0.00000
    467       1.4332      0.00000
    468       2.1701      0.00000
    469       2.2515      0.00000
 spin component 2
 k-point     1 :       0.2300    0.2700   -0.2080
  band No.  band energies     occupation
    431      -1.2445      1.00000
    432      -1.2039      1.00000
    433      -1.0964      1.00000
    434      -1.0747      1.00000
    435      -1.0240      1.00000
    436      -0.9918      1.00000
    437       2.3302      0.00000
    438       2.4020      0.00000
    439       2.4746      0.00000
    440       2.5556      0.00000
    441       2.6155      0.00000
    442       2.6421      0.00000
```

The mean potential at the atoms differs from the perfect cell's so that +0.002 eV is added to each, and the perfect cell's highest filled level, −0.296 eV, is taken away. The shares are from VASP's projections on the atoms.

| Spin | Band | Level (eV) | Filling | Atoms spanned | Largest shares |
|---|---|---|---|---|---|
| up | 463 | 0.02 | 1.00 | 11.6 | Mn95 14%, Mn96 13%, Mn99 13% |
| up | 464 | 1.00 | 0.00 | 3.2 | Mn94 54%, Mn97 11%, F44 6% |
| down | 436 | −0.69 | 1.00 | 4.6 | F56 34%, F35 27%, F46 14% |
| down | 437 | 2.63 | 0.00 | 2.5 | Ti93 59%, Fe101 19%, Fe102 11% |

VASP's potentials at the atoms were these, in eV.

```
       1 -82.2213       2 -81.0228       3 -82.1037       4 -82.6657       5 -82.9346
       6 -82.6974       7 -83.0770       8 -83.1358       9 -82.2899      10 -82.4986
      11 -82.3434      12 -80.8987      13 -82.0573      14 -82.9622      15 -82.6097
      16 -82.0659      17 -82.6043      18 -82.4598      19 -83.0342      20 -82.3494
      21 -82.3808      22 -83.6010      23 -81.4869      24 -82.2554      25 -82.9365
      26 -82.4366      27 -82.4503      28 -81.4308      29 -82.8376      30 -82.8511
      31 -82.5174      32 -82.4750      33 -82.1503      34 -81.2728      35 -80.9168
      36 -81.2027      37 -82.5463      38 -82.8232      39 -82.5489      40 -82.4035
      41 -82.9205      42 -82.4439      43 -82.2620      44 -83.6852      45 -82.1988
      46 -80.9611      47 -83.1897      48 -82.4356      49 -82.7689      50 -82.4967
      51 -82.4555      52 -83.2198      53 -82.1599      54 -82.5234      55 -82.3459
      56 -80.8233      57 -82.5934      58 -82.2302      59 -82.5037      60 -81.9861
      61 -82.4577      62 -82.3095      63 -83.0471      64 -82.5166      65 -82.1931
      66 -83.5196      67 -81.6405      68 -82.1357      69 -81.9986      70 -82.7274
      71 -82.3759      72 -81.4797      73 -82.8309      74 -82.8205      75 -82.3791
      76 -83.0755      77 -82.0853      78 -81.2852      79 -80.9788      80 -80.9388
      81 -82.6158      82 -83.3924      83 -82.4050      84 -82.3637      85 -82.9890
      86 -82.3347      87 -82.3325      88 -83.8102      89 -62.1188      90 -62.2915
      91 -62.3290      92 -62.1962      93 -63.1526      94 -82.3765      95 -79.4576
      96 -79.6213      97 -82.3564      98 -79.5262      99 -79.5746     100 -56.7189
     101 -56.9557     102 -56.9561     103 -88.3508     104 -88.6620     105 -88.2003
     106 -88.5360     107-111.6472     108-111.4110     109-111.3267     110-111.8323
     111-111.3666     112-111.2552
```

The point-charge model gives +0.200 eV for the images. Beyond 4.36 Å the 81 far atoms' potentials differ from the model's by +0.001 V, with a scatter of 0.080 V. So E_corr = 0.200 − (+1)(0.001) = +0.198 eV.

E_defect − E_perfect = −1010.9141 − (−1004.5352) = −6.379 eV.

With the second sampling of k the same atoms gave this.

```
   1 F= -.10109238E+04 E0= -.10109238E+04  d E =-.782502E-66  mag=    27.0000
```

There the difference is −1010.9239 − (−1004.5480) = −6.376 eV. The error bar is √(0.003² + 0.080² + 0.008²), which is rounded to 0.08 eV.

Against the pure elements, with E_F = 0, E_f = −6.379 + (0.198) − (−12.696) + (−11.381) + (+1)(−0.301) = −5.17 ± 0.08 eV. It becomes −5.17 − (−16.51) + (−10.96) = 0.39 eV when fixed by the rival phases.

##### Its transition levels

Of these states, that at +1 is lowest for every Fermi level in the gap. This leaves out charge 0, for which no run reached a usable energy, and which could add a level.

#### The Ti-on-Sn antisite, on site Sn1

##### Charge +1

VASP printed this energy after each step of the relaxation, in eV, and then these last iterations.

```
   1 F= -.99551836E+03 E0= -.99551828E+03  d E =-.158946E-03  mag=    20.9999
   1 F= -.99701955E+03 E0= -.99701955E+03  d E =-.997020E+03  mag=    21.0000
   2 F= -.99704896E+03 E0= -.99704896E+03  d E =-.997049E+03  mag=    20.9998
   3 F= -.99718087E+03 E0= -.99718087E+03  d E =-.997181E+03  mag=    21.0000
   4 F= -.99724863E+03 E0= -.99724863E+03  d E =-.997249E+03  mag=    21.0000
   5 F= -.99729324E+03 E0= -.99729324E+03  d E =-.997293E+03  mag=    20.9999
   6 F= -.99729951E+03 E0= -.99729951E+03  d E =-.997300E+03  mag=    20.9999
   7 F= -.99730314E+03 E0= -.99730314E+03  d E =-.997303E+03  mag=    21.0000
   8 F= -.99730484E+03 E0= -.99730484E+03  d E =-.997305E+03  mag=    21.0000
   9 F= -.99730731E+03 E0= -.99730731E+03  d E =-.997307E+03  mag=    21.0000
  10 F= -.99731039E+03 E0= -.99731039E+03  d E =-.997310E+03  mag=    21.0000
  11 F= -.99731106E+03 E0= -.99731106E+03  d E =-.997311E+03  mag=    20.9999
  12 F= -.99730806E+03 E0= -.99730806E+03  d E =-.997308E+03  mag=    20.9999
  13 F= -.99731249E+03 E0= -.99731249E+03  d E =-.997312E+03  mag=    21.0000
  14 F= -.99731269E+03 E0= -.99731269E+03  d E =-.997313E+03  mag=    21.0001
  15 F= -.99731444E+03 E0= -.99731444E+03  d E =-.997314E+03  mag=    21.0000
  16 F= -.99731365E+03 E0= -.99731365E+03  d E =-.997314E+03  mag=    21.0001
  17 F= -.99731606E+03 E0= -.99731606E+03  d E =-.997316E+03  mag=    21.0000
   1 F= -.99731686E+03 E0= -.99731686E+03  d E =-.161995E-17  mag=    21.0000

       N       E                     dE             d eps       ncg     rms          rms(c)
...
DAV:   6    -0.997322212002E+03    0.85367E-03   -0.44122E-02  2376   0.536E-01    0.619E-01
DAV:   7    -0.997320497007E+03    0.17150E-02   -0.73970E-03  2576   0.206E-01    0.368E-01
DAV:   8    -0.997318643233E+03    0.18538E-02   -0.27757E-03  2168   0.188E-01    0.235E-01
DAV:   9    -0.997317531912E+03    0.11113E-02   -0.20122E-03  1920   0.218E-01    0.116E-01
DAV:  10    -0.997316923532E+03    0.60838E-03   -0.18031E-03  1960   0.202E-01    0.118E-01
DAV:  11    -0.997316863351E+03    0.60180E-04   -0.17806E-03  1840   0.111E-01
   1 F= -.99731686E+03 E0= -.99731686E+03  d E =-.161995E-17  mag=    21.0000

  free  energy   TOTEN  =      -997.31686335 eV
  energy  without entropy=     -997.31686335  energy(sigma->0) =     -997.31686335
```

It started from the perfect crystal's positions, with the bonds round one or two ions bent to hold the extra charge, slightly shaken. In 19 steps F fell by 1.80 eV, E0 ended at −997.3169 eV, and the largest force ended at 0.152 eV/Å. The cell's moment is 21.00 μB, against 22.00 without the defect. The relaxation and the second sampling of k took 76 min of wall time on 16 CPU cores.

Its atoms are F 1 to 88, Ti 89 to 93, Mn 94 to 99, Fe 100 to 103, Zr 104 to 107 and Sn 108 to 112. These are the relaxed atoms nearest to the defect, and any others that moved far, with the moments that VASP found in their spheres.

| Atom | From the defect (Å) | Offset x, y, z (Å) | Moved (Å) | Moment (μB) |
|---|---|---|---|---|
| Ti93 (the defect's) | 0.00 | 0.00 0.00 0.00 | 0.05 | −0.01 |
| F67 | 1.74 | 0.08 −0.03 −1.74 | 0.20 | 0.00 |
| F85 | 1.85 | −0.39 −1.81 0.07 | 0.13 | 0.00 |
| F52 | 1.89 | 0.24 1.87 0.11 | 0.10 | 0.00 |
| F82 | 1.95 | −0.12 0.00 1.94 | 0.06 | −0.05 |
| F22 | 1.95 | −1.93 0.29 −0.03 | 0.08 | −0.01 |
| F88 | 1.96 | 1.92 −0.23 0.27 | 0.15 | −0.01 |
| F33 | 3.39 | 1.97 −2.75 −0.15 | 0.03 | 0.00 |
| F24 | 3.44 | −1.88 1.88 −2.19 | 0.03 | 0.00 |
| F46 | 3.50 | 1.74 1.91 −2.35 | 0.03 | −0.04 |
| F27 | 3.50 | −2.00 2.82 0.55 | 0.02 | 0.00 |
| F18 | 3.57 | 0.72 −2.88 1.99 | 0.01 | 0.00 |
| F57 | 3.61 | −1.94 −2.01 −2.30 | 0.11 | 0.00 |
| F79 | 3.69 | 1.95 −1.92 −2.48 | 0.09 | −0.05 |

VASP's levels round the last filled one were these, in eV.

```
 spin component 1
 k-point     1 :       0.2300    0.2700   -0.2080
  band No.  band energies     occupation
    452      -1.3251      1.00000
    453      -1.2505      1.00000
    454      -1.2264      1.00000
    455      -1.1609      1.00000
    456      -1.1215      1.00000
    457      -0.7981      1.00000
    458      -0.4477      0.00000
    459       0.4702      0.00000
    460       0.6825      0.00000
    461       1.3165      0.00000
    462       1.3558      0.00000
    463       1.5295      0.00000
 spin component 2
 k-point     1 :       0.2300    0.2700   -0.2080
  band No.  band energies     occupation
    431      -1.4889      1.00000
    432      -1.4583      1.00000
    433      -1.3906      1.00000
    434      -1.3391      1.00000
    435      -1.3139      1.00000
    436      -1.2895      1.00000
    437       2.2137      0.00000
    438       2.4442      0.00000
    439       2.4666      0.00000
    440       2.5001      0.00000
    441       2.5720      0.00000
    442       2.6561      0.00000
```

The mean potential at the atoms differs from the perfect cell's so that +0.170 eV is added to each, and the perfect cell's highest filled level, −0.296 eV, is taken away. The shares are from VASP's projections on the atoms.

| Spin | Band | Level (eV) | Filling | Atoms spanned | Largest shares |
|---|---|---|---|---|---|
| up | 457 | −0.33 | 1.00 | 10.3 | Mn98 15%, Mn95 15%, Mn96 13% |
| up | 458 | 0.02 | 0.00 | 10.4 | Mn98 14%, Mn95 14%, Mn96 14% |
| down | 436 | −0.82 | 1.00 | 2.2 | F12 66%, F79 10%, F2 8% |
| down | 437 | 2.68 | 0.00 | 2 | Ti93 69%, Mn94 11%, Mn97 8% |

The orbital that holds the hole, or part of it, spans 10.4 atoms and lies near the valence band's edge, so the hole has gone to the band. From this start the defect doesn't localise that carrier, so this isn't counted as a charge state of its own. The carrier is taken as free, which leaves out any weaker binding.

##### Charge 0

VASP printed this energy after each step of the relaxation, in eV, and then these last iterations.

```
   1 F= -.99757809E+03 E0= -.99757809E+03  d E =-.488368E-61  mag=    22.0019
   1 F= -.99767017E+03 E0= -.99767017E+03  d E =-.997670E+03  mag=    22.0000
   2 F= -.99772866E+03 E0= -.99772866E+03  d E =-.997729E+03  mag=    22.0000
   3 F= -.99772993E+03 E0= -.99772993E+03  d E =-.997730E+03  mag=    22.0000
   4 F= -.99773511E+03 E0= -.99773511E+03  d E =-.997735E+03  mag=    22.0000
   5 F= -.99773434E+03 E0= -.99773434E+03  d E =-.997734E+03  mag=    22.0000
   6 F= -.99773513E+03 E0= -.99773513E+03  d E =-.997735E+03  mag=    22.0000
   7 F= -.99773607E+03 E0= -.99773607E+03  d E =-.997736E+03  mag=    22.0000
   8 F= -.99773671E+03 E0= -.99773671E+03  d E =-.997737E+03  mag=    22.0000
   9 F= -.99773664E+03 E0= -.99773664E+03  d E =-.997737E+03  mag=    22.0000
  10 F= -.99773780E+03 E0= -.99773780E+03  d E =-.997738E+03  mag=    22.0000
  11 F= -.99773755E+03 E0= -.99773755E+03  d E =-.997738E+03  mag=    22.0000
  12 F= -.99773835E+03 E0= -.99773835E+03  d E =-.997738E+03  mag=    22.0000
   1 F= -.99773653E+03 E0= -.99773653E+03  d E =-.206203E-53  mag=    22.0000

       N       E                     dE             d eps       ncg     rms          rms(c)
...
DAV:   7    -0.997741839620E+03    0.66795E-02   -0.12254E-02  2336   0.353E-01    0.267E-01
DAV:   8    -0.997739454601E+03    0.23850E-02   -0.60959E-03  2528   0.266E-01    0.194E-01
DAV:   9    -0.997738328939E+03    0.11257E-02   -0.35571E-03  2168   0.215E-01    0.156E-01
DAV:  10    -0.997737644710E+03    0.68423E-03   -0.10457E-03  1672   0.132E-01    0.106E-01
DAV:  11    -0.997736643563E+03    0.10011E-02   -0.10689E-03  1664   0.230E-01    0.698E-02
DAV:  12    -0.997736527033E+03    0.11653E-03   -0.18420E-03  1752   0.125E-01
   1 F= -.99773653E+03 E0= -.99773653E+03  d E =-.206203E-53  mag=    22.0000

  free  energy   TOTEN  =      -997.73652703 eV
  energy  without entropy=     -997.73652703  energy(sigma->0) =     -997.73652703
```

At this charge every ion could keep its nominal one. It started from PET-MAD's structure, slightly shaken. In 14 steps F fell by 0.16 eV, E0 ended at −997.7365 eV, and the largest force ended at 0.179 eV/Å. The cell's moment is 22.00 μB, against 22.00 without the defect. The relaxation and the second sampling of k took 57 min of wall time on 16 CPU cores.

Its atoms are F 1 to 88, Ti 89 to 93, Mn 94 to 99, Fe 100 to 103, Zr 104 to 107 and Sn 108 to 112. These are the relaxed atoms nearest to the defect, and any others that moved far, with the moments that VASP found in their spheres.

| Atom | From the defect (Å) | Offset x, y, z (Å) | Moved (Å) | Moment (μB) |
|---|---|---|---|---|
| Ti93 (the defect's) | 0.00 | 0.00 0.00 0.00 | 0.06 | −0.01 |
| F67 | 1.74 | 0.07 −0.04 −1.74 | 0.21 | 0.00 |
| F85 | 1.85 | −0.40 −1.81 0.07 | 0.13 | 0.00 |
| F52 | 1.89 | 0.23 1.87 0.11 | 0.10 | 0.00 |
| F82 | 1.95 | −0.15 0.00 1.94 | 0.04 | −0.05 |
| F88 | 1.95 | 1.92 −0.23 0.28 | 0.14 | −0.01 |
| F22 | 1.96 | −1.94 0.29 −0.04 | 0.09 | −0.01 |
| F33 | 3.39 | 1.97 −2.75 −0.15 | 0.02 | 0.00 |
| F24 | 3.43 | −1.87 1.89 −2.17 | 0.01 | 0.00 |
| F46 | 3.46 | 1.71 1.88 −2.35 | 0.03 | −0.04 |
| F27 | 3.51 | −2.01 2.82 0.56 | 0.03 | 0.00 |
| F18 | 3.57 | 0.71 −2.87 1.99 | 0.02 | 0.00 |
| F57 | 3.63 | −2.00 −2.00 −2.27 | 0.04 | 0.00 |
| F79 | 3.72 | 2.00 −1.90 −2.49 | 0.04 | −0.04 |

VASP's levels round the last filled one were these, in eV.

```
 spin component 1
 k-point     1 :       0.2300    0.2700   -0.2080
  band No.  band energies     occupation
    453      -0.9972      1.00000
    454      -0.9688      1.00000
    455      -0.9508      1.00000
    456      -0.9285      1.00000
    457      -0.7216      1.00000
    458      -0.4140      1.00000
    459       0.3498      0.00000
    460       0.5566      0.00000
    461       1.2233      0.00000
    462       1.2509      0.00000
    463       2.0137      0.00000
    464       2.1154      0.00000
 spin component 2
 k-point     1 :       0.2300    0.2700   -0.2080
  band No.  band energies     occupation
    431      -1.4225      1.00000
    432      -1.3955      1.00000
    433      -1.3384      1.00000
    434      -1.3168      1.00000
    435      -1.2582      1.00000
    436      -1.2372      1.00000
    437       2.0908      0.00000
    438       2.3279      0.00000
    439       2.3978      0.00000
    440       2.6056      0.00000
    441       2.6275      0.00000
    442       2.6323      0.00000
```

The mean potential at the atoms differs from the perfect cell's so that +0.111 eV is added to each, and the perfect cell's highest filled level, −0.296 eV, is taken away. The shares are from VASP's projections on the atoms.

| Spin | Band | Level (eV) | Filling | Atoms spanned | Largest shares |
|---|---|---|---|---|---|
| up | 458 | −0.01 | 1.00 | 11.3 | Mn95 14%, Mn98 13%, Mn96 13% |
| up | 459 | 0.76 | 0.00 | 4.5 | Mn94 35%, Mn97 30%, Ti93 5% |
| down | 436 | −0.83 | 1.00 | 6.2 | F12 25%, F79 25%, F2 15% |
| down | 437 | 2.50 | 0.00 | 2 | Ti93 69%, Mn94 10%, Mn97 8% |

E_defect − E_perfect = −997.7365 − (−1004.5352) = 6.799 eV.

With the second sampling of k the same atoms gave this.

```
   1 F= -.99774704E+03 E0= -.99774704E+03  d E =-.188565E-27  mag=    22.0001
```

There the difference is −997.7470 − (−1004.5480) = 6.801 eV. The error bar is √(0.002² + 0.004²), which is rounded to 0.01 eV.

Against the pure elements, with E_F = 0, E_f = 6.799 − (−12.696) + (−24.338) = −4.84 ± 0.01 eV. It becomes −4.84 − (−16.51) + (−11.72) = −0.05 eV when fixed by the rival phases.

##### Charge −1

VASP printed this energy after each step of the relaxation, in eV, and then these last iterations.

```
   1 F= -.99417763E+03 E0= -.99417763E+03  d E =-.361554E-19  mag=    22.9999
   1 F= -.99683643E+03 E0= -.99683643E+03  d E =-.996836E+03  mag=    23.0054
   2 F= -.99726943E+03 E0= -.99726943E+03  d E =-.997269E+03  mag=    23.0019
   3 F= -.99767157E+03 E0= -.99766996E+03  d E =-.997672E+03  mag=    23.0015
   4 F= -.99779325E+03 E0= -.99779325E+03  d E =-.997793E+03  mag=    23.0002
   5 F= -.99801847E+03 E0= -.99801847E+03  d E =-.998018E+03  mag=    22.9999
   6 F= -.99746284E+03 E0= -.99746284E+03  d E =-.997463E+03  mag=    23.0010
   7 F= -.99815222E+03 E0= -.99815222E+03  d E =-.998152E+03  mag=    22.9988
   8 F= -.99813929E+03 E0= -.99813929E+03  d E =-.998139E+03  mag=    22.9991
   9 F= -.99823618E+03 E0= -.99823618E+03  d E =-.998236E+03  mag=    23.0003
  10 F= -.99823696E+03 E0= -.99823696E+03  d E =-.998237E+03  mag=    23.0001
  11 F= -.99824463E+03 E0= -.99824463E+03  d E =-.998245E+03  mag=    23.0002
  12 F= -.99824511E+03 E0= -.99824511E+03  d E =-.998245E+03  mag=    23.0001
  13 F= -.99824589E+03 E0= -.99824589E+03  d E =-.998246E+03  mag=    22.9998
  14 F= -.99824547E+03 E0= -.99824547E+03  d E =-.998245E+03  mag=    22.9997
  15 F= -.99824636E+03 E0= -.99824636E+03  d E =-.998246E+03  mag=    22.9999
  16 F= -.99824529E+03 E0= -.99824529E+03  d E =-.998245E+03  mag=    23.0000
  17 F= -.99824636E+03 E0= -.99824636E+03  d E =-.998246E+03  mag=    22.9999
  18 F= -.99824589E+03 E0= -.99824589E+03  d E =-.998246E+03  mag=    22.9999
   1 F= -.99824832E+03 E0= -.99824832E+03  d E =-.729960E-13  mag=    23.0000

       N       E                     dE             d eps       ncg     rms          rms(c)
DAV:   1    -0.998292424911E+03   -0.99829E+03   -0.23488E+00  2088   0.456E+00    0.145E+00
DAV:   2    -0.998286284643E+03    0.61403E-02   -0.23746E-01  1892   0.119E+00    0.111E+00
DAV:   3    -0.998269084472E+03    0.17200E-01   -0.15584E-02  2248   0.424E-01    0.792E-01
DAV:   4    -0.998248524069E+03    0.20560E-01   -0.38880E-02  2172   0.784E-01    0.301E-01
DAV:   5    -0.998248501241E+03    0.22828E-04   -0.24469E-02  2336   0.360E-01    0.282E-01
DAV:   6    -0.998248324469E+03    0.17677E-03   -0.18229E-03  1928   0.103E-01
   1 F= -.99824832E+03 E0= -.99824832E+03  d E =-.729960E-13  mag=    23.0000

  free  energy   TOTEN  =      -998.24832447 eV
  energy  without entropy=     -998.24832447  energy(sigma->0) =     -998.24832447
```

It has 1 electron more than the nominal charges would give. It started from the perfect crystal's positions, with the bonds round one or two ions bent to hold the extra charge, slightly shaken. In 20 steps F fell by 4.07 eV, E0 ended at −998.2483 eV, and the largest force ended at 0.106 eV/Å. The cell's moment is 23.00 μB, against 22.00 without the defect. The relaxation and the second sampling of k took 69 min of wall time on 16 CPU cores.

Its atoms are F 1 to 88, Ti 89 to 93, Mn 94 to 99, Fe 100 to 103, Zr 104 to 107 and Sn 108 to 112. These are the relaxed atoms nearest to the defect, and any others that moved far, with the moments that VASP found in their spheres.

| Atom | From the defect (Å) | Offset x, y, z (Å) | Moved (Å) | Moment (μB) |
|---|---|---|---|---|
| Ti93 (the defect's) | 0.00 | 0.00 0.00 0.00 | 0.07 | 0.01 |
| F67 | 1.75 | 0.18 −0.05 −1.74 | 0.25 | 0.00 |
| F22 | 1.81 | −1.78 0.31 −0.02 | 0.27 | 0.02 |
| F85 | 1.86 | −0.37 −1.82 0.08 | 0.17 | 0.00 |
| F52 | 1.92 | 0.29 1.89 0.14 | 0.08 | 0.00 |
| F82 | 1.97 | −0.09 0.00 1.97 | 0.15 | −0.06 |
| F88 | 2.00 | 1.95 −0.24 0.34 | 0.06 | −0.01 |
| F33 | 3.40 | 1.97 −2.77 −0.16 | 0.08 | 0.00 |
| F24 | 3.44 | −1.88 1.92 −2.15 | 0.04 | 0.00 |
| F46 | 3.49 | 1.71 1.92 −2.36 | 0.03 | −0.04 |
| F27 | 3.51 | −2.02 2.81 0.55 | 0.06 | 0.00 |
| F18 | 3.59 | 0.71 −2.92 1.97 | 0.07 | 0.00 |
| F57 | 3.64 | −2.03 −1.99 −2.27 | 0.06 | 0.00 |
| F79 | 3.73 | 2.03 −1.89 −2.50 | 0.04 | −0.04 |

VASP's levels round the last filled one were these, in eV.

```
 spin component 1
 k-point     1 :       0.2300    0.2700   -0.2080
  band No.  band energies     occupation
    454      -1.0297      1.00000
    455      -0.9291      1.00000
    456      -0.8932      1.00000
    457      -0.8291      1.00000
    458      -0.7583      1.00000
    459      -0.5201      1.00000
    460       0.7321      0.00000
    461       1.3176      0.00000
    462       1.9310      0.00000
    463       2.0347      0.00000
    464       2.2429      0.00000
    465       2.3158      0.00000
 spin component 2
 k-point     1 :       0.2300    0.2700   -0.2080
  band No.  band energies     occupation
    431      -1.4137      1.00000
    432      -1.3607      1.00000
    433      -1.3382      1.00000
    434      -1.2704      1.00000
    435      -1.2016      1.00000
    436      -1.0949      1.00000
    437       2.5727      0.00000
    438       2.6020      0.00000
    439       2.6156      0.00000
    440       2.6937      0.00000
    441       2.7019      0.00000
    442       2.7117      0.00000
```

The mean potential at the atoms differs from the perfect cell's so that +0.050 eV is added to each, and the perfect cell's highest filled level, −0.296 eV, is taken away. The shares are from VASP's projections on the atoms.

| Spin | Band | Level (eV) | Filling | Atoms spanned | Largest shares |
|---|---|---|---|---|---|
| up | 459 | −0.17 | 1.00 | 11.5 | Mn98 14%, Mn99 14%, Mn95 12% |
| up | 460 | 1.08 | 0.00 | 2.3 | Mn97 65%, F88 7%, F66 7% |
| down | 436 | −0.75 | 1.00 | 2.5 | F12 62%, F79 15%, F2 5% |
| down | 437 | 2.92 | 0.00 | 2.5 | Ti93 58%, Mn97 26%, Fe103 3% |

VASP's potentials at the atoms were these, in eV.

```
       1 -81.1389       2 -81.2592       3 -82.4084       4 -82.8706       5 -83.0215
       6 -82.9163       7 -82.3457       8 -83.1612       9 -82.4598      10 -82.5316
      11 -82.4244      12 -80.8361      13 -82.4663      14 -82.3594      15 -82.8819
      16 -82.1508      17 -82.8347      18 -82.4876      19 -82.5064      20 -82.4537
      21 -82.4418      22 -83.0937      23 -81.5617      24 -82.4877      25 -82.1228
      26 -82.8995      27 -82.5109      28 -81.8030      29 -82.4661      30 -82.1641
      31 -82.4295      32 -82.4030      33 -82.1974      34 -81.4972      35 -81.1809
      36 -81.1690      37 -82.9424      38 -82.9284      39 -82.8283      40 -82.3245
      41 -82.9875      42 -82.5716      43 -82.4398      44 -82.7408      45 -82.3074
      46 -81.2848      47 -82.3361      48 -82.9050      49 -82.9748      50 -82.9417
      51 -82.4378      52 -83.0934      53 -82.4964      54 -82.6559      55 -82.6271
      56 -81.1151      57 -82.3973      58 -82.4427      59 -82.9125      60 -82.1588
      61 -82.8711      62 -82.5417      63 -83.0212      64 -82.4526      65 -82.4969
      66 -83.6575      67 -82.5420      68 -82.5109      69 -82.2099      70 -82.8623
      71 -82.5035      72 -81.7622      73 -82.9378      74 -82.8898      75 -82.4492
      76 -82.4020      77 -82.2751      78 -81.4423      79 -81.2087      80 -81.1682
      81 -82.8882      82 -82.5305      83 -82.8203      84 -82.5667      85 -82.9242
      86 -82.6625      87 -82.4510      88 -83.5752      89 -62.5192      90 -62.5245
      91 -62.4959      92 -62.5587      93 -62.6947      94 -79.7923      95 -79.7552
      96 -79.8689      97 -82.4304      98 -79.7522      99 -79.8570     100 -56.9063
     101 -56.8669     102 -56.7819     103 -56.9158     104 -88.3940     105 -88.6588
     106 -88.4193     107 -88.7178     108-111.5739     109-111.5666     110-111.3325
     111-111.4687     112-111.5048
```

Mn94, 3.8 Å away, lies 2.6 V from the far atoms' median, and its moment has gone from 3.00 to 3.88 μB, so it holds a carrier. So the alignment leaves out F30 and F44.

The point-charge model gives +0.200 eV for the images. Beyond 4.36 Å the 80 remaining far atoms' potentials differ from the model's by +0.073 V, with a scatter of 0.097 V. So E_corr = 0.200 − (−1)(0.073) = +0.273 eV.

E_defect − E_perfect = −998.2483 − (−1004.5352) = 6.287 eV.

With the second sampling of k the same atoms gave this.

```
   1 F= -.99826472E+03 E0= -.99826472E+03  d E =-.204482E-18  mag=    23.0001
```

There the difference is −998.2647 − (−1004.5480) = 6.283 eV. The error bar is √(0.004² + 0.097² + 0.002²), which is rounded to 0.10 eV.

Against the pure elements, with E_F = 0, E_f = 6.287 + (0.273) − (−12.696) + (−24.338) + (−1)(−0.301) = −4.78 ± 0.10 eV. It becomes −4.78 − (−16.51) + (−11.72) = 0.01 eV when fixed by the rival phases.

##### Its transition levels

Its lowest states cross where E_F = (−4.78 − (−4.84))/1 = 0.06 eV, from 0 to −1.

#### The Mn vacancy, on site Mn3

##### Charge +1

VASP printed this energy after each step of the relaxation, in eV, and then these last iterations.

```
   1 F= -.97308980E+03 E0= -.97308591E+03  d E =-.776795E-02  mag=    18.1194
   1 F= -.97791971E+03 E0= -.97791773E+03  d E =-.977920E+03  mag=    17.9350
   2 F= -.97804781E+03 E0= -.97804591E+03  d E =-.978048E+03  mag=    18.0000
   3 F= -.97839014E+03 E0= -.97838768E+03  d E =-.978390E+03  mag=    18.0000
   4 F= -.97430529E+03 E0= -.97430227E+03  d E =-.974305E+03  mag=    17.8109
   5 F= -.97829766E+03 E0= -.97829551E+03  d E =-.978298E+03  mag=    17.9021
   6 F= -.97864806E+03 E0= -.97864632E+03  d E =-.978648E+03  mag=    17.9962
   7 F= -.97874333E+03 E0= -.97874232E+03  d E =-.978743E+03  mag=    18.0000
   8 F= -.97887714E+03 E0= -.97887704E+03  d E =-.978877E+03  mag=    18.0000
   9 F= -.97893653E+03 E0= -.97893653E+03  d E =-.978937E+03  mag=    18.0000
  10 F= -.97896630E+03 E0= -.97896630E+03  d E =-.978966E+03  mag=    18.0000
  11 F= -.97898543E+03 E0= -.97898543E+03  d E =-.978985E+03  mag=    18.0000
  12 F= -.97899382E+03 E0= -.97899382E+03  d E =-.978994E+03  mag=    18.0000
  13 F= -.97900018E+03 E0= -.97900018E+03  d E =-.979000E+03  mag=    18.0000
  14 F= -.97900444E+03 E0= -.97900444E+03  d E =-.979004E+03  mag=    18.0000
  15 F= -.97899338E+03 E0= -.97899338E+03  d E =-.978993E+03  mag=    18.0000
  16 F= -.97900736E+03 E0= -.97900736E+03  d E =-.979007E+03  mag=    18.0000
  17 F= -.97900552E+03 E0= -.97900552E+03  d E =-.979006E+03  mag=    18.0000
  18 F= -.97900942E+03 E0= -.97900942E+03  d E =-.979009E+03  mag=    18.0000
  19 F= -.97898343E+03 E0= -.97898343E+03  d E =-.978983E+03  mag=    18.0000
  20 F= -.97901061E+03 E0= -.97901061E+03  d E =-.979011E+03  mag=    18.0000
  21 F= -.97900907E+03 E0= -.97900907E+03  d E =-.979009E+03  mag=    18.0000
  22 F= -.97901228E+03 E0= -.97901228E+03  d E =-.979012E+03  mag=    18.0000
  23 F= -.97900977E+03 E0= -.97900977E+03  d E =-.979010E+03  mag=    18.0000
   1 F= -.97901034E+03 E0= -.97901034E+03  d E =-.213054E-31  mag=    18.0000

       N       E                     dE             d eps       ncg     rms          rms(c)
DAV:   1    -0.979010337953E+03   -0.97901E+03   -0.29278E-05   952   0.111E-02    0.985E-03
DAV:   2    -0.979010338610E+03   -0.65657E-06   -0.53740E-06   952   0.698E-03    0.893E-03
DAV:   3    -0.979010338893E+03   -0.28312E-06   -0.22906E-06   928   0.374E-03
   1 F= -.97901034E+03 E0= -.97901034E+03  d E =-.213054E-31  mag=    18.0000

  free  energy   TOTEN  =      -979.01033889 eV
  energy  without entropy=     -979.01033889  energy(sigma->0) =     -979.01033889
```

It has 5 holes more than the nominal charges would give. It started from the perfect crystal's positions, with the bonds round one or two ions bent to hold the extra charge, slightly shaken. In 25 steps F fell by 5.92 eV, E0 ended at −979.0103 eV, and the largest force ended at 0.147 eV/Å. The cell's moment is 18.00 μB, against 22.00 without the defect. The relaxation and the second sampling of k took 135 min of wall time on 16 CPU cores.

Its atoms are F 1 to 88, Ti 89 to 92, Mn 93 to 97, Fe 98 to 101, Zr 102 to 105 and Sn 106 to 111. These are the relaxed atoms nearest to the defect, and any others that moved far, with the moments that VASP found in their spheres.

| Atom | From the defect (Å) | Offset x, y, z (Å) | Moved (Å) | Moment (μB) |
|---|---|---|---|---|
| F46 | 1.94 | −0.13 −0.31 1.91 | 0.34 | 0.80 |
| F86 | 1.95 | −0.22 0.13 −1.94 | 0.45 | 0.59 |
| F59 | 1.98 | 1.97 −0.05 0.22 | 0.10 | 0.00 |
| F81 | 2.05 | −2.05 −0.01 −0.06 | 0.15 | 0.00 |
| F83 | 2.16 | 0.00 2.12 −0.37 | 0.26 | 0.01 |
| F72 | 2.22 | 0.03 −2.20 −0.35 | 0.28 | −0.03 |
| F67 | 3.28 | −1.66 −1.83 2.16 | 0.19 | 0.09 |
| F34 | 3.51 | −1.99 1.83 2.23 | 0.12 | 0.00 |
| F87 | 3.52 | −1.60 −0.82 −3.03 | 0.27 | 0.32 |
| F56 | 3.64 | 1.99 1.89 2.40 | 0.08 | 0.00 |
| Ti92 | 3.71 | 3.71 −0.02 0.20 | 0.15 | 0.01 |
| Ti90 | 3.77 | −3.77 0.04 0.14 | 0.04 | 0.00 |
| F45 | 3.82 | 1.85 −2.25 2.47 | 0.10 | 0.01 |
| F36 | 3.83 | −2.58 1.53 −2.39 | 0.13 | 0.00 |

VASP's levels round the last filled one were these, in eV.

```
 spin component 1
 k-point     1 :       0.2300    0.2700   -0.2080
  band No.  band energies     occupation
    446      -1.5363      1.00000
    447      -1.4999      1.00000
    448      -1.4143      1.00000
    449      -1.3405      1.00000
    450      -1.1764      1.00000
    451      -1.1405      1.00000
    452       0.5019      0.00000
    453       0.5389      0.00000
    454       0.8323      0.00000
    455       1.1486      0.00000
    456       1.2165      0.00000
    457       1.2674      0.00000
 spin component 2
 k-point     1 :       0.2300    0.2700   -0.2080
  band No.  band energies     occupation
    428      -1.4681      1.00000
    429      -1.4396      1.00000
    430      -1.4196      1.00000
    431      -1.3951      1.00000
    432      -1.2012      1.00000
    433      -1.0868      1.00000
    434      -0.4481      0.00000
    435       1.4320      0.00000
    436       2.3177      0.00000
    437       2.4342      0.00000
    438       2.4679      0.00000
    439       2.4906      0.00000
```

The mean potential at the atoms differs from the perfect cell's so that +0.273 eV is added to each, and the perfect cell's highest filled level, −0.296 eV, is taken away. The shares are from VASP's projections on the atoms.

| Spin | Band | Level (eV) | Filling | Atoms spanned | Largest shares |
|---|---|---|---|---|---|
| up | 451 | −0.57 | 1.00 | 2.5 | F35 61%, Mn94 13%, F56 8% |
| up | 452 | 1.07 | 0.00 | 2.4 | Mn93 64%, F44 7%, F22 7% |
| down | 433 | −0.52 | 1.00 | 1.5 | F46 81%, F34 9%, F67 3% |
| down | 434 | 0.12 | 0.00 | 2.1 | F86 61%, F87 32% |

VASP's potentials at the atoms were these, in eV.

```
       1 -82.4060       2 -82.0621       3 -82.4229       4 -83.2941       5 -82.9857
       6 -83.0617       7 -82.4868       8 -83.3941       9 -82.5863      10 -82.7342
      11 -82.5798      12 -81.1126      13 -82.1759      14 -82.4997      15 -82.8022
      16 -82.2188      17 -83.0237      18 -82.6001      19 -83.2407      20 -82.5042
      21 -82.7034      22 -83.7636      23 -81.7103      24 -82.2728      25 -82.4897
      26 -82.8051      27 -82.6302      28 -82.7656      29 -82.9652      30 -83.0080
      31 -82.4593      32 -82.4544      33 -82.3518      34 -81.4859      35 -81.4422
      36 -81.3576      37 -82.6444      38 -83.0900      39 -83.2249      40 -82.5675
      41 -83.1577      42 -82.8110      43 -82.4871      44 -83.8982      45 -82.3746
      46 -81.7168      47 -82.7775      48 -83.1028      49 -83.0242      50 -82.3783
      51 -82.5080      52 -83.3951      53 -82.3761      54 -82.8056      55 -82.5918
      56 -81.1342      57 -82.7690      58 -82.4701      59 -82.0590      60 -82.5459
      61 -82.3728      62 -82.7624      63 -83.2772      64 -82.5578      65 -82.7329
      66 -83.7553      67 -82.2037      68 -82.0274      69 -82.1222      70 -83.3954
      71 -82.6446      72 -82.0171      73 -82.9687      74 -83.0361      75 -82.6167
      76 -82.5527      77 -82.4093      78 -81.4861      79 -81.9709      80 -81.1244
      81 -82.3564      82 -83.2144      83 -82.0768      84 -82.7573      85 -83.1957
      86 -83.5491      87 -83.3978      88 -83.9357      89 -62.1515      90 -62.2781
      91 -63.0262      92 -61.9510      93 -82.5759      94 -80.1701      95 -82.1336
      96 -82.5449      97 -81.8659      98 -56.9502      99 -57.0276     100 -57.1257
     101 -57.0495     102 -88.5759     103 -88.7604     104 -88.4267     105 -88.9203
     106-111.8798     107-111.5735     108-111.4949     109-111.9967     110-111.6045
     111-111.5856
```

Mn95, 7.6 Å away, lies 2.3 V from the far atoms' median, and its moment has gone from 3.87 to 3.04 μB, so it holds a carrier. So the alignment leaves out F2, F15, F28, F37, F39, F42 and Mn95. Mn97, 3.9 Å away, lies 1.9 V from the far atoms' median, and its moment has gone from 3.89 to 3.01 μB, so it holds a carrier. So the alignment leaves out F17, F54 and F70.

The point-charge model gives +0.200 eV for the images. Beyond 4.36 Å the 72 remaining far atoms' potentials differ from the model's by +0.291 V, with a scatter of 0.162 V. So E_corr = 0.200 − (+1)(0.291) = −0.092 eV.

E_defect − E_perfect = −979.0103 − (−1004.5352) = 25.525 eV.

With the second sampling of k the same atoms gave this.

```
   1 F= -.97902479E+03 E0= -.97902479E+03  d E =-.209207E-23  mag=    18.0000
```

There the difference is −979.0248 − (−1004.5480) = 25.523 eV. The error bar is √(0.002² + 0.162² + 0.008²), which is rounded to 0.16 eV.

Against the pure elements, with E_F = 0, E_f = 25.525 + (−0.092) + (−11.880) + (+1)(−0.301) = 13.25 ± 0.16 eV. It becomes 13.25 + (−11.29) = 1.96 eV when fixed by the rival phases.

##### Charge 0

VASP printed this energy after each step of the relaxation, in eV, and then these last iterations.

```
   1 F= -.96933946E+03 E0= -.96933365E+03  d E =-.116040E-01  mag=    15.7230
   1 F= -.97844028E+03 E0= -.97843458E+03  d E =-.978440E+03  mag=    15.7815
   2 F= -.97883197E+03 E0= -.97882792E+03  d E =-.978832E+03  mag=    15.4153
   3 F= -.97905858E+03 E0= -.97905858E+03  d E =-.979059E+03  mag=    15.0000
   4 F= -.97978276E+03 E0= -.97978276E+03  d E =-.979783E+03  mag=    15.0000
   5 F= -.97995471E+03 E0= -.97995447E+03  d E =-.979955E+03  mag=    15.0054
   6 F= -.98022828E+03 E0= -.98022828E+03  d E =-.980228E+03  mag=    15.0000
   7 F= -.98028188E+03 E0= -.98028188E+03  d E =-.980282E+03  mag=    15.0000
   8 F= -.98031082E+03 E0= -.98031082E+03  d E =-.980311E+03  mag=    15.0000
   9 F= -.98032329E+03 E0= -.98032329E+03  d E =-.980323E+03  mag=    15.0000
  10 F= -.98033292E+03 E0= -.98033292E+03  d E =-.980333E+03  mag=    15.0000
  11 F= -.98033821E+03 E0= -.98033821E+03  d E =-.980338E+03  mag=    15.0000
  12 F= -.97991471E+03 E0= -.97991471E+03  d E =-.979915E+03  mag=    15.0000
  13 F= -.98033817E+03 E0= -.98033817E+03  d E =-.980338E+03  mag=    15.0000
  14 F= -.98033757E+03 E0= -.98033757E+03  d E =-.980338E+03  mag=    15.0000
  15 F= -.98034294E+03 E0= -.98034294E+03  d E =-.980343E+03  mag=    15.0000
  16 F= -.98025772E+03 E0= -.98025772E+03  d E =-.980258E+03  mag=    15.0000
  17 F= -.98034489E+03 E0= -.98034489E+03  d E =-.980345E+03  mag=    15.0000
  18 F= -.98022395E+03 E0= -.98022395E+03  d E =-.980224E+03  mag=    15.0000
  19 F= -.98034165E+03 E0= -.98034165E+03  d E =-.980342E+03  mag=    15.0000
  20 F= -.98030023E+03 E0= -.98030023E+03  d E =-.980300E+03  mag=    15.0000
  21 F= -.98033855E+03 E0= -.98033855E+03  d E =-.980339E+03  mag=    15.0000
  22 F= -.98033734E+03 E0= -.98033734E+03  d E =-.980337E+03  mag=    15.0000
   1 F= -.98033796E+03 E0= -.98033796E+03  d E =-.152173E-82  mag=    15.0000

       N       E                     dE             d eps       ncg     rms          rms(c)
DAV:   1    -0.980337958906E+03   -0.98034E+03   -0.24887E-05   976   0.111E-02    0.123E-02
DAV:   2    -0.980337958286E+03    0.61934E-06   -0.42472E-06   952   0.575E-03    0.102E-02
DAV:   3    -0.980337958497E+03   -0.21028E-06   -0.14656E-06   952   0.309E-03
   1 F= -.98033796E+03 E0= -.98033796E+03  d E =-.152173E-82  mag=    15.0000

  free  energy   TOTEN  =      -980.33795850 eV
  energy  without entropy=     -980.33795850  energy(sigma->0) =     -980.33795850
```

It has 4 holes more than the nominal charges would give. It started from PET-MAD's structure, with the bonds round one or two ions bent to hold the extra charge, slightly shaken. In 24 steps F fell by 11.00 eV, E0 ended at −980.3380 eV, and the largest force ended at 0.138 eV/Å. The cell's moment is 15.00 μB, against 22.00 without the defect. The relaxation and the second sampling of k took 242 min of wall time on 16 CPU cores.

Its atoms are F 1 to 88, Ti 89 to 92, Mn 93 to 97, Fe 98 to 101, Zr 102 to 105 and Sn 106 to 111. These are the relaxed atoms nearest to the defect, and any others that moved far, with the moments that VASP found in their spheres.

| Atom | From the defect (Å) | Offset x, y, z (Å) | Moved (Å) | Moment (μB) |
|---|---|---|---|---|
| F59 | 1.94 | 1.90 −0.04 0.38 | 0.26 | 0.00 |
| F86 | 1.95 | 0.26 0.21 −1.92 | 0.05 | 0.00 |
| F81 | 2.05 | −2.05 −0.06 −0.04 | 0.17 | 0.00 |
| F83 | 2.19 | −0.16 2.17 −0.31 | 0.26 | 0.00 |
| F72 | 2.22 | −0.08 −2.19 −0.37 | 0.31 | −0.03 |
| F46 | 2.74 | −0.49 −1.08 2.47 | 1.34 | −0.52 |
| F34 | 3.45 | −1.96 1.70 2.28 | 0.25 | 0.00 |
| F67 | 3.57 | −2.12 −2.05 2.03 | 0.39 | −0.41 |
| Ti92 | 3.64 | 3.63 0.00 0.22 | 0.22 | 0.01 |
| F36 | 3.76 | −2.57 1.46 −2.33 | 0.14 | 0.00 |
| F87 | 3.76 | −1.71 −0.87 −3.23 | 0.09 | 0.00 |
| Ti90 | 3.77 | −3.77 0.04 0.10 | 0.06 | 0.00 |
| F56 | 3.78 | 2.05 1.88 2.56 | 0.13 | −0.01 |
| Zr105 | 3.80 | 0.08 0.16 −3.80 | 0.16 | 0.00 |

These pairs are much closer than any of their kind in the perfect crystal: F–F at 1.95 Å.

VASP's levels round the last filled one were these, in eV.

```
 spin component 1
 k-point     1 :       0.2300    0.2700   -0.2080
  band No.  band energies     occupation
    445      -1.4639      1.00000
    446      -1.4344      1.00000
    447      -1.4083      1.00000
    448      -1.3293      1.00000
    449      -1.2636      1.00000
    450      -1.2263      1.00000
    451      -0.0611      0.00000
    452       0.4206      0.00000
    453       0.5665      0.00000
    454       0.7476      0.00000
    455       1.0623      0.00000
    456       1.1622      0.00000
 spin component 2
 k-point     1 :       0.2300    0.2700   -0.2080
  band No.  band energies     occupation
    430      -1.5048      1.00000
    431      -1.4818      1.00000
    432      -1.4405      1.00000
    433      -1.4136      1.00000
    434      -1.3811      1.00000
    435      -1.3267      1.00000
    436       2.2024      0.00000
    437       2.3718      0.00000
    438       2.4825      0.00000
    439       2.5134      0.00000
    440       2.5564      0.00000
    441       2.5772      0.00000
```

The mean potential at the atoms differs from the perfect cell's so that +0.251 eV is added to each, and the perfect cell's highest filled level, −0.296 eV, is taken away. The shares are from VASP's projections on the atoms.

| Spin | Band | Level (eV) | Filling | Atoms spanned | Largest shares |
|---|---|---|---|---|---|
| up | 450 | −0.68 | 1.00 | 3.1 | F35 46%, F56 32%, Mn94 9% |
| up | 451 | 0.49 | 0.00 | 2.2 | F46 53%, F67 42% |
| down | 435 | −0.78 | 1.00 | 2.1 | F86 68%, F87 7%, F58 6% |
| down | 436 | 2.75 | 0.00 | 1.6 | Ti91 80%, Ti90 4%, Mn95 3% |

E_defect − E_perfect = −980.3380 − (−1004.5352) = 24.197 eV.

With the second sampling of k the same atoms gave this.

```
   1 F= -.98035444E+03 E0= -.98035444E+03  d E =-.793817E-14  mag=    15.0000
```

There the difference is −980.3544 − (−1004.5480) = 24.194 eV. The error bar is √(0.004² + 0.012²), which is rounded to 0.01 eV.

Against the pure elements, with E_F = 0, E_f = 24.197 + (−11.880) = 12.32 ± 0.01 eV. It becomes 12.32 + (−11.29) = 1.03 eV when fixed by the rival phases.

##### Charge −1

VASP printed this energy after each step of the relaxation, in eV, and then these last iterations.

```
   1 F= -.97657053E+03 E0= -.97656650E+03  d E =-.804499E-02  mag=    18.4196
   1 F= -.97974028E+03 E0= -.97974028E+03  d E =-.979740E+03  mag=    18.0000
   2 F= -.98004983E+03 E0= -.98004983E+03  d E =-.980050E+03  mag=    18.0000
   3 F= -.98032799E+03 E0= -.98032799E+03  d E =-.980328E+03  mag=    18.0000
   4 F= -.98034101E+03 E0= -.98034101E+03  d E =-.980341E+03  mag=    18.0000
   5 F= -.98038618E+03 E0= -.98038618E+03  d E =-.980386E+03  mag=    18.0000
   6 F= -.98039579E+03 E0= -.98039579E+03  d E =-.980396E+03  mag=    18.0000
   7 F= -.98040169E+03 E0= -.98040169E+03  d E =-.980402E+03  mag=    18.0000
   8 F= -.98038165E+03 E0= -.98038165E+03  d E =-.980382E+03  mag=    18.0000
   9 F= -.98040629E+03 E0= -.98040629E+03  d E =-.980406E+03  mag=    18.0000
  10 F= -.98039240E+03 E0= -.98039240E+03  d E =-.980392E+03  mag=    18.0000
  11 F= -.98040820E+03 E0= -.98040820E+03  d E =-.980408E+03  mag=    18.0000
  12 F= -.98041000E+03 E0= -.98041000E+03  d E =-.980410E+03  mag=    18.0000
  13 F= -.98038586E+03 E0= -.98038586E+03  d E =-.980386E+03  mag=    18.0000
  14 F= -.98041187E+03 E0= -.98041187E+03  d E =-.980412E+03  mag=    18.0000
  15 F= -.98039507E+03 E0= -.98039507E+03  d E =-.980395E+03  mag=    18.0000
  16 F= -.98041118E+03 E0= -.98041118E+03  d E =-.980411E+03  mag=    18.0000
   1 F= -.98041177E+03 E0= -.98041177E+03  d E =-.665376E-22  mag=    18.0000

       N       E                     dE             d eps       ncg     rms          rms(c)
DAV:   1    -0.980411766621E+03   -0.98041E+03   -0.82625E-05   928   0.203E-02    0.151E-02
DAV:   2    -0.980411768451E+03   -0.18298E-05   -0.10890E-05   928   0.973E-03    0.133E-02
DAV:   3    -0.980411768853E+03   -0.40195E-06   -0.31710E-06   928   0.469E-03
   1 F= -.98041177E+03 E0= -.98041177E+03  d E =-.665376E-22  mag=    18.0000

  free  energy   TOTEN  =      -980.41176885 eV
  energy  without entropy=     -980.41176885  energy(sigma->0) =     -980.41176885
```

It has 3 holes more than the nominal charges would give. It started from the perfect crystal's positions, with the bonds round one or two ions bent to hold the extra charge, slightly shaken. In 18 steps F fell by 3.84 eV, E0 ended at −980.4118 eV, and the largest force ended at 0.157 eV/Å. The cell's moment is 18.00 μB, against 22.00 without the defect. The relaxation and the second sampling of k took 191 min of wall time on 16 CPU cores.

Its atoms are F 1 to 88, Ti 89 to 92, Mn 93 to 97, Fe 98 to 101, Zr 102 to 105 and Sn 106 to 111. These are the relaxed atoms nearest to the defect, and any others that moved far, with the moments that VASP found in their spheres.

| Atom | From the defect (Å) | Offset x, y, z (Å) | Moved (Å) | Moment (μB) |
|---|---|---|---|---|
| F46 | 1.95 | −0.17 −0.30 1.92 | 0.33 | 0.80 |
| F59 | 2.01 | 1.99 0.00 0.27 | 0.14 | 0.00 |
| F86 | 2.02 | 0.26 0.24 −1.99 | 0.11 | 0.00 |
| F81 | 2.03 | −2.03 0.00 −0.14 | 0.09 | 0.00 |
| F83 | 2.14 | −0.20 2.11 −0.25 | 0.22 | 0.00 |
| F72 | 2.21 | 0.02 −2.18 −0.37 | 0.26 | −0.03 |
| F67 | 3.30 | −1.63 −1.87 2.17 | 0.18 | 0.09 |
| F34 | 3.52 | −1.98 1.87 2.23 | 0.08 | 0.00 |
| F56 | 3.73 | 1.99 1.91 2.51 | 0.08 | −0.01 |
| Ti92 | 3.74 | 3.74 −0.02 0.21 | 0.12 | 0.01 |
| Ti90 | 3.75 | −3.75 0.03 0.14 | 0.06 | 0.00 |
| F45 | 3.79 | 1.81 −2.22 2.48 | 0.09 | 0.01 |
| F36 | 3.80 | −2.54 1.51 −2.39 | 0.08 | 0.00 |
| F87 | 3.81 | −1.72 −0.86 −3.29 | 0.06 | 0.00 |

VASP's levels round the last filled one were these, in eV.

```
 spin component 1
 k-point     1 :       0.2300    0.2700   -0.2080
  band No.  band energies     occupation
    447      -1.3895      1.00000
    448      -1.1693      1.00000
    449      -1.0553      1.00000
    450      -0.9849      1.00000
    451      -0.9414      1.00000
    452      -0.5741      1.00000
    453       0.2972      0.00000
    454       0.3851      0.00000
    455       1.0404      0.00000
    456       1.1717      0.00000
    457       1.3190      0.00000
    458       1.8652      0.00000
 spin component 2
 k-point     1 :       0.2300    0.2700   -0.2080
  band No.  band energies     occupation
    429      -1.4181      1.00000
    430      -1.3910      1.00000
    431      -1.3708      1.00000
    432      -1.3211      1.00000
    433      -1.2830      1.00000
    434      -1.2503      1.00000
    435       1.2194      0.00000
    436       2.2611      0.00000
    437       2.4239      0.00000
    438       2.4475      0.00000
    439       2.4523      0.00000
    440       2.4631      0.00000
```

The mean potential at the atoms differs from the perfect cell's so that +0.184 eV is added to each, and the perfect cell's highest filled level, −0.296 eV, is taken away. The shares are from VASP's projections on the atoms.

| Spin | Band | Level (eV) | Filling | Atoms spanned | Largest shares |
|---|---|---|---|---|---|
| up | 452 | −0.09 | 1.00 | 6 | Mn94 26%, Mn95 25%, F28 17% |
| up | 453 | 0.78 | 0.00 | 2.2 | Mn93 66%, F44 7%, F22 7% |
| down | 434 | −0.77 | 1.00 | 3.3 | F35 52%, F28 12%, F2 8% |
| down | 435 | 1.70 | 0.00 | 1.3 | F46 87%, F67 10% |

VASP's potentials at the atoms were these, in eV.

```
       1 -82.5995       2 -81.1949       3 -82.3932       4 -82.9753       5 -83.1532
       6 -82.8217       7 -82.5599       8 -83.6125       9 -82.4065      10 -82.6589
      11 -82.7819      12 -81.3017      13 -82.0694      14 -82.5663      15 -82.2077
      16 -82.2606      17 -82.8726      18 -82.6941      19 -83.4355      20 -82.5605
      21 -82.5235      22 -84.0443      23 -81.8881      24 -82.1721      25 -82.2358
      26 -82.6581      27 -82.8754      28 -81.6150      29 -83.1302      30 -83.2499
      31 -82.5467      32 -82.5146      33 -82.5829      34 -81.6783      35 -81.1023
      36 -81.1903      37 -81.9920      38 -83.1993      39 -82.7318      40 -82.7097
      41 -83.2594      42 -82.6248      43 -82.5625      44 -84.1396      45 -82.5450
      46 -81.9303      47 -82.7061      48 -83.1402      49 -83.0999      50 -82.3978
      51 -82.4800      52 -83.6455      53 -82.3142      54 -82.8572      55 -82.7067
      56 -81.2095      57 -82.5375      58 -82.3025      59 -81.8082      60 -81.9839
      61 -82.4341      62 -82.3199      63 -83.4727      64 -82.4736      65 -82.3123
      66 -83.9471      67 -82.4707      68 -82.0059      69 -82.2355      70 -83.3647
      71 -82.7660      72 -81.9749      73 -83.1451      74 -83.1875      75 -82.3575
      76 -82.5652      77 -82.4967      78 -81.6791      79 -82.0151      80 -81.1665
      81 -81.9840      82 -83.3913      83 -81.9865      84 -82.2856      85 -83.4345
      86 -80.9361      87 -82.1899      88 -84.2000      89 -61.9714      90 -62.1005
      91 -62.6137      92 -61.9048      93 -82.7735      94 -79.6458      95 -79.8028
      96 -82.6877      97 -81.8234      98 -56.9085      99 -57.0537     100 -57.0652
     101 -57.0100     102 -88.3492     103 -88.8235     104 -88.4038     105 -88.0619
     106-112.1037     107-111.7952     108-111.7366     109-112.2761     110-111.8068
     111-111.5429
```

Mn97, 3.9 Å away, lies 2.3 V from the far atoms' median, and its moment has gone from 3.89 to 3.01 μB, so it holds a carrier. So the alignment leaves out F54.

The point-charge model gives +0.200 eV for the images. Beyond 4.36 Å the 79 remaining far atoms' potentials differ from the model's by +0.135 V, with a scatter of 0.164 V. So E_corr = 0.200 − (−1)(0.135) = +0.335 eV.

E_defect − E_perfect = −980.4118 − (−1004.5352) = 24.123 eV.

With the second sampling of k the same atoms gave this.

```
   1 F= -.98041888E+03 E0= -.98041888E+03  d E =-.459460E-35  mag=    18.0000
```

There the difference is −980.4189 − (−1004.5480) = 24.129 eV. The error bar is √(0.006² + 0.164² + 0.006²), which is rounded to 0.17 eV.

Against the pure elements, with E_F = 0, E_f = 24.123 + (0.335) + (−11.880) + (−1)(−0.301) = 12.88 ± 0.17 eV. It becomes 12.88 + (−11.29) = 1.59 eV when fixed by the rival phases.

##### Charge −2

VASP printed this energy after each step of the relaxation, in eV, and then these last iterations.

```
   1 F= -.97761176E+03 E0= -.97760441E+03  d E =-.147177E-01  mag=    19.2995
   1 F= -.97971303E+03 E0= -.97970862E+03  d E =-.979713E+03  mag=    19.0000
   2 F= -.98042378E+03 E0= -.98042378E+03  d E =-.980424E+03  mag=    19.0000
   3 F= -.98076267E+03 E0= -.98076267E+03  d E =-.980763E+03  mag=    19.0000
   4 F= -.98093833E+03 E0= -.98093833E+03  d E =-.980938E+03  mag=    19.0000
   5 F= -.98095360E+03 E0= -.98095360E+03  d E =-.980954E+03  mag=    19.0000
   6 F= -.98097976E+03 E0= -.98097976E+03  d E =-.980980E+03  mag=    19.0000
   7 F= -.98098645E+03 E0= -.98098645E+03  d E =-.980986E+03  mag=    19.0000
   8 F= -.98099181E+03 E0= -.98099181E+03  d E =-.980992E+03  mag=    19.0000
   9 F= -.98099461E+03 E0= -.98099461E+03  d E =-.980995E+03  mag=    19.0000
  10 F= -.98097230E+03 E0= -.98097230E+03  d E =-.980972E+03  mag=    19.0000
  11 F= -.98099750E+03 E0= -.98099750E+03  d E =-.980998E+03  mag=    19.0000
  12 F= -.98099377E+03 E0= -.98099377E+03  d E =-.980994E+03  mag=    19.0000
  13 F= -.98100055E+03 E0= -.98100055E+03  d E =-.981001E+03  mag=    19.0000
  14 F= -.98100250E+03 E0= -.98100250E+03  d E =-.981003E+03  mag=    19.0000
  15 F= -.98098815E+03 E0= -.98098815E+03  d E =-.980988E+03  mag=    19.0000
  16 F= -.98100426E+03 E0= -.98100426E+03  d E =-.981004E+03  mag=    19.0000
  17 F= -.98100201E+03 E0= -.98100201E+03  d E =-.981002E+03  mag=    19.0000
  18 F= -.98099584E+03 E0= -.98099584E+03  d E =-.980996E+03  mag=    19.0000
  19 F= -.98100503E+03 E0= -.98100503E+03  d E =-.981005E+03  mag=    19.0000
  20 F= -.98082496E+03 E0= -.98082496E+03  d E =-.980825E+03  mag=    19.0000
   1 F= -.98100580E+03 E0= -.98100580E+03  d E =-.104467E-12  mag=    19.0000

       N       E                     dE             d eps       ncg     rms          rms(c)
DAV:   1    -0.981005781295E+03   -0.98101E+03   -0.65631E-04  1024   0.500E-02    0.342E-02
DAV:   2    -0.981005797085E+03   -0.15789E-04   -0.14823E-04  1000   0.309E-02    0.190E-02
DAV:   3    -0.981005802929E+03   -0.58442E-05   -0.59436E-05   976   0.199E-02
   1 F= -.98100580E+03 E0= -.98100580E+03  d E =-.104467E-12  mag=    19.0000

  free  energy   TOTEN  =      -981.00580293 eV
  energy  without entropy=     -981.00580293  energy(sigma->0) =     -981.00580293
```

It has 2 holes more than the nominal charges would give. It started from the perfect crystal's positions, with the bonds round one or two ions bent to hold the extra charge, slightly shaken. In 22 steps F fell by 3.39 eV, E0 ended at −981.0058 eV, and the largest force ended at 0.129 eV/Å. The cell's moment is 19.00 μB, against 22.00 without the defect. The relaxation and the second sampling of k took 217 min of wall time on 16 CPU cores.

Its atoms are F 1 to 88, Ti 89 to 92, Mn 93 to 97, Fe 98 to 101, Zr 102 to 105 and Sn 106 to 111. These are the relaxed atoms nearest to the defect, and any others that moved far, with the moments that VASP found in their spheres.

| Atom | From the defect (Å) | Offset x, y, z (Å) | Moved (Å) | Moment (μB) |
|---|---|---|---|---|
| F46 | 1.92 | −0.11 −0.25 1.90 | 0.27 | 0.79 |
| F59 | 1.99 | 1.97 0.00 0.24 | 0.11 | 0.00 |
| F86 | 2.02 | 0.24 0.23 −1.99 | 0.10 | 0.00 |
| F81 | 2.04 | −2.04 0.00 −0.14 | 0.09 | 0.00 |
| F83 | 2.14 | −0.20 2.11 −0.27 | 0.23 | 0.00 |
| F72 | 2.22 | 0.03 −2.19 −0.37 | 0.27 | −0.02 |
| F67 | 3.23 | −1.45 −1.88 2.19 | 0.33 | 0.10 |
| F34 | 3.49 | −1.94 1.84 2.24 | 0.11 | 0.00 |
| F56 | 3.69 | 1.94 1.89 2.51 | 0.10 | 0.00 |
| Ti92 | 3.73 | 3.72 −0.02 0.20 | 0.13 | 0.01 |
| Ti90 | 3.76 | −3.76 0.03 0.15 | 0.05 | 0.00 |
| F45 | 3.79 | 1.78 −2.22 2.51 | 0.11 | 0.01 |
| F36 | 3.80 | −2.55 1.50 −2.38 | 0.09 | 0.00 |
| F87 | 3.82 | −1.72 −0.87 −3.30 | 0.06 | 0.00 |

VASP's levels round the last filled one were these, in eV.

```
 spin component 1
 k-point     1 :       0.2300    0.2700   -0.2080
  band No.  band energies     occupation
    448      -1.1019      1.00000
    449      -1.0873      1.00000
    450      -1.0381      1.00000
    451      -0.9305      1.00000
    452      -0.8437      1.00000
    453      -0.6474      1.00000
    454       0.4964      0.00000
    455       1.1850      0.00000
    456       1.2067      0.00000
    457       1.7670      0.00000
    458       2.0476      0.00000
    459       2.1305      0.00000
 spin component 2
 k-point     1 :       0.2300    0.2700   -0.2080
  band No.  band energies     occupation
    429      -1.4405      1.00000
    430      -1.3295      1.00000
    431      -1.2984      1.00000
    432      -1.2827      1.00000
    433      -1.2035      1.00000
    434      -1.1819      1.00000
    435       1.3433      0.00000
    436       2.3948      0.00000
    437       2.4394      0.00000
    438       2.4846      0.00000
    439       2.5433      0.00000
    440       2.5730      0.00000
```

The mean potential at the atoms differs from the perfect cell's so that +0.118 eV is added to each, and the perfect cell's highest filled level, −0.296 eV, is taken away. The shares are from VASP's projections on the atoms.

| Spin | Band | Level (eV) | Filling | Atoms spanned | Largest shares |
|---|---|---|---|---|---|
| up | 453 | −0.23 | 1.00 | 6.8 | Mn94 23%, Mn95 22%, F28 15% |
| up | 454 | 0.91 | 0.00 | 2.2 | Mn96 66%, F66 7%, F88 7% |
| down | 434 | −0.77 | 1.00 | 1.6 | F46 78%, F34 8%, F67 3% |
| down | 435 | 1.76 | 0.00 | 1.3 | F46 86%, F67 11% |

VASP's potentials at the atoms were these, in eV.

```
       1 -81.2877       2 -81.2637       3 -82.4754       4 -83.1004       5 -83.2358
       6 -82.9695       7 -82.5597       8 -83.3680       9 -82.4751      10 -82.6434
      11 -82.5759      12 -81.0141      13 -82.1726      14 -82.6116      15 -82.2977
      16 -82.2586      17 -83.0197      18 -82.6215      19 -82.6432      20 -82.5899
      21 -82.6395      22 -82.8558      23 -81.6671      24 -82.3139      25 -82.3468
      26 -82.7871      27 -82.8003      28 -81.7227      29 -82.6584      30 -82.2920
      31 -82.5676      32 -82.5027      33 -82.4118      34 -81.6829      35 -81.1136
      36 -81.3173      37 -82.1253      38 -83.0589      39 -82.8407      40 -82.5298
      41 -83.1156      42 -82.6125      43 -82.5680      44 -83.0056      45 -82.5639
      46 -81.8072      47 -82.7576      48 -83.2785      49 -83.0156      50 -82.5271
      51 -82.5630      52 -83.4483      53 -82.3992      54 -83.0099      55 -82.7543
      56 -81.2139      57 -82.6636      58 -82.3972      59 -81.8907      60 -82.1343
      61 -82.5412      62 -82.3608      63 -83.3785      64 -82.5681      65 -82.4077
      66 -83.9523      67 -82.2903      68 -82.0940      69 -82.2661      70 -83.4682
      71 -82.6534      72 -82.1108      73 -83.2079      74 -83.1075      75 -82.4564
      76 -82.6757      77 -82.4283      78 -81.5186      79 -82.1347      80 -81.2098
      81 -82.1072      82 -83.2399      83 -82.1199      84 -82.3629      85 -83.1634
      86 -81.0598      87 -82.3884      88 -84.2300      89 -62.0875      90 -62.2125
      91 -62.7277      92 -61.9855      93 -79.8835      94 -79.6987      95 -79.8689
      96 -82.6474      97 -81.9394      98 -56.9514      99 -57.0197     100 -57.1000
     101 -57.0738     102 -88.4458     103 -88.8154     104 -88.4431     105 -88.1669
     106-111.7553     107-111.7783     108-111.5153     109-111.9032     110-111.5887
     111-111.5411
```

Mn93, 7.2 Å away, lies 2.9 V from the far atoms' median, and its moment has gone from 3.00 to 3.88 μB, so it holds a carrier. So the alignment leaves out F1, F19, F22, F29, F30, F44 and Mn93. Mn97, 3.9 Å away, lies 2.7 V from the far atoms' median, and its moment has gone from 3.89 to 3.00 μB, so it holds a carrier. So the alignment leaves out F17 and F54.

The point-charge model gives +0.799 eV for the images. Beyond 4.36 Å the 72 remaining far atoms' potentials differ from the model's by +0.033 V, with a scatter of 0.182 V. So E_corr = 0.799 − (−2)(0.033) = +0.864 eV.

E_defect − E_perfect = −981.0058 − (−1004.5352) = 23.529 eV.

With the second sampling of k the same atoms gave this.

```
   1 F= -.98101652E+03 E0= -.98101652E+03  d E =-.143151E-27  mag=    19.0000
```

There the difference is −981.0165 − (−1004.5480) = 23.532 eV. The error bar is √(0.002² + 0.365² + 0.006²), which is rounded to 0.37 eV.

Against the pure elements, with E_F = 0, E_f = 23.529 + (0.864) + (−11.880) + (−2)(−0.301) = 13.12 ± 0.37 eV. It becomes 13.12 + (−11.29) = 1.82 eV when fixed by the rival phases.

##### Charge −3, from the atoms of charge −4

VASP printed this energy after each step of the relaxation, in eV, and then these last iterations.

```
   1 F= -.98076311E+03 E0= -.98076311E+03  d E =-.280172E-05  mag=    18.0000
   1 F= -.98104237E+03 E0= -.98104237E+03  d E =-.981042E+03  mag=    18.0000
   2 F= -.98108482E+03 E0= -.98108482E+03  d E =-.981085E+03  mag=    18.0000
   3 F= -.98125551E+03 E0= -.98125551E+03  d E =-.981256E+03  mag=    18.0000
   4 F= -.98070109E+03 E0= -.98070109E+03  d E =-.980701E+03  mag=    18.0000
   5 F= -.98145303E+03 E0= -.98145303E+03  d E =-.981453E+03  mag=    18.0000
   6 F= -.98142678E+03 E0= -.98142678E+03  d E =-.981427E+03  mag=    18.0000
   7 F= -.98152971E+03 E0= -.98152971E+03  d E =-.981530E+03  mag=    18.0000
   8 F= -.98148449E+03 E0= -.98148449E+03  d E =-.981484E+03  mag=    18.0000
   9 F= -.98154347E+03 E0= -.98154347E+03  d E =-.981543E+03  mag=    18.0000
  10 F= -.98154302E+03 E0= -.98154302E+03  d E =-.981543E+03  mag=    18.0000
  11 F= -.98155028E+03 E0= -.98155028E+03  d E =-.981550E+03  mag=    18.0000
  12 F= -.98154833E+03 E0= -.98154833E+03  d E =-.981548E+03  mag=    18.0000
  13 F= -.98155511E+03 E0= -.98155511E+03  d E =-.981555E+03  mag=    18.0000
  14 F= -.98142692E+03 E0= -.98142692E+03  d E =-.981427E+03  mag=    18.0000
  15 F= -.98155694E+03 E0= -.98155694E+03  d E =-.981557E+03  mag=    18.0000
  16 F= -.98150609E+03 E0= -.98150609E+03  d E =-.981506E+03  mag=    18.0000
  17 F= -.98155458E+03 E0= -.98155458E+03  d E =-.981555E+03  mag=    18.0000
  18 F= -.98154116E+03 E0= -.98154116E+03  d E =-.981541E+03  mag=    18.0000
  19 F= -.98155945E+03 E0= -.98155945E+03  d E =-.981559E+03  mag=    18.0000
  20 F= -.98156316E+03 E0= -.98156316E+03  d E =-.981563E+03  mag=    18.0000
  21 F= -.98155017E+03 E0= -.98155017E+03  d E =-.981550E+03  mag=    18.0000
  22 F= -.98156828E+03 E0= -.98156828E+03  d E =-.981568E+03  mag=    18.0000
  23 F= -.98156897E+03 E0= -.98156897E+03  d E =-.981569E+03  mag=    18.0000
  24 F= -.98156942E+03 E0= -.98156942E+03  d E =-.981569E+03  mag=    18.0000
  25 F= -.98080825E+03 E0= -.98080825E+03  d E =-.980808E+03  mag=    18.0000
  26 F= -.98156586E+03 E0= -.98156586E+03  d E =-.981566E+03  mag=    18.0000
  27 F= -.98156877E+03 E0= -.98156877E+03  d E =-.981569E+03  mag=    18.0000
  28 F= -.98086798E+03 E0= -.98086798E+03  d E =-.980868E+03  mag=    18.0000
  29 F= -.98156110E+03 E0= -.98156110E+03  d E =-.981561E+03  mag=    18.0000
   1 F= -.98156288E+03 E0= -.98156288E+03  d E =-.949642E-28  mag=    18.0000

       N       E                     dE             d eps       ncg     rms          rms(c)
DAV:   1    -0.981562876977E+03   -0.98156E+03   -0.10048E-04   984   0.253E-02    0.315E-02
DAV:   2    -0.981562877711E+03   -0.73368E-06   -0.22603E-05   976   0.130E-02    0.242E-02
DAV:   3    -0.981562878833E+03   -0.11220E-05   -0.68883E-06   976   0.698E-03
   1 F= -.98156288E+03 E0= -.98156288E+03  d E =-.949642E-28  mag=    18.0000

  free  energy   TOTEN  =      -981.56287883 eV
  energy  without entropy=     -981.56287883  energy(sigma->0) =     -981.56287883
```

It has 1 hole more than the nominal charges would give. It started from an earlier relaxed structure of charge −4, whose atoms had ended in other places. In 31 steps F fell by 0.80 eV, E0 ended at −981.5629 eV, and the largest force ended at 0.191 eV/Å. The cell's moment is 18.00 μB, against 22.00 without the defect. The relaxation and the second sampling of k took 204 min of wall time on 16 CPU cores.

Its atoms are F 1 to 88, Ti 89 to 92, Mn 93 to 97, Fe 98 to 101, Zr 102 to 105 and Sn 106 to 111. These are the relaxed atoms nearest to the defect, and any others that moved far, with the moments that VASP found in their spheres.

| Atom | From the defect (Å) | Offset x, y, z (Å) | Moved (Å) | Moment (μB) |
|---|---|---|---|---|
| F59 | 1.97 | 1.95 −0.01 0.25 | 0.13 | 0.00 |
| F81 | 2.03 | −2.03 −0.03 −0.03 | 0.18 | 0.00 |
| F86 | 2.05 | 0.25 0.22 −2.03 | 0.13 | 0.00 |
| F83 | 2.17 | −0.23 2.13 −0.34 | 0.30 | 0.00 |
| F72 | 2.22 | −0.02 −2.19 −0.35 | 0.29 | −0.03 |
| F46 | 2.78 | −0.64 −0.88 2.56 | 1.32 | −0.49 |
| F34 | 3.44 | −1.93 1.65 2.32 | 0.32 | 0.00 |
| F67 | 3.64 | −1.85 −2.33 2.10 | 0.36 | −0.43 |
| F45 | 3.68 | 1.81 −2.12 2.41 | 0.08 | −0.03 |
| Ti92 | 3.71 | 3.70 −0.02 0.19 | 0.16 | 0.01 |
| F36 | 3.76 | −2.53 1.49 −2.36 | 0.10 | 0.00 |
| F56 | 3.77 | 2.02 2.04 2.44 | 0.10 | 0.00 |
| Ti90 | 3.78 | −3.77 0.02 0.14 | 0.02 | 0.00 |
| F87 | 3.83 | −1.71 −0.87 −3.32 | 0.08 | 0.00 |
| F52 | 4.93 | −1.53 0.08 4.68 | 0.47 | 0.00 |
| F88 | 5.26 | 0.10 −2.24 4.76 | 0.32 | 0.02 |

These pairs are much closer than any of their kind in the perfect crystal: F–F at 1.94 Å.

VASP's levels round the last filled one were these, in eV.

```
 spin component 1
 k-point     1 :       0.2300    0.2700   -0.2080
  band No.  band energies     occupation
    448      -1.0878      1.00000
    449      -1.0409      1.00000
    450      -0.9673      1.00000
    451      -0.9330      1.00000
    452      -0.8423      1.00000
    453      -0.7262      1.00000
    454       0.1363      0.00000
    455       1.0366      0.00000
    456       1.6383      0.00000
    457       1.9688      0.00000
    458       2.0753      0.00000
    459       2.1794      0.00000
 spin component 2
 k-point     1 :       0.2300    0.2700   -0.2080
  band No.  band energies     occupation
    430      -1.4668      1.00000
    431      -1.4073      1.00000
    432      -1.3545      1.00000
    433      -1.2724      1.00000
    434      -1.2433      1.00000
    435      -1.1096      1.00000
    436       2.4728      0.00000
    437       2.4843      0.00000
    438       2.4944      0.00000
    439       2.5123      0.00000
    440       2.5242      0.00000
    441       2.5592      0.00000
```

The mean potential at the atoms differs from the perfect cell's so that +0.064 eV is added to each, and the perfect cell's highest filled level, −0.296 eV, is taken away. The shares are from VASP's projections on the atoms.

| Spin | Band | Level (eV) | Filling | Atoms spanned | Largest shares |
|---|---|---|---|---|---|
| up | 453 | −0.37 | 1.00 | 7.9 | F35 22%, Mn94 17%, Mn95 16% |
| up | 454 | 0.50 | 0.00 | 2.2 | F46 51%, F67 45% |
| down | 435 | −0.75 | 1.00 | 2.6 | F56 57%, F35 22%, F1 6% |
| down | 436 | 2.83 | 0.00 | 1.2 | Fe99 89%, Fe101 3% |

VASP's potentials at the atoms were these, in eV.

```
       1 -81.3509       2 -81.3223       3 -82.5740       4 -83.2017       5 -83.2296
       6 -83.1088       7 -82.6032       8 -83.0615       9 -82.6538      10 -82.8034
      11 -82.5595      12 -80.9945      13 -82.2897      14 -82.6473      15 -82.4424
      16 -82.2982      17 -83.1615      18 -82.6273      19 -82.5235      20 -82.6803
      21 -82.6372      22 -82.8240      23 -81.3854      24 -82.4472      25 -82.3815
      26 -82.8734      27 -82.6698      28 -81.8847      29 -82.7474      30 -82.2090
      31 -82.6638      32 -82.5605      33 -82.4002      34 -81.6615      35 -81.1828
      36 -81.3600      37 -82.2306      38 -82.8889      39 -83.0158      40 -82.5429
      41 -82.7563      42 -82.7473      43 -82.6473      44 -82.9191      45 -81.3235
      46 -83.0856      47 -82.8504      48 -83.3908      49 -83.0826      50 -82.6619
      51 -82.5279      52 -83.0581      53 -82.5088      54 -82.9945      55 -82.5400
      56 -80.8289      57 -82.7709      58 -82.4000      59 -82.0321      60 -82.2251
      61 -82.6506      62 -82.2726      63 -82.5727      64 -82.5602      65 -82.5563
      66 -82.6616      67 -83.1257      68 -82.1987      69 -82.3355      70 -83.5861
      71 -82.5603      72 -82.2621      73 -82.7362      74 -82.1602      75 -82.4563
      76 -82.6223      77 -82.1769      78 -81.4479      79 -82.2208      80 -81.3365
      81 -82.2824      82 -82.8673      83 -82.2681      84 -82.1824      85 -82.8621
      86 -81.0113      87 -82.4243      88 -83.0394      89 -62.2078      90 -62.3607
      91 -62.8522      92 -62.0945      93 -79.9162      94 -79.8101      95 -79.9480
      96 -79.8371      97 -82.0710      98 -56.9630      99 -57.0819     100 -57.0662
     101 -57.0160     102 -88.4855     103 -88.8445     104 -88.5354     105 -88.1677
     106-111.3582     107-111.5800     108-111.4939     109-111.8037     110-111.5237
     111-111.3071
```

Mn97, 3.9 Å away, lies 3.2 V from the far atoms' median, and its moment has gone from 3.89 to 3.01 μB, so it holds a carrier. So the alignment leaves out F54 and F70. Mn93, 7.2 Å away, lies 2.8 V from the far atoms' median, and its moment has gone from 3.00 to 3.88 μB, so it holds a carrier. So the alignment leaves out F1, F19, F22, F29, F30, F44 and Mn93. Mn96, 5.0 Å away, lies 2.7 V from the far atoms' median, and its moment has gone from 3.00 to 3.88 μB, so it holds a carrier. So the alignment leaves out F63, F66, F73, F88 and Mn96. F46, 2.8 Å away, lies 2.6 V from the far atoms' median, and its moment has gone from −0.04 to −0.49 μB, so it holds a carrier. So the alignment leaves out Sn109.

The point-charge model gives +1.797 eV for the images. Beyond 4.36 Å the 66 remaining far atoms' potentials differ from the model's by −0.072 V, with a scatter of 0.296 V. So E_corr = 1.797 − (−3)(−0.072) = +1.582 eV.

E_defect − E_perfect = −981.5629 − (−1004.5352) = 22.972 eV.

With the second sampling of k the same atoms gave this.

```
   1 F= -.98157789E+03 E0= -.98157789E+03  d E =-.177735E-20  mag=    18.0000
```

There the difference is −981.5779 − (−1004.5480) = 22.970 eV. The error bar is √(0.002² + 0.889² + 0.013²), which is rounded to 0.89 eV.

Against the pure elements, with E_F = 0, E_f = 22.972 + (1.582) + (−11.880) + (−3)(−0.301) = 13.58 ± 0.89 eV. It becomes 13.58 + (−11.29) = 2.29 eV when fixed by the rival phases.

##### Charge −3, another start

VASP printed this energy after each step of the relaxation, in eV, and then these last iterations.

```
   1 F= -.97775678E+03 E0= -.97775118E+03  d E =-.111879E-01  mag=    20.0000
   1 F= -.97826759E+03 E0= -.97826327E+03  d E =-.978268E+03  mag=    20.0000
   2 F= -.97941209E+03 E0= -.97940987E+03  d E =-.979412E+03  mag=    20.0000
   3 F= -.97929992E+03 E0= -.97929992E+03  d E =-.979300E+03  mag=    20.0000
   4 F= -.98053325E+03 E0= -.98053325E+03  d E =-.980533E+03  mag=    20.0000
   5 F= -.98047698E+03 E0= -.98047698E+03  d E =-.980477E+03  mag=    20.0000
   6 F= -.98108161E+03 E0= -.98108161E+03  d E =-.981082E+03  mag=    20.0000
   7 F= -.98119578E+03 E0= -.98119578E+03  d E =-.981196E+03  mag=    20.0000
   8 F= -.98128058E+03 E0= -.98128058E+03  d E =-.981281E+03  mag=    20.0000
   9 F= -.98133557E+03 E0= -.98133557E+03  d E =-.981336E+03  mag=    20.0000
  10 F= -.98136708E+03 E0= -.98136708E+03  d E =-.981367E+03  mag=    20.0000
  11 F= -.98137884E+03 E0= -.98137884E+03  d E =-.981379E+03  mag=    20.0000
  12 F= -.98138813E+03 E0= -.98138813E+03  d E =-.981388E+03  mag=    20.0000
  13 F= -.98139321E+03 E0= -.98139321E+03  d E =-.981393E+03  mag=    20.0000
  14 F= -.98120884E+03 E0= -.98120884E+03  d E =-.981209E+03  mag=    20.0000
  15 F= -.98139600E+03 E0= -.98139600E+03  d E =-.981396E+03  mag=    20.0000
  16 F= -.98136529E+03 E0= -.98136529E+03  d E =-.981365E+03  mag=    20.0000
  17 F= -.98140124E+03 E0= -.98140124E+03  d E =-.981401E+03  mag=    20.0000
  18 F= -.98139624E+03 E0= -.98139624E+03  d E =-.981396E+03  mag=    20.0000
  19 F= -.98140669E+03 E0= -.98140669E+03  d E =-.981407E+03  mag=    20.0000
  20 F= -.98140523E+03 E0= -.98140523E+03  d E =-.981405E+03  mag=    20.0000
  21 F= -.98140902E+03 E0= -.98140902E+03  d E =-.981409E+03  mag=    20.0000
  22 F= -.98140910E+03 E0= -.98140910E+03  d E =-.981409E+03  mag=    20.0000
  23 F= -.98140952E+03 E0= -.98140952E+03  d E =-.981410E+03  mag=    20.0000
  24 F= -.98141079E+03 E0= -.98141079E+03  d E =-.981411E+03  mag=    20.0000
  25 F= -.98139885E+03 E0= -.98139885E+03  d E =-.981399E+03  mag=    20.0000
  26 F= -.98141319E+03 E0= -.98141319E+03  d E =-.981413E+03  mag=    20.0000
  27 F= -.98141113E+03 E0= -.98141113E+03  d E =-.981411E+03  mag=    20.0000
  28 F= -.98141268E+03 E0= -.98141268E+03  d E =-.981413E+03  mag=    20.0000
   1 F= -.98141319E+03 E0= -.98141319E+03  d E =-.518816E-33  mag=    20.0000

       N       E                     dE             d eps       ncg     rms          rms(c)
DAV:   1    -0.981413183454E+03   -0.98141E+03   -0.68072E-05   952   0.169E-02    0.156E-02
DAV:   2    -0.981413185071E+03   -0.16164E-05   -0.90121E-06   952   0.879E-03    0.139E-02
DAV:   3    -0.981413185360E+03   -0.28931E-06   -0.25727E-06   944   0.419E-03
   1 F= -.98141319E+03 E0= -.98141319E+03  d E =-.518816E-33  mag=    20.0000

  free  energy   TOTEN  =      -981.41318536 eV
  energy  without entropy=     -981.41318536  energy(sigma->0) =     -981.41318536
```

It has 1 hole more than the nominal charges would give. It started from the perfect crystal's positions, with the bonds round one or two ions bent to hold the extra charge, slightly shaken. In 30 steps F fell by 3.66 eV, E0 ended at −981.4132 eV, and the largest force ended at 0.133 eV/Å. The cell's moment is 20.00 μB, against 22.00 without the defect. The relaxation and the second sampling of k took 289 min of wall time on 16 CPU cores.

Its atoms are F 1 to 88, Ti 89 to 92, Mn 93 to 97, Fe 98 to 101, Zr 102 to 105 and Sn 106 to 111. These are the relaxed atoms nearest to the defect, and any others that moved far, with the moments that VASP found in their spheres.

| Atom | From the defect (Å) | Offset x, y, z (Å) | Moved (Å) | Moment (μB) |
|---|---|---|---|---|
| F59 | 1.99 | 1.97 0.00 0.25 | 0.12 | 0.00 |
| F46 | 2.00 | −0.22 −0.33 1.96 | 0.39 | 0.78 |
| F86 | 2.04 | 0.21 0.24 −2.01 | 0.13 | 0.00 |
| F81 | 2.04 | −2.04 0.02 −0.12 | 0.11 | 0.00 |
| F83 | 2.12 | −0.15 2.10 −0.24 | 0.17 | 0.00 |
| F72 | 2.22 | 0.09 −2.18 −0.39 | 0.27 | −0.02 |
| F67 | 3.30 | −1.57 −1.92 2.18 | 0.20 | 0.12 |
| F34 | 3.51 | −2.00 1.83 2.23 | 0.12 | 0.00 |
| F45 | 3.70 | 1.80 −2.16 2.41 | 0.07 | −0.03 |
| Ti92 | 3.73 | 3.72 −0.03 0.21 | 0.13 | 0.01 |
| F56 | 3.76 | 2.00 2.04 2.44 | 0.11 | 0.00 |
| Ti90 | 3.77 | −3.77 0.04 0.14 | 0.05 | 0.00 |
| F36 | 3.80 | −2.55 1.51 −2.38 | 0.10 | 0.00 |
| Ti89 | 3.82 | −0.07 3.82 0.04 | 0.10 | 0.01 |

VASP's levels round the last filled one were these, in eV.

```
 spin component 1
 k-point     1 :       0.2300    0.2700   -0.2080
  band No.  band energies     occupation
    449      -1.0803      1.00000
    450      -1.0057      1.00000
    451      -0.9561      1.00000
    452      -0.9224      1.00000
    453      -0.8257      1.00000
    454      -0.7123      1.00000
    455       1.0889      0.00000
    456       1.6972      0.00000
    457       1.9731      0.00000
    458       2.0782      0.00000
    459       2.2076      0.00000
    460       2.2473      0.00000
 spin component 2
 k-point     1 :       0.2300    0.2700   -0.2080
  band No.  band energies     occupation
    429      -1.3512      1.00000
    430      -1.2728      1.00000
    431      -1.2610      1.00000
    432      -1.2479      1.00000
    433      -1.0981      1.00000
    434      -1.0540      1.00000
    435       1.3976      0.00000
    436       2.4540      0.00000
    437       2.4773      0.00000
    438       2.4940      0.00000
    439       2.5026      0.00000
    440       2.5129      0.00000
```

The mean potential at the atoms differs from the perfect cell's so that +0.053 eV is added to each, and the perfect cell's highest filled level, −0.296 eV, is taken away. The shares are from VASP's projections on the atoms.

| Spin | Band | Level (eV) | Filling | Atoms spanned | Largest shares |
|---|---|---|---|---|---|
| up | 454 | −0.36 | 1.00 | 7.8 | F35 23%, Mn94 18%, Mn95 15% |
| up | 455 | 1.44 | 0.00 | 2.4 | Mn97 63%, F72 9%, F48 8% |
| down | 434 | −0.70 | 1.00 | 2 | F46 70%, F45 13%, F34 6% |
| down | 435 | 1.75 | 0.00 | 1.4 | F46 85%, F67 13% |

VASP's potentials at the atoms were these, in eV.

```
       1 -81.3737       2 -81.3143       3 -82.5660       4 -83.2300       5 -83.1556
       6 -83.0977       7 -82.6443       8 -83.1153       9 -82.6312      10 -82.7796
      11 -82.5582      12 -81.0018      13 -82.3018      14 -82.7207      15 -82.4675
      16 -82.3697      17 -83.1512      18 -82.6564      19 -82.5344      20 -82.7107
      21 -82.6942      22 -82.8806      23 -81.4168      24 -82.4269      25 -82.3653
      26 -82.8911      27 -82.7135      28 -81.8245      29 -82.7793      30 -82.2467
      31 -82.6406      32 -82.6133      33 -82.3740      34 -81.5466      35 -81.1990
      36 -81.3617      37 -82.2555      38 -82.8840      39 -82.9917      40 -82.5937
      41 -82.8264      42 -82.7387      43 -82.7086      44 -83.0012      45 -81.2964
      46 -81.7462      47 -82.8620      48 -83.3866      49 -83.0850      50 -82.6513
      51 -82.5595      52 -83.2289      53 -82.5075      54 -82.9864      55 -82.4777
      56 -80.8236      57 -82.7520      58 -82.4327      59 -82.0410      60 -82.1859
      61 -82.6682      62 -82.2415      63 -82.5984      64 -82.5786      65 -82.5220
      66 -82.7159      67 -82.1764      68 -82.2160      69 -82.3777      70 -83.5678
      71 -82.5560      72 -82.2097      73 -82.7245      74 -82.1368      75 -82.4947
      76 -82.6420      77 -82.1956      78 -81.4676      79 -82.1841      80 -81.3400
      81 -82.2559      82 -83.1307      83 -82.2407      84 -82.1341      85 -83.0199
      86 -81.0371      87 -82.4499      88 -83.1266      89 -62.1954      90 -62.3326
      91 -62.8323      92 -62.0957      93 -79.9080      94 -79.7921      95 -79.9624
      96 -79.8072      97 -82.0209      98 -56.9636      99 -57.1015     100 -57.1231
     101 -57.0456     102 -88.5043     103 -88.8888     104 -88.5342     105 -88.1587
     106-111.3825     107-111.5735     108-111.5117     109-111.6352     110-111.5328
     111-111.3025
```

Mn97, 3.9 Å away, lies 3.1 V from the far atoms' median, and its moment has gone from 3.89 to 3.00 μB, so it holds a carrier. So the alignment leaves out F17, F48 and F54. Mn93, 7.2 Å away, lies 2.9 V from the far atoms' median, and its moment has gone from 3.00 to 3.88 μB, so it holds a carrier. So the alignment leaves out F1, F19, F22, F29, F30, F44 and Mn93. Mn96, 5.0 Å away, lies 2.7 V from the far atoms' median, and its moment has gone from 3.00 to 3.87 μB, so it holds a carrier. So the alignment leaves out F63, F66, F73, F88 and Mn96.

The point-charge model gives +1.797 eV for the images. Beyond 4.36 Å the 66 remaining far atoms' potentials differ from the model's by −0.060 V, with a scatter of 0.284 V. So E_corr = 1.797 − (−3)(−0.060) = +1.616 eV.

E_defect − E_perfect = −981.4132 − (−1004.5352) = 23.122 eV.

With the second sampling of k the same atoms gave this.

```
   1 F= -.98142911E+03 E0= -.98142911E+03  d E =-.219539E-19  mag=    20.0000
```

There the difference is −981.4291 − (−1004.5480) = 23.119 eV. The error bar is √(0.003² + 0.853² + 0.006²), which is rounded to 0.86 eV.

Against the pure elements, with E_F = 0, E_f = 23.122 + (1.616) + (−11.880) + (−3)(−0.301) = 13.76 ± 0.86 eV. It becomes 13.76 + (−11.29) = 2.47 eV when fixed by the rival phases. The first start shown for this charge has a formation energy lower by 0.184 eV, and that one counts.

##### Charge −4, from the atoms of charge −3

VASP printed this energy after each step of the relaxation, in eV, and then these last iterations.

```
   1 F= -.97991735E+03 E0= -.97991564E+03  d E =-.341493E-02  mag=    20.7747
   1 F= -.98082930E+03 E0= -.98082930E+03  d E =-.980829E+03  mag=    21.0000
   2 F= -.98095866E+03 E0= -.98095866E+03  d E =-.980959E+03  mag=    21.0000
   3 F= -.98105384E+03 E0= -.98105384E+03  d E =-.981054E+03  mag=    21.0000
   4 F= -.98107802E+03 E0= -.98107802E+03  d E =-.981078E+03  mag=    21.0000
   5 F= -.98109128E+03 E0= -.98109128E+03  d E =-.981091E+03  mag=    21.0000
   6 F= -.98109658E+03 E0= -.98109658E+03  d E =-.981097E+03  mag=    21.0000
   7 F= -.98109765E+03 E0= -.98109765E+03  d E =-.981098E+03  mag=    21.0000
   8 F= -.98037817E+03 E0= -.98037817E+03  d E =-.980378E+03  mag=    21.0000
   9 F= -.98108940E+03 E0= -.98108940E+03  d E =-.981089E+03  mag=    21.0000
  10 F= -.98109824E+03 E0= -.98109824E+03  d E =-.981098E+03  mag=    21.0000
  11 F= -.98107564E+03 E0= -.98107564E+03  d E =-.981076E+03  mag=    21.0000
  12 F= -.98110269E+03 E0= -.98110269E+03  d E =-.981103E+03  mag=    21.0000
  13 F= -.98107911E+03 E0= -.98107911E+03  d E =-.981079E+03  mag=    21.0000
  14 F= -.98110360E+03 E0= -.98110360E+03  d E =-.981104E+03  mag=    21.0000
   1 F= -.98110436E+03 E0= -.98110436E+03  d E =-.860090E-18  mag=    21.0000
   1 F= -.98108946E+03 E0= -.98108946E+03  d E =-.923537E-37  mag=    21.0000
   1 F= -.98109938E+03 E0= -.98109938E+03  d E =-.789134E-44  mag=    21.0000
   1 F= -.98111888E+03 E0= -.98111888E+03  d E =-.105726E-42  mag=    21.0000
   1 F= -.98112784E+03 E0= -.98112784E+03  d E =-.709258E-44  mag=    21.0000
   1 F= -.98115199E+03 E0= -.98115199E+03  d E =-.358109E-52  mag=    21.0000
   1 F= -.98114714E+03 E0= -.98114702E+03  d E =-.233209E-03  mag=    20.9232
   1 F= -.98120599E+03 E0= -.98120599E+03  d E =-.502806E-14  mag=    21.0000
   1 F= -.98123647E+03 E0= -.98123647E+03  d E =-.488395E-27  mag=    21.0000
   1 F= -.98124573E+03 E0= -.98124573E+03  d E =-.749508E-05  mag=    20.9999
   1 F= -.98127944E+03 E0= -.98127944E+03  d E =-.426614E-14  mag=    21.0000
   1 F= -.98128984E+03 E0= -.98128984E+03  d E =-.235214E-12  mag=    21.0000

       N       E                     dE             d eps       ncg     rms          rms(c)
DAV:   1    -0.981289835475E+03   -0.98129E+03   -0.23920E-04   976   0.283E-02    0.172E-02
DAV:   2    -0.981289840461E+03   -0.49864E-05   -0.58836E-05   952   0.176E-02    0.142E-02
DAV:   3    -0.981289841533E+03   -0.10712E-05   -0.19996E-05   952   0.109E-02
   1 F= -.98128984E+03 E0= -.98128984E+03  d E =-.235214E-12  mag=    21.0000

  free  energy   TOTEN  =      -981.28984153 eV
  energy  without entropy=     -981.28984153  energy(sigma->0) =     -981.28984153
```

At this charge every ion could keep its nominal one. It started from an earlier relaxed structure of charge −3, whose atoms had ended in other places. In 27 steps F fell by 1.37 eV, E0 ended at −981.2898 eV, and the largest force ended at 0.149 eV/Å. The cell's moment is 21.00 μB, against 22.00 without the defect. The relaxation and the second sampling of k took 376 min of wall time on 16 CPU cores.

Its atoms are F 1 to 88, Ti 89 to 92, Mn 93 to 97, Fe 98 to 101, Zr 102 to 105 and Sn 106 to 111. These are the relaxed atoms nearest to the defect, and any others that moved far, with the moments that VASP found in their spheres.

| Atom | From the defect (Å) | Offset x, y, z (Å) | Moved (Å) | Moment (μB) |
|---|---|---|---|---|
| F59 | 1.96 | 1.94 −0.08 0.28 | 0.18 | 0.00 |
| F86 | 2.05 | 0.15 0.26 −2.03 | 0.16 | 0.00 |
| F81 | 2.08 | −2.08 −0.06 −0.08 | 0.16 | 0.00 |
| F83 | 2.09 | 0.15 2.07 −0.21 | 0.20 | 0.00 |
| F72 | 2.15 | 0.09 −2.10 −0.45 | 0.23 | −0.02 |
| F46 | 2.69 | −0.48 −0.92 2.48 | 1.23 | 0.53 |
| F34 | 3.43 | −1.97 1.66 2.26 | 0.29 | 0.00 |
| F67 | 3.50 | −1.96 −2.09 2.01 | 0.27 | 0.40 |
| Ti92 | 3.69 | 3.68 −0.06 0.23 | 0.19 | 0.01 |
| F45 | 3.73 | 1.95 −2.09 2.39 | 0.12 | −0.03 |
| F36 | 3.78 | −2.53 1.48 −2.39 | 0.08 | 0.00 |
| Ti89 | 3.79 | −0.01 3.79 0.07 | 0.12 | 0.02 |
| F56 | 3.80 | 2.04 2.07 2.44 | 0.13 | 0.00 |
| Ti90 | 3.82 | −3.81 0.04 0.14 | 0.03 | 0.01 |
| F52 | 4.81 | −1.53 0.07 4.56 | 0.35 | 0.00 |

These pairs are much closer than any of their kind in the perfect crystal: F–F at 1.95 Å.

VASP's levels round the last filled one were these, in eV.

```
 spin component 1
 k-point     1 :       0.2300    0.2700   -0.2080
  band No.  band energies     occupation
    450      -0.7421      1.00000
    451      -0.6177      1.00000
    452      -0.5303      1.00000
    453      -0.4861      1.00000
    454      -0.3959      1.00000
    455      -0.0635      1.00000
    456       1.9797      0.00000
    457       2.0481      0.00000
    458       2.1017      0.00000
    459       2.2866      0.00000
    460       2.5085      0.00000
    461       2.5132      0.00000
 spin component 2
 k-point     1 :       0.2300    0.2700   -0.2080
  band No.  band energies     occupation
    429      -1.3495      1.00000
    430      -1.3394      1.00000
    431      -1.2471      1.00000
    432      -1.0675      1.00000
    433      -0.9808      1.00000
    434      -0.5874      1.00000
    435       0.1575      0.00000
    436       2.4042      0.00000
    437       2.4389      0.00000
    438       2.4636      0.00000
    439       2.5686      0.00000
    440       2.5810      0.00000
```

The mean potential at the atoms differs from the perfect cell's so that +0.006 eV is added to each, and the perfect cell's highest filled level, −0.296 eV, is taken away. The shares are from VASP's projections on the atoms.

| Spin | Band | Level (eV) | Filling | Atoms spanned | Largest shares |
|---|---|---|---|---|---|
| up | 455 | 0.24 | 1.00 | 3.9 | Mn97 44%, F72 18%, F79 15% |
| up | 456 | 2.28 | 0.00 | 3 | Mn93 56%, F1 12%, Mn95 5% |
| down | 434 | −0.28 | 1.00 | 2.4 | F72 48%, F79 43% |
| down | 435 | 0.46 | 0.00 | 2.1 | F46 55%, F67 41% |

But the nominal charges don't describe this state. The lowest empty orbital is led by F46, where an electron's potential energy has changed by −2.0 eV, so that ion has been oxidised.

VASP's potentials at the atoms were these, in eV.

```
       1 -81.4777       2 -81.3276       3 -82.3661       4 -82.8306       5 -83.2895
       6 -82.8733       7 -82.6647       8 -83.2115       9 -82.6279      10 -82.8651
      11 -82.7695      12 -81.0682      13 -82.0788      14 -82.7175      15 -82.3858
      16 -82.4870      17 -82.7870      18 -82.8071      19 -82.6782      20 -82.7562
      21 -82.8321      22 -82.8521      23 -81.5765      24 -82.3464      25 -82.3926
      26 -82.5148      27 -82.7521      28 -81.5673      29 -82.8806      30 -82.3597
      31 -82.7292      32 -82.6373      33 -82.5412      34 -81.7473      35 -81.2743
      36 -81.4152      37 -82.1805      38 -83.0226      39 -82.7132      40 -82.6277
      41 -82.9876      42 -82.8185      43 -82.7937      44 -83.1122      45 -81.3535
      46 -83.0700      47 -82.5566      48 -82.4082      49 -83.2685      50 -82.4758
      51 -82.5449      52 -83.2631      53 -82.5126      54 -82.4906      55 -82.6504
      56 -80.9949      57 -82.5192      58 -82.4690      59 -81.9533      60 -82.2715
      61 -82.4832      62 -82.4007      63 -82.6911      64 -82.6431      65 -82.6198
      66 -82.8613      67 -83.0876      68 -82.1694      69 -82.4308      70 -82.7606
      71 -82.7564      72 -80.3859      73 -82.7414      74 -82.3286      75 -82.5483
      76 -82.6126      77 -82.3412      78 -81.6226      79 -80.5431      80 -81.5044
      81 -82.1296      82 -82.8162      83 -81.9684      84 -82.2763      85 -82.9788
      86 -81.0984      87 -82.5349      88 -83.0755      89 -61.8194      90 -62.1810
      91 -62.4498      92 -61.9817      93 -80.0137      94 -79.7201      95 -79.8670
      96 -79.9039      97 -78.9798      98 -56.9349      99 -57.1408     100 -57.0563
     101 -56.9846     102 -88.5700     103 -88.9516     104 -88.6233     105 -88.2257
     106-111.5476     107-111.7101     108-111.6260     109-111.9202     110-111.7215
     111-111.4848
```

Mn93, 7.2 Å away, lies 2.9 V from the far atoms' median, and its moment has gone from 3.00 to 3.88 μB, so it holds a carrier. So the alignment leaves out F1, F19, F22, F29, F30, F44 and Mn93. F46, 2.7 Å away, lies 2.8 V from the far atoms' median, and its moment has gone from −0.04 to 0.53 μB, so it holds a carrier. So the alignment leaves out Sn109. Mn96, 5.0 Å away, lies 2.7 V from the far atoms' median, and its moment has gone from 3.00 to 3.88 μB, so it holds a carrier. So the alignment leaves out F63, F66, F73, F88 and Mn96.

The point-charge model gives +3.194 eV for the images. Beyond 4.36 Å the 69 remaining far atoms' potentials differ from the model's by −0.086 V, with a scatter of 0.254 V. So E_corr = 3.194 − (−4)(−0.086) = +2.850 eV.

E_defect − E_perfect = −981.2898 − (−1004.5352) = 23.245 eV.

With the second sampling of k the same atoms gave this.

```
   1 F= -.98130984E+03 E0= -.98130984E+03  d E =-.266639E-12  mag=    21.0000
```

There the difference is −981.3098 − (−1004.5480) = 23.238 eV. The error bar is √(0.007² + 1.015² + 0.053²), which is rounded to 1.02 eV.

Against the pure elements, with E_F = 0, E_f = 23.245 + (2.850) + (−11.880) + (−4)(−0.301) = 15.42 ± 1.02 eV. It becomes 15.42 + (−11.29) = 4.13 eV when fixed by the rival phases.

Another start ended at nearly the same energy, in 260 min of wall time on 16 CPU cores.

```
1 F= -.98129244E+03 E0= -.98129244E+03  d E =-.611455E-11  mag=    19.0000
```

##### Its transition levels

Its lowest states cross where E_F = (13.12 − (12.32))/2 = 0.40 eV, from 0 to −2 and E_F = (13.58 − (13.12))/1 = 0.46 eV, from −2 to −3.

#### The Mn interstitial, from void 6

##### Charge +4

VASP printed this energy after each step of the relaxation, in eV, and then these last iterations.

```
   1 F= -.10211333E+04 E0= -.10211322E+04  d E =-.224730E-02  mag=    24.9999
   1 F= -.10230143E+04 E0= -.10230143E+04  d E =-.102301E+04  mag=    24.9994
   2 F= -.10232925E+04 E0= -.10232925E+04  d E =-.102329E+04  mag=    24.9912
   3 F= -.10233818E+04 E0= -.10233818E+04  d E =-.102338E+04  mag=    25.0009
   4 F= -.10234416E+04 E0= -.10234416E+04  d E =-.102344E+04  mag=    25.0006
   5 F= -.10234903E+04 E0= -.10234903E+04  d E =-.102349E+04  mag=    24.9993
   6 F= -.10235238E+04 E0= -.10235238E+04  d E =-.102352E+04  mag=    25.0010
   7 F= -.10235911E+04 E0= -.10235911E+04  d E =-.102359E+04  mag=    24.9999
   8 F= -.10234613E+04 E0= -.10234613E+04  d E =-.102346E+04  mag=    24.9999
   9 F= -.10236371E+04 E0= -.10236371E+04  d E =-.102364E+04  mag=    25.0010
  10 F= -.10236571E+04 E0= -.10236571E+04  d E =-.102366E+04  mag=    24.9996
  11 F= -.10236622E+04 E0= -.10236622E+04  d E =-.102366E+04  mag=    25.0004
  12 F= -.10236634E+04 E0= -.10236634E+04  d E =-.102366E+04  mag=    24.9998
  13 F= -.10236641E+04 E0= -.10236641E+04  d E =-.102366E+04  mag=    25.0000
  14 F= -.10236632E+04 E0= -.10236632E+04  d E =-.102366E+04  mag=    24.9999
  15 F= -.10236648E+04 E0= -.10236648E+04  d E =-.102366E+04  mag=    24.9998
  16 F= -.10236628E+04 E0= -.10236628E+04  d E =-.102366E+04  mag=    25.0000
  17 F= -.10236656E+04 E0= -.10236656E+04  d E =-.102367E+04  mag=    25.0001
  18 F= -.10236633E+04 E0= -.10236633E+04  d E =-.102366E+04  mag=    24.9999
   1 F= -.10236669E+04 E0= -.10236669E+04  d E =-.735309E-46  mag=    25.0000

       N       E                     dE             d eps       ncg     rms          rms(c)
...
DAV:   4    -0.102367449631E+04    0.10176E+00   -0.14714E-01  2328   0.155E+00    0.805E-01
DAV:   5    -0.102367021659E+04    0.42797E-02   -0.10611E-01  2296   0.744E-01    0.650E-01
DAV:   6    -0.102366980154E+04    0.41505E-03   -0.11821E-02  2552   0.255E-01    0.472E-01
DAV:   7    -0.102366744441E+04    0.23571E-02   -0.63166E-03  2080   0.230E-01    0.263E-01
DAV:   8    -0.102366709444E+04    0.34997E-03   -0.34590E-03  2392   0.157E-01    0.175E-01
DAV:   9    -0.102366691612E+04    0.17831E-03   -0.45639E-04  1144   0.768E-02
   1 F= -.10236669E+04 E0= -.10236669E+04  d E =-.735309E-46  mag=    25.0000

  free  energy   TOTEN  =     -1023.66691612 eV
  energy  without entropy=    -1023.66691612  energy(sigma->0) =    -1023.66691612
```

At this charge every ion could keep its nominal one. It started from PET-MAD's structure, slightly shaken. In 20 steps F fell by 2.53 eV, E0 ended at −1023.6669 eV, and the largest force ended at 0.100 eV/Å. The cell's moment is 25.00 μB, against 22.00 without the defect. The relaxation and the second sampling of k took 121 min of wall time on 16 CPU cores.

Its atoms are F 1 to 88, Ti 89 to 92, Mn 93 to 99, Fe 100 to 103, Zr 104 to 107 and Sn 108 to 113. These are the relaxed atoms nearest to the defect, and any others that moved far, with the moments that VASP found in their spheres.

| Atom | From the defect (Å) | Offset x, y, z (Å) | Moved (Å) | Moment (μB) |
|---|---|---|---|---|
| Mn99 (the defect's) | 0.00 | 0.00 0.00 0.00 |  | 3.90 |
| F71 | 1.80 | −0.18 1.27 −1.27 | 0.75 | −0.01 |
| F51 | 1.90 | 0.07 −1.41 1.28 | 0.20 | −0.04 |
| F69 | 1.93 | 1.53 0.59 1.02 | 0.32 | −0.05 |
| F73 | 1.93 | −1.56 −0.98 −0.60 | 0.11 | 0.00 |
| F75 | 2.14 | −1.45 0.51 1.48 | 0.26 | 0.08 |
| F38 | 2.18 | 1.66 −1.22 −0.70 | 0.19 | 0.01 |
| F66 | 2.80 | −0.03 −0.99 −2.63 | 0.06 | −0.01 |
| F65 | 2.93 | 0.01 2.60 1.34 | 0.28 | 0.00 |
| Fe100 | 2.93 | 2.14 −1.24 1.56 | 0.29 | −4.49 |
| Fe103 | 2.96 | −2.13 −1.36 1.54 | 0.39 | 4.48 |
| F84 | 3.03 | −2.56 1.56 −0.47 | 0.14 | 0.00 |
| F49 | 3.26 | 1.87 2.60 −0.62 | 0.17 | 0.00 |
| F8 | 3.31 | 2.09 0.68 −2.47 | 0.19 | 0.00 |
| F77 | 4.16 | 0.03 3.27 −2.57 | 0.49 | −0.01 |
| Sn112 | 4.27 | 1.95 2.77 −2.61 | 0.31 | 0.00 |

These pairs are much closer than any of their kind in the perfect crystal: Fe–Mn at 2.93 Å and Fe–Mn at 2.96 Å.

VASP's levels round the last filled one were these, in eV.

```
 spin component 1
 k-point     1 :       0.2300    0.2700   -0.2080
  band No.  band energies     occupation
    461      -0.6881      1.00000
    462      -0.6582      1.00000
    463      -0.5349      1.00000
    464      -0.4933      1.00000
    465      -0.4437      1.00000
    466      -0.3055      1.00000
    467       0.4436      0.00000
    468       0.7166      0.00000
    469       0.9535      0.00000
    470       1.1614      0.00000
    471       1.2017      0.00000
    472       1.6967      0.00000
 spin component 2
 k-point     1 :       0.2300    0.2700   -0.2080
  band No.  band energies     occupation
    436      -1.0319      1.00000
    437      -1.0010      1.00000
    438      -0.8800      1.00000
    439      -0.8280      1.00000
    440      -0.7410      1.00000
    441      -0.6806      1.00000
    442       2.1621      0.00000
    443       2.3058      0.00000
    444       2.3699      0.00000
    445       2.6053      0.00000
    446       2.7572      0.00000
    447       2.8321      0.00000
```

The mean potential at the atoms differs from the perfect cell's so that −0.038 eV is added to each, and the perfect cell's highest filled level, −0.296 eV, is taken away. The shares are from VASP's projections on the atoms.

| Spin | Band | Level (eV) | Filling | Atoms spanned | Largest shares |
|---|---|---|---|---|---|
| up | 466 | −0.05 | 1.00 | 7.5 | Mn97 22%, Mn98 20%, F72 13% |
| up | 467 | 0.70 | 0.00 | 2.4 | Mn99 64%, F71 8%, F51 7% |
| down | 441 | −0.42 | 1.00 | 2.4 | F12 60%, F79 20%, F46 4% |
| down | 442 | 2.42 | 0.00 | 1.2 | Fe103 90% |

VASP's potentials at the atoms were these, in eV.

```
       1 -81.8820       2 -81.6671       3 -82.6144       4 -82.4817       5 -82.5324
       6 -82.3839       7 -82.3695       8 -83.3721       9 -81.9967      10 -82.1394
      11 -82.7097      12 -80.4051      13 -82.2216      14 -81.9545      15 -82.7562
      16 -81.7240      17 -82.3457      18 -81.9933      19 -83.1865      20 -82.3218
      21 -82.0454      22 -83.2048      23 -81.5616      24 -81.9520      25 -81.8347
      26 -82.5308      27 -82.2782      28 -82.2642      29 -82.3850      30 -82.5904
      31 -82.0473      32 -82.9158      33 -82.0688      34 -80.9595      35 -80.8580
      36 -80.8726      37 -82.8058      38 -83.3163      39 -82.4927      40 -82.0225
      41 -82.8259      42 -82.2859      43 -82.1010      44 -83.6624      45 -82.5105
      46 -80.7253      47 -81.8988      48 -82.3682      49 -82.5682      50 -82.3827
      51 -83.9790      52 -82.8441      53 -82.0420      54 -82.8645      55 -82.5465
      56 -80.6633      57 -81.9492      58 -83.0251      59 -82.4263      60 -81.9566
      61 -82.2704      62 -82.3438      63 -82.9107      64 -82.5785      65 -82.2570
      66 -83.6979      67 -81.0660      68 -82.0067      69 -83.5870      70 -82.3297
      71 -83.3267      72 -81.3172      73 -84.0056      74 -82.9340      75 -83.2434
      76 -82.7866      77 -82.8223      78 -81.1840      79 -80.8551      80 -80.9936
      81 -82.4572      82 -82.4475      83 -82.3200      84 -82.3582      85 -82.5618
      86 -82.2910      87 -82.2354      88 -83.5596      89 -62.1532      90 -62.1267
      91 -62.1622      92 -62.1371      93 -82.0868      94 -79.7328      95 -81.7834
      96 -82.4026      97 -79.3583      98 -79.3967      99 -81.4856     100 -57.3371
     101 -56.6257     102 -56.5060     103 -57.2735     104 -88.0724     105 -88.2419
     106 -88.1602     107 -88.6284     108-111.7283     109-111.0209     110-110.8398
     111-111.2426     112-111.3296     113-111.3311
```

Mn95, 7.6 Å away, lies 2.6 V from the far atoms' median, and its moment has gone from 3.87 to 3.06 μB, so it holds a carrier. So the alignment leaves out F2, F15, F28, F37, F39, F42 and Mn95.

The point-charge model gives +3.194 eV for the images. Beyond 4.36 Å the 74 remaining far atoms' potentials differ from the model's by +0.052 V, with a scatter of 0.239 V. So E_corr = 3.194 − (+4)(0.052) = +2.987 eV.

E_defect − E_perfect = −1023.6669 − (−1004.5352) = −19.132 eV.

With the second sampling of k the same atoms gave this.

```
   1 F= -.10236754E+04 E0= -.10236754E+04  d E =-.316332E-11  mag=    25.0001
```

There the difference is −1023.6754 − (−1004.5480) = −19.127 eV. The error bar is √(0.004² + 0.956² + 0.003²), which is rounded to 0.96 eV.

Against the pure elements, with E_F = 0, E_f = −19.132 + (2.987) − (−11.880) + (+4)(−0.301) = −5.47 ± 0.96 eV. It becomes −5.47 − (−11.29) = 5.82 eV when fixed by the rival phases.

##### Charge +3

VASP printed this energy after each step of the relaxation, in eV, and then these last iterations.

```
   1 F= -.10215045E+04 E0= -.10215042E+04  d E =-.474483E-03  mag=    26.0016
   1 F= -.10233341E+04 E0= -.10233339E+04  d E =-.413174E-03  mag=    26.0000
   1 F= -.10237229E+04 E0= -.10237229E+04  d E =-.170646E-16  mag=    26.0000
   1 F= -.10238824E+04 E0= -.10238824E+04  d E =-.117142E-32  mag=    25.9996
   1 F= -.10239862E+04 E0= -.10239862E+04  d E =-.314085E-22  mag=    26.0000
   1 F= -.10240336E+04 E0= -.10240336E+04  d E =-.369721E-30  mag=    26.0000
   1 F= -.10240794E+04 E0= -.10240794E+04  d E =-.188384E-31  mag=    26.0000
   1 F= -.10241270E+04 E0= -.10241270E+04  d E =-.200934E-41  mag=    26.0000
   1 F= -.10241288E+04 E0= -.10241288E+04  d E =-.912538E-28  mag=    26.0000
   1 F= -.10241870E+04 E0= -.10241870E+04  d E =-.460855E-20  mag=    26.0000
   1 F= -.10242158E+04 E0= -.10242158E+04  d E =-.165623E-15  mag=    25.9998
   1 F= -.10242578E+04 E0= -.10242578E+04  d E =-.139871E-21  mag=    26.0000
   1 F= -.10242685E+04 E0= -.10242685E+04  d E =-.107578E-20  mag=    26.0000
   1 F= -.10242750E+04 E0= -.10242750E+04  d E =-.223775E-12  mag=    26.0000
   1 F= -.10242730E+04 E0= -.10242730E+04  d E =-.527310E-20  mag=    26.0000

       N       E                     dE             d eps       ncg     rms          rms(c)
...
DAV:   9    -0.102429357610E+04    0.10836E-01   -0.17092E-02  2544   0.615E-01    0.371E-01
DAV:  10    -0.102428669879E+04    0.68773E-02   -0.16138E-02  2656   0.535E-01    0.256E-01
DAV:  11    -0.102427746707E+04    0.92317E-02   -0.67212E-03  2816   0.783E-01    0.185E-01
DAV:  12    -0.102427291434E+04    0.45527E-02   -0.12543E-02  2696   0.607E-01    0.183E-01
DAV:  13    -0.102427309989E+04   -0.18555E-03   -0.10734E-02  2384   0.252E-01    0.247E-01
DAV:  14    -0.102427298267E+04    0.11722E-03   -0.11459E-03  1688   0.945E-02
   1 F= -.10242730E+04 E0= -.10242730E+04  d E =-.527310E-20  mag=    26.0000

  free  energy   TOTEN  =     -1024.27298267 eV
  energy  without entropy=    -1024.27298267  energy(sigma->0) =    -1024.27298267
```

It has 1 electron more than the nominal charges would give. It started from PET-MAD's structure, with the bonds round one or two ions bent to hold the extra charge, slightly shaken. In 15 steps F fell by 2.77 eV, E0 ended at −1024.2730 eV, and the largest force ended at 0.137 eV/Å. The cell's moment is 26.00 μB, against 22.00 without the defect. The relaxation and the second sampling of k took 82 min of wall time on 16 CPU cores.

Its atoms are F 1 to 88, Ti 89 to 92, Mn 93 to 99, Fe 100 to 103, Zr 104 to 107 and Sn 108 to 113. These are the relaxed atoms nearest to the defect, and any others that moved far, with the moments that VASP found in their spheres.

| Atom | From the defect (Å) | Offset x, y, z (Å) | Moved (Å) | Moment (μB) |
|---|---|---|---|---|
| Mn99 (the defect's) | 0.00 | 0.00 0.00 0.00 |  | 4.72 |
| F71 | 2.07 | −0.10 0.94 −1.84 | 0.10 | 0.01 |
| F69 | 2.10 | 1.67 0.15 1.26 | 0.08 | −0.05 |
| F75 | 2.22 | −1.49 0.06 1.65 | 0.11 | 0.07 |
| F73 | 2.24 | −1.58 −1.50 −0.54 | 0.08 | 0.04 |
| F51 | 2.32 | 0.05 −1.87 1.37 | 0.14 | 0.00 |
| F65 | 2.37 | −0.01 2.00 1.27 | 0.39 | 0.01 |
| F38 | 2.41 | 1.65 −1.65 −0.61 | 0.26 | −0.01 |
| F84 | 2.48 | −2.23 0.99 −0.43 | 0.21 | 0.01 |
| F49 | 2.71 | 1.77 1.98 −0.53 | 0.13 | 0.00 |
| F66 | 2.98 | −0.06 −1.51 −2.56 | 0.04 | −0.01 |
| Fe103 | 3.07 | −1.98 −1.83 1.47 | 0.20 | 4.51 |
| Fe100 | 3.08 | 2.02 −1.74 1.55 | 0.14 | −4.51 |
| F8 | 3.28 | 2.20 0.15 −2.43 | 0.15 | 0.00 |

These pairs are much closer than any of their kind in the perfect crystal: Fe–Mn at 3.07 Å, Fe–Mn at 3.08 Å and Zr–Mn at 3.34 Å.

VASP's levels round the last filled one were these, in eV.

```
 spin component 1
 k-point     1 :       0.2300    0.2700   -0.2080
  band No.  band energies     occupation
    462      -0.7382      1.00000
    463      -0.6939      1.00000
    464      -0.6151      1.00000
    465      -0.5868      1.00000
    466      -0.5323      1.00000
    467      -0.3850      1.00000
    468       0.8809      0.00000
    469       0.9492      0.00000
    470       1.1257      0.00000
    471       1.4246      0.00000
    472       1.6814      0.00000
    473       1.7653      0.00000
 spin component 2
 k-point     1 :       0.2300    0.2700   -0.2080
  band No.  band energies     occupation
    436      -1.0996      1.00000
    437      -1.0465      1.00000
    438      -0.9857      1.00000
    439      -0.9166      1.00000
    440      -0.8864      1.00000
    441      -0.7790      1.00000
    442       2.5896      0.00000
    443       2.6364      0.00000
    444       2.7075      0.00000
    445       2.8349      0.00000
    446       2.8798      0.00000
    447       2.9030      0.00000
```

The mean potential at the atoms differs from the perfect cell's so that −0.065 eV is added to each, and the perfect cell's highest filled level, −0.296 eV, is taken away. The shares are from VASP's projections on the atoms.

| Spin | Band | Level (eV) | Filling | Atoms spanned | Largest shares |
|---|---|---|---|---|---|
| up | 467 | −0.15 | 1.00 | 7.3 | Mn97 23%, Mn98 18%, F79 14% |
| up | 468 | 1.11 | 0.00 | 2.4 | Mn96 63%, F88 8%, F66 7% |
| down | 441 | −0.55 | 1.00 | 2.5 | F12 59%, F79 24% |
| down | 442 | 2.82 | 0.00 | 1.3 | Fe103 89%, Mn96 3% |

VASP's potentials at the atoms were these, in eV.

```
       1 -81.9217       2 -81.7172       3 -82.3825       4 -82.6051       5 -82.5732
       6 -82.5469       7 -82.1670       8 -83.1608       9 -82.1864      10 -82.2626
      11 -82.3397      12 -80.5160      13 -82.1946      14 -82.0459      15 -82.8467
      16 -81.8390      17 -82.4863      18 -82.0522      19 -83.0352      20 -82.3704
      21 -82.1154      22 -83.1930      23 -81.4285      24 -82.0929      25 -81.8929
      26 -82.6229      27 -82.1290      28 -82.3911      29 -82.5073      30 -82.5651
      31 -82.0494      32 -82.5140      33 -81.9148      34 -81.0745      35 -80.9420
      36 -80.8559      37 -82.9177      38 -83.0650      39 -82.6772      40 -82.0919
      41 -82.9033      42 -82.3440      43 -82.1581      44 -83.5526      45 -82.1822
      46 -80.8361      47 -81.9967      48 -82.4789      49 -82.9429      50 -82.4936
      51 -82.6464      52 -82.8368      53 -82.2496      54 -82.5360      55 -82.4054
      56 -80.8298      57 -82.0777      58 -82.8720      59 -82.5764      60 -82.0779
      61 -82.4102      62 -82.1775      63 -82.7832      64 -82.4238      65 -82.5970
      66 -83.4707      67 -81.1564      68 -82.1445      69 -82.8356      70 -82.4746
      71 -82.9514      72 -81.4141      73 -83.1039      74 -82.5589      75 -82.6924
      76 -82.3583      77 -82.3123      78 -81.2203      79 -80.8417      80 -81.0105
      81 -82.5940      82 -82.5283      83 -82.4374      84 -82.6805      85 -82.5868
      86 -82.4266      87 -82.2898      88 -83.4724      89 -62.2106      90 -62.2580
      91 -62.2849      92 -62.2466      93 -82.1007      94 -79.7518      95 -81.8548
      96 -82.2160      97 -79.3920      98 -79.5217      99 -77.9234     100 -57.0245
     101 -56.6412     102 -56.5465     103 -56.9364     104 -88.0961     105 -88.3014
     106 -88.2673     107 -88.6438     108-111.6171     109-111.1001     110-110.9057
     111-111.2966     112-111.3778     113-111.2703
```

Mn95, 7.6 Å away, lies 2.6 V from the far atoms' median, and its moment has gone from 3.87 to 3.05 μB, so it holds a carrier. So the alignment leaves out F2, F15, F28, F37, F39, F42 and Mn95.

The point-charge model gives +1.797 eV for the images. Beyond 4.36 Å the 78 remaining far atoms' potentials differ from the model's by +0.015 V, with a scatter of 0.221 V. So E_corr = 1.797 − (+3)(0.015) = +1.750 eV.

E_defect − E_perfect = −1024.2730 − (−1004.5352) = −19.738 eV.

With the second sampling of k the same atoms gave this.

```
   1 F= -.10242782E+04 E0= -.10242782E+04  d E =-.977344E-33  mag=    26.0002
```

There the difference is −1024.2782 − (−1004.5480) = −19.730 eV. The error bar is √(0.008² + 0.663² + 0.015²), which is rounded to 0.67 eV.

Against the pure elements, with E_F = 0, E_f = −19.738 + (1.750) − (−11.880) + (+3)(−0.301) = −7.01 ± 0.67 eV. It becomes −7.01 − (−11.29) = 4.28 eV when fixed by the rival phases.

##### Its transition levels

Of these states, that at +3 is lowest for every Fermi level in the gap. This leaves out charge +2, for which no run reached a usable energy, and which could add a level.

#### The Mn-on-Zr antisite, on site Zr1

##### Charge 0

VASP printed this energy after each step of the relaxation, in eV, and then these last iterations.

```
   1 F= -.98423673E+03 E0= -.98423332E+03  d E =-.682055E-02  mag=    25.0063
   1 F= -.98466121E+03 E0= -.98466119E+03  d E =-.984661E+03  mag=    25.0000
   2 F= -.98485993E+03 E0= -.98485993E+03  d E =-.984860E+03  mag=    25.0000
   3 F= -.98492243E+03 E0= -.98492243E+03  d E =-.984922E+03  mag=    25.0000
   4 F= -.98494296E+03 E0= -.98494296E+03  d E =-.984943E+03  mag=    25.0000
   5 F= -.98495700E+03 E0= -.98495700E+03  d E =-.984957E+03  mag=    25.0000
   6 F= -.98496633E+03 E0= -.98496633E+03  d E =-.984966E+03  mag=    25.0000
   7 F= -.98497157E+03 E0= -.98497157E+03  d E =-.984972E+03  mag=    25.0000
   8 F= -.98497307E+03 E0= -.98497307E+03  d E =-.984973E+03  mag=    25.0000
   9 F= -.98497427E+03 E0= -.98497427E+03  d E =-.984974E+03  mag=    25.0000
  10 F= -.98496277E+03 E0= -.98496277E+03  d E =-.984963E+03  mag=    25.0000
  11 F= -.98497843E+03 E0= -.98497843E+03  d E =-.984978E+03  mag=    25.0000
  12 F= -.98497844E+03 E0= -.98497844E+03  d E =-.984978E+03  mag=    25.0000
  13 F= -.98498088E+03 E0= -.98498088E+03  d E =-.984981E+03  mag=    25.0000
  14 F= -.98497874E+03 E0= -.98497874E+03  d E =-.984979E+03  mag=    25.0000
  15 F= -.98498174E+03 E0= -.98498174E+03  d E =-.984982E+03  mag=    25.0000
  16 F= -.98407006E+03 E0= -.98407006E+03  d E =-.984070E+03  mag=    25.0000
  17 F= -.98496567E+03 E0= -.98496567E+03  d E =-.984966E+03  mag=    25.0000
  18 F= -.98498023E+03 E0= -.98498023E+03  d E =-.984980E+03  mag=    25.0000
   1 F= -.98498077E+03 E0= -.98498077E+03  d E =-.177813E-12  mag=    25.0000

       N       E                     dE             d eps       ncg     rms          rms(c)
DAV:   1    -0.984980763514E+03   -0.98498E+03   -0.42595E-05   968   0.179E-02    0.203E-02
DAV:   2    -0.984980764934E+03   -0.14204E-05   -0.90704E-06   944   0.873E-03    0.137E-02
DAV:   3    -0.984980765378E+03   -0.44436E-06   -0.27445E-06   944   0.464E-03
   1 F= -.98498077E+03 E0= -.98498077E+03  d E =-.177813E-12  mag=    25.0000

  free  energy   TOTEN  =      -984.98076538 eV
  energy  without entropy=     -984.98076538  energy(sigma->0) =     -984.98076538
```

At this charge every ion could keep its nominal one. It started from PET-MAD's structure, slightly shaken. In 20 steps F fell by 0.74 eV, E0 ended at −984.9808 eV, and the largest force ended at 0.163 eV/Å. The cell's moment is 25.00 μB, against 22.00 without the defect. The relaxation and the second sampling of k took 52 min of wall time on 16 CPU cores.

Its atoms are F 1 to 88, Ti 89 to 92, Mn 93 to 99, Fe 100 to 103, Zr 104 to 106 and Sn 107 to 112. These are the relaxed atoms nearest to the defect, and any others that moved far, with the moments that VASP found in their spheres.

| Atom | From the defect (Å) | Offset x, y, z (Å) | Moved (Å) | Moment (μB) |
|---|---|---|---|---|
| Mn99 (the defect's) | 0.00 | 0.00 0.00 0.00 | 0.46 | 3.17 |
| F80 | 1.77 | 0.91 0.94 1.19 | 0.36 | −0.10 |
| F20 | 1.84 | −0.96 1.52 −0.36 | 0.29 | 0.03 |
| F43 | 1.84 | 1.26 −1.33 0.24 | 0.20 | −0.03 |
| F53 | 1.85 | −0.91 −0.59 1.49 | 0.53 | −0.02 |
| F16 | 1.89 | 1.38 0.59 −1.15 | 0.16 | −0.04 |
| F49 | 2.06 | −0.64 −0.54 −1.88 | 0.27 | 0.00 |
| F65 | 2.65 | −2.59 −0.50 −0.30 | 0.28 | 0.01 |
| F69 | 2.75 | −0.85 −2.58 −0.41 | 0.18 | −0.17 |
| Zr105 | 3.20 | 3.16 −0.40 −0.32 | 0.07 | 0.00 |
| F7 | 3.48 | 1.20 3.27 −0.11 | 0.04 | 0.01 |
| F37 | 3.57 | 1.07 −0.65 3.34 | 0.13 | 0.02 |
| Fe101 | 3.57 | −0.71 3.49 −0.19 | 0.08 | 4.50 |
| F42 | 3.72 | 3.25 −0.43 1.75 | 0.04 | 0.00 |
| F50 | 4.37 | −0.79 −2.49 3.51 | 0.31 | 0.00 |

These pairs are much closer than any of their kind in the perfect crystal: Zr–Mn at 3.20 Å.

VASP's levels round the last filled one were these, in eV.

```
 spin component 1
 k-point     1 :       0.2300    0.2700   -0.2080
  band No.  band energies     occupation
    457      -0.9861      1.00000
    458      -0.9491      1.00000
    459      -0.9131      1.00000
    460      -0.8949      1.00000
    461      -0.7296      1.00000
    462      -0.4435      1.00000
    463       0.3342      0.00000
    464       0.5088      0.00000
    465       0.5816      0.00000
    466       0.5958      0.00000
    467       1.1530      0.00000
    468       1.3517      0.00000
 spin component 2
 k-point     1 :       0.2300    0.2700   -0.2080
  band No.  band energies     occupation
    432      -1.2976      1.00000
    433      -1.2805      1.00000
    434      -1.2546      1.00000
    435      -1.2182      1.00000
    436      -1.1824      1.00000
    437      -1.1196      1.00000
    438       2.3688      0.00000
    439       2.4568      0.00000
    440       2.4749      0.00000
    441       2.4985      0.00000
    442       2.6321      0.00000
    443       2.6460      0.00000
```

The mean potential at the atoms differs from the perfect cell's so that +0.110 eV is added to each, and the perfect cell's highest filled level, −0.296 eV, is taken away. The shares are from VASP's projections on the atoms.

| Spin | Band | Level (eV) | Filling | Atoms spanned | Largest shares |
|---|---|---|---|---|---|
| up | 462 | −0.04 | 1.00 | 11.4 | Mn97 14%, Mn94 13%, Mn98 12% |
| up | 463 | 0.74 | 0.00 | 2.8 | Mn99 56%, F80 21%, F16 6% |
| down | 437 | −0.71 | 1.00 | 4.3 | F69 41%, Fe100 23%, F65 9% |
| down | 438 | 2.77 | 0.00 | 1.5 | Fe101 81%, Mn93 6%, Mn99 6% |

E_defect − E_perfect = −984.9808 − (−1004.5352) = 19.554 eV.

With the second sampling of k the same atoms gave this.

```
   1 F= -.98498598E+03 E0= -.98498598E+03  d E =-.971381E-23  mag=    25.0000
```

There the difference is −984.9860 − (−1004.5480) = 19.562 eV. The error bar is √(0.008² + 0.007²), which is rounded to 0.01 eV.

Against the pure elements, with E_F = 0, E_f = 19.554 + (−22.533) − (−11.880) = 8.90 ± 0.01 eV. It becomes 8.90 + (−18.96) − (−11.29) = 1.24 eV when fixed by the rival phases.

##### Charge −1

VASP printed this energy after each step of the relaxation, in eV, and then these last iterations.

```
   1 F= -.98418207E+03 E0= -.98418207E+03  d E =-.272184E-13  mag=    26.0006
   1 F= -.98526753E+03 E0= -.98526753E+03  d E =-.985268E+03  mag=    26.0000
   2 F= -.98539294E+03 E0= -.98539294E+03  d E =-.985393E+03  mag=    25.9998
   3 F= -.98544102E+03 E0= -.98544102E+03  d E =-.985441E+03  mag=    26.0003
   4 F= -.98552470E+03 E0= -.98552470E+03  d E =-.985525E+03  mag=    26.0009
   5 F= -.98555140E+03 E0= -.98555140E+03  d E =-.985551E+03  mag=    26.0005
   6 F= -.98556141E+03 E0= -.98556141E+03  d E =-.985561E+03  mag=    26.0008
   7 F= -.98556798E+03 E0= -.98556798E+03  d E =-.985568E+03  mag=    26.0001
   8 F= -.98554228E+03 E0= -.98554228E+03  d E =-.985542E+03  mag=    26.0006
   9 F= -.98557621E+03 E0= -.98557621E+03  d E =-.985576E+03  mag=    25.9995
  10 F= -.98557411E+03 E0= -.98557411E+03  d E =-.985574E+03  mag=    26.0002
  11 F= -.98557992E+03 E0= -.98557992E+03  d E =-.985580E+03  mag=    26.0000
  12 F= -.98557921E+03 E0= -.98557921E+03  d E =-.985579E+03  mag=    25.9994
  13 F= -.98558109E+03 E0= -.98558109E+03  d E =-.985581E+03  mag=    26.0003
  14 F= -.98557701E+03 E0= -.98557701E+03  d E =-.985577E+03  mag=    25.9996
  15 F= -.98558340E+03 E0= -.98558340E+03  d E =-.985583E+03  mag=    26.0001
  16 F= -.98558244E+03 E0= -.98558244E+03  d E =-.985582E+03  mag=    26.0004
  17 F= -.98558316E+03 E0= -.98558316E+03  d E =-.985583E+03  mag=    26.0000
  18 F= -.98558402E+03 E0= -.98558402E+03  d E =-.985584E+03  mag=    26.0002
   1 F= -.98558407E+03 E0= -.98558407E+03  d E =-.963275E-21  mag=    26.0000

       N       E                     dE             d eps       ncg     rms          rms(c)
...
DAV:   5    -0.985587330886E+03    0.64415E-03   -0.88163E-02  2184   0.661E-01    0.513E-01
DAV:   6    -0.985586843549E+03    0.48734E-03   -0.75853E-03  2648   0.199E-01    0.406E-01
DAV:   7    -0.985584950416E+03    0.18931E-02   -0.42833E-03  1952   0.197E-01    0.244E-01
DAV:   8    -0.985584587487E+03    0.36293E-03   -0.32000E-03  2424   0.170E-01    0.144E-01
DAV:   9    -0.985584255732E+03    0.33176E-03   -0.48978E-04  1128   0.116E-01    0.956E-02
DAV:  10    -0.985584072668E+03    0.18306E-03   -0.79326E-04  1448   0.108E-01
   1 F= -.98558407E+03 E0= -.98558407E+03  d E =-.963275E-21  mag=    26.0000

  free  energy   TOTEN  =      -985.58407267 eV
  energy  without entropy=     -985.58407267  energy(sigma->0) =     -985.58407267
```

It has 1 electron more than the nominal charges would give. It started from the perfect crystal's positions, with the bonds round one or two ions bent to hold the extra charge, slightly shaken. In 20 steps F fell by 1.40 eV, E0 ended at −985.5841 eV, and the largest force ended at 0.073 eV/Å. The cell's moment is 26.00 μB, against 22.00 without the defect. The relaxation and the second sampling of k took 88 min of wall time on 16 CPU cores.

Its atoms are F 1 to 88, Ti 89 to 92, Mn 93 to 99, Fe 100 to 103, Zr 104 to 106 and Sn 107 to 112. These are the relaxed atoms nearest to the defect, and any others that moved far, with the moments that VASP found in their spheres.

| Atom | From the defect (Å) | Offset x, y, z (Å) | Moved (Å) | Moment (μB) |
|---|---|---|---|---|
| Mn99 (the defect's) | 0.00 | 0.00 0.00 0.00 | 0.19 | 3.97 |
| F80 | 1.80 | 0.88 1.02 1.20 | 0.09 | −0.10 |
| F20 | 1.97 | −0.72 1.75 −0.57 | 0.02 | 0.07 |
| F43 | 1.97 | 1.54 −1.20 0.26 | 0.22 | −0.01 |
| F49 | 2.07 | −0.39 −0.44 −1.99 | 0.11 | 0.00 |
| F53 | 2.18 | −0.70 −0.77 1.92 | 0.06 | 0.02 |
| F65 | 2.24 | −2.22 −0.27 −0.09 | 0.08 | 0.02 |
| F16 | 2.30 | 1.84 0.72 −1.19 | 0.26 | 0.02 |
| F69 | 2.46 | −0.61 −2.36 −0.33 | 0.12 | −0.15 |
| Zr105 | 3.36 | 3.34 −0.27 −0.29 | 0.07 | 0.00 |
| Fe101 | 3.62 | −0.42 3.59 −0.19 | 0.03 | 4.51 |
| F7 | 3.73 | 1.51 3.41 −0.06 | 0.05 | −0.01 |
| F37 | 3.78 | 1.37 −0.50 3.49 | 0.04 | 0.01 |
| F10 | 3.79 | −0.72 3.32 1.67 | 0.03 | 0.07 |

These pairs are much closer than any of their kind in the perfect crystal: Zr–Mn at 3.36 Å.

VASP's levels round the last filled one were these, in eV.

```
 spin component 1
 k-point     1 :       0.2300    0.2700   -0.2080
  band No.  band energies     occupation
    458      -1.0522      1.00000
    459      -1.0121      1.00000
    460      -0.9599      1.00000
    461      -0.9453      1.00000
    462      -0.7534      1.00000
    463      -0.4381      1.00000
    464       0.4618      0.00000
    465       0.4962      0.00000
    466       1.1896      0.00000
    467       1.2115      0.00000
    468       1.3983      0.00000
    469       1.9810      0.00000
 spin component 2
 k-point     1 :       0.2300    0.2700   -0.2080
  band No.  band energies     occupation
    432      -1.3855      1.00000
    433      -1.3744      1.00000
    434      -1.3317      1.00000
    435      -1.3061      1.00000
    436      -1.2968      1.00000
    437      -1.2464      1.00000
    438       2.4118      0.00000
    439       2.5906      0.00000
    440       2.6065      0.00000
    441       2.6224      0.00000
    442       2.6350      0.00000
    443       2.6421      0.00000
```

The mean potential at the atoms differs from the perfect cell's so that +0.068 eV is added to each, and the perfect cell's highest filled level, −0.296 eV, is taken away. The shares are from VASP's projections on the atoms.

| Spin | Band | Level (eV) | Filling | Atoms spanned | Largest shares |
|---|---|---|---|---|---|
| up | 463 | −0.07 | 1.00 | 11.2 | Mn94 15%, Mn98 13%, Mn97 12% |
| up | 464 | 0.83 | 0.00 | 2.2 | Mn96 66%, F66 7%, F88 6% |
| down | 437 | −0.88 | 1.00 | 4.5 | F35 42%, F56 16%, F78 8% |
| down | 438 | 2.78 | 0.00 | 4.4 | Mn96 37%, Mn93 28%, Sn110 6% |

VASP's potentials at the atoms were these, in eV.

```
       1 -82.4276       2 -81.2531       3 -82.2493       4 -82.8075       5 -83.0774
       6 -82.8953       7 -82.3466       8 -83.3805       9 -82.4281      10 -82.5676
      11 -82.5422      12 -81.1836      13 -82.2719      14 -82.3590      15 -82.8911
      16 -81.3969      17 -82.8425      18 -82.4098      19 -83.2734      20 -82.2003
      21 -82.1258      22 -83.8760      23 -81.7708      24 -82.4374      25 -82.1743
      26 -82.7378      27 -82.7337      28 -81.7304      29 -82.9846      30 -83.0694
      31 -82.2078      32 -82.2112      33 -82.4304      34 -81.6561      35 -81.1397
      36 -81.1097      37 -82.6764      38 -82.9513      39 -82.7822      40 -82.5381
      41 -83.1388      42 -82.4984      43 -82.0499      44 -83.9646      45 -82.4586
      46 -81.2387      47 -82.4297      48 -82.7695      49 -82.6168      50 -82.7108
      51 -82.2119      52 -83.5042      53 -81.6914      54 -82.6125      55 -82.6753
      56 -81.1371      57 -82.4179      58 -82.0993      59 -82.6387      60 -81.8796
      61 -82.6925      62 -82.4481      63 -83.3642      64 -82.3424      65 -81.5243
      66 -83.8324      67 -81.8979      68 -81.8336      69 -81.0894      70 -82.8578
      71 -82.6469      72 -81.7017      73 -82.9717      74 -83.1188      75 -82.2325
      76 -82.3819      77 -82.3572      78 -81.4133      79 -81.2491      80 -81.4837
      81 -82.8832      82 -83.1646      83 -82.6560      84 -82.5080      85 -83.2938
      86 -82.4879      87 -82.1096      88 -84.0549      89 -62.3743      90 -62.5247
      91 -62.4632      92 -62.1778      93 -82.5955      94 -79.6642      95 -79.8412
      96 -82.6221      97 -79.7533      98 -79.8123      99 -80.0640     100 -56.3549
     101 -56.8223     102 -56.9057     103 -56.8175     104 -88.2921     105 -88.4435
     106 -88.3955     107-111.9197     108-111.7393     109-111.5504     110-112.0516
     111-111.5448     112-111.5291
```

The point-charge model gives +0.200 eV for the images. Beyond 4.36 Å the 85 far atoms' potentials differ from the model's by +0.050 V, with a scatter of 0.095 V. So E_corr = 0.200 − (−1)(0.050) = +0.249 eV.

E_defect − E_perfect = −985.5841 − (−1004.5352) = 18.951 eV.

With the second sampling of k the same atoms gave this.

```
   1 F= -.98559398E+03 E0= -.98559398E+03  d E =-.970784E-15  mag=    25.9998
```

There the difference is −985.5940 − (−1004.5480) = 18.954 eV. The error bar is √(0.003² + 0.095² + 0.002²), which is rounded to 0.10 eV.

Against the pure elements, with E_F = 0, E_f = 18.951 + (0.249) + (−22.533) − (−11.880) + (−1)(−0.301) = 8.85 ± 0.10 eV. It becomes 8.85 + (−18.96) − (−11.29) = 1.18 eV when fixed by the rival phases.

##### Its transition levels

Of these states, that at −1 is lowest for every Fermi level in the gap.

#### The Mn-on-Ti antisite, on site Ti1

##### Charge +1

VASP printed this energy after each step of the relaxation, in eV, and then these last iterations.

```
   1 F= -.99678147E+03 E0= -.99678147E+03  d E =-.858984E-18  mag=    24.0007
   1 F= -.99792434E+03 E0= -.99792434E+03  d E =-.997924E+03  mag=    24.0001
   2 F= -.99801975E+03 E0= -.99801975E+03  d E =-.998020E+03  mag=    24.0016
   3 F= -.99815384E+03 E0= -.99815384E+03  d E =-.998154E+03  mag=    24.0008
   4 F= -.99818697E+03 E0= -.99818697E+03  d E =-.998187E+03  mag=    24.0015
   5 F= -.99821684E+03 E0= -.99821684E+03  d E =-.998217E+03  mag=    23.9997
   6 F= -.99821206E+03 E0= -.99821206E+03  d E =-.998212E+03  mag=    23.9999
   7 F= -.99826188E+03 E0= -.99826188E+03  d E =-.998262E+03  mag=    24.0013
   8 F= -.99827340E+03 E0= -.99827340E+03  d E =-.998273E+03  mag=    24.0002
   9 F= -.99827276E+03 E0= -.99827276E+03  d E =-.998273E+03  mag=    24.0004
  10 F= -.99827879E+03 E0= -.99827879E+03  d E =-.998279E+03  mag=    23.9999
  11 F= -.99827940E+03 E0= -.99827940E+03  d E =-.998279E+03  mag=    24.0001
  12 F= -.99827939E+03 E0= -.99827939E+03  d E =-.998279E+03  mag=    23.9999
  13 F= -.99828081E+03 E0= -.99828081E+03  d E =-.998281E+03  mag=    24.0001
  14 F= -.99828072E+03 E0= -.99828072E+03  d E =-.998281E+03  mag=    24.0000
  15 F= -.99828092E+03 E0= -.99828092E+03  d E =-.998281E+03  mag=    24.0000
  16 F= -.99828065E+03 E0= -.99828065E+03  d E =-.998281E+03  mag=    24.0001
  17 F= -.99828112E+03 E0= -.99828112E+03  d E =-.998281E+03  mag=    23.9998
   1 F= -.99828194E+03 E0= -.99828194E+03  d E =-.106828E-12  mag=    24.0000

       N       E                     dE             d eps       ncg     rms          rms(c)
...
DAV:   5    -0.998284764526E+03    0.76037E-02   -0.61508E-02  2288   0.657E-01    0.512E-01
DAV:   6    -0.998284400168E+03    0.36436E-03   -0.10379E-02  2160   0.252E-01    0.385E-01
DAV:   7    -0.998282824182E+03    0.15760E-02   -0.42337E-03  2040   0.183E-01    0.226E-01
DAV:   8    -0.998282253849E+03    0.57033E-03   -0.18106E-03  1880   0.129E-01    0.146E-01
DAV:   9    -0.998281984718E+03    0.26913E-03   -0.67829E-04  1408   0.104E-01    0.115E-01
DAV:  10    -0.998281938331E+03    0.46387E-04   -0.29708E-04  1000   0.514E-02
   1 F= -.99828194E+03 E0= -.99828194E+03  d E =-.106828E-12  mag=    24.0000

  free  energy   TOTEN  =      -998.28193833 eV
  energy  without entropy=     -998.28193833  energy(sigma->0) =     -998.28193833
```

It has 1 hole more than the nominal charges would give. It started from the perfect crystal's positions, with the bonds round one or two ions bent to hold the extra charge, slightly shaken. In 19 steps F fell by 1.50 eV, E0 ended at −998.2819 eV, and the largest force ended at 0.120 eV/Å. The cell's moment is 24.00 μB, against 22.00 without the defect. The relaxation and the second sampling of k took 62 min of wall time on 16 CPU cores.

Its atoms are F 1 to 88, Ti 89 to 91, Mn 92 to 98, Fe 99 to 102, Zr 103 to 106 and Sn 107 to 112. These are the relaxed atoms nearest to the defect, and any others that moved far, with the moments that VASP found in their spheres.

| Atom | From the defect (Å) | Offset x, y, z (Å) | Moved (Å) | Moment (μB) |
|---|---|---|---|---|
| Mn95 (the defect's) | 0.00 | 0.00 0.00 0.00 | 0.10 | 3.54 |
| F57 | 1.75 | −0.07 −0.14 1.74 | 0.12 | −0.05 |
| F39 | 1.84 | 0.00 −1.83 −0.22 | 0.13 | −0.02 |
| F70 | 1.90 | 1.90 −0.02 −0.05 | 0.09 | −0.09 |
| F47 | 1.91 | 0.11 0.33 −1.88 | 0.12 | −0.07 |
| F6 | 1.93 | −0.06 1.91 0.20 | 0.03 | −0.01 |
| F4 | 2.00 | −1.98 −0.03 −0.26 | 0.21 | −0.03 |
| F67 | 3.50 | 2.01 1.88 2.16 | 0.04 | 0.00 |
| F78 | 3.58 | −1.97 −2.00 2.22 | 0.05 | 0.00 |
| F1 | 3.61 | −2.06 1.66 2.45 | 0.04 | 0.01 |
| Mn97 | 3.80 | 3.80 −0.05 −0.10 | 0.06 | 3.62 |
| Fe101 | 3.80 | 0.12 0.15 −3.80 | 0.03 | −4.52 |
| F12 | 3.80 | 2.06 −2.03 2.46 | 0.03 | −0.01 |
| Mn93 | 3.81 | −3.81 −0.03 −0.12 | 0.02 | 3.18 |

VASP's levels round the last filled one were these, in eV.

```
 spin component 1
 k-point     1 :       0.2300    0.2700   -0.2080
  band No.  band energies     occupation
    457      -1.1587      1.00000
    458      -1.1133      1.00000
    459      -1.0892      1.00000
    460      -0.9890      1.00000
    461      -0.9466      1.00000
    462      -0.9135      1.00000
    463       0.2050      0.00000
    464       0.7561      0.00000
    465       0.7661      0.00000
    466       0.7735      0.00000
    467       1.4430      0.00000
    468       1.4666      0.00000
 spin component 2
 k-point     1 :       0.2300    0.2700   -0.2080
  band No.  band energies     occupation
    433      -1.3355      1.00000
    434      -1.2641      1.00000
    435      -1.2530      1.00000
    436      -1.2187      1.00000
    437      -1.1588      1.00000
    438      -1.0913      1.00000
    439       2.4316      0.00000
    440       2.6711      0.00000
    441       2.7065      0.00000
    442       2.7119      0.00000
    443       2.7366      0.00000
    444       2.7460      0.00000
```

The mean potential at the atoms differs from the perfect cell's so that +0.075 eV is added to each, and the perfect cell's highest filled level, −0.296 eV, is taken away. The shares are from VASP's projections on the atoms.

| Spin | Band | Level (eV) | Filling | Atoms spanned | Largest shares |
|---|---|---|---|---|---|
| up | 462 | −0.54 | 1.00 | 13.2 | Mn97 15%, Mn95 15%, F46 9% |
| up | 463 | 0.58 | 0.00 | 7.1 | Mn97 26%, Mn95 18%, F70 13% |
| down | 438 | −0.72 | 1.00 | 2.1 | F12 68%, F2 10%, F79 7% |
| down | 439 | 2.80 | 0.00 | 2.6 | Ti91 52%, Ti89 32%, Mn93 4% |

VASP's potentials at the atoms were these, in eV.

```
       1 -82.1670       2 -81.3470       3 -82.5225       4 -82.9995       5 -82.8006
       6 -82.7822       7 -82.2214       8 -83.1272       9 -82.4098      10 -82.6656
      11 -82.3091      12 -80.8122      13 -82.4603      14 -82.1993      15 -82.9857
      16 -81.9234      17 -82.8682      18 -82.2684      19 -83.0096      20 -82.2314
      21 -82.1966      22 -83.5210      23 -81.6030      24 -82.4419      25 -81.9137
      26 -83.2146      27 -82.3635      28 -82.7125      29 -82.7197      30 -82.7907
      31 -82.2362      32 -82.2581      33 -82.0885      34 -81.3328      35 -81.9934
      36 -80.9153      37 -83.0882      38 -82.9237      39 -82.3342      40 -82.3079
      41 -82.9290      42 -82.4595      43 -82.1945      44 -83.6795      45 -82.1689
      46 -81.3488      47 -82.4371      48 -83.0907      49 -82.8033      50 -82.9203
      51 -82.2210      52 -83.1297      53 -82.4826      54 -82.5384      55 -82.3187
      56 -80.8807      57 -81.5214      58 -82.1979      59 -82.9906      60 -81.9164
      61 -83.0921      62 -82.2855      63 -82.9882      64 -82.2385      65 -82.1854
      66 -83.5234      67 -81.5168      68 -82.5486      69 -81.9518      70 -82.9738
      71 -82.3729      72 -82.3835      73 -82.7115      74 -82.7834      75 -82.2132
      76 -82.2314      77 -82.0966      78 -81.2771      79 -81.5385      80 -80.9250
      81 -82.9732      82 -82.8692      83 -82.8504      84 -82.3044      85 -82.8958
      86 -82.4680      87 -82.1819      88 -83.6733      89 -62.6867      90 -62.6825
      91 -62.8013      92 -82.3287      93 -81.9418      94 -80.2465      95 -80.9695
      96 -82.3401      97 -80.8372      98 -80.1553      99 -56.7968     100 -56.7912
     101 -56.7788     102 -56.7780     103 -88.1914     104 -88.5107     105 -88.1893
     106 -88.5090     107-111.6775     108-111.3649     109-111.2289     110-111.6442
     111-111.3429     112-111.2530
```

Mn93, 3.8 Å away, lies 2.3 V from the far atoms' median, and its moment has gone from 3.89 to 3.18 μB, so it holds a carrier. So the alignment leaves out F10 and F26.

The point-charge model gives +0.200 eV for the images. Beyond 4.36 Å the 78 remaining far atoms' potentials differ from the model's by +0.055 V, with a scatter of 0.164 V. So E_corr = 0.200 − (+1)(0.055) = +0.145 eV.

E_defect − E_perfect = −998.2819 − (−1004.5352) = 6.253 eV.

With the second sampling of k the same atoms gave this.

```
   1 F= -.99824887E+03 E0= -.99824887E+03  d E =-.522600E-13  mag=    23.9996
```

There the difference is −998.2489 − (−1004.5480) = 6.299 eV. The error bar is √(0.046² + 0.164² + 0.001²), which is rounded to 0.17 eV.

Against the pure elements, with E_F = 0, E_f = 6.253 + (0.145) + (−12.696) − (−11.880) + (+1)(−0.301) = 5.28 ± 0.17 eV. It becomes 5.28 + (−16.51) − (−11.29) = 0.06 eV when fixed by the rival phases.

##### Charge 0

VASP printed this energy after each step of the relaxation, in eV, and then these last iterations.

```
   1 F= -.99826601E+03 E0= -.99826601E+03  d E =-.817702E-51  mag=    24.9999
   1 F= -.99842358E+03 E0= -.99842358E+03  d E =-.998424E+03  mag=    25.0000
   2 F= -.99847727E+03 E0= -.99847727E+03  d E =-.998477E+03  mag=    25.0000
   3 F= -.99848244E+03 E0= -.99848244E+03  d E =-.998482E+03  mag=    25.0000
   4 F= -.99849062E+03 E0= -.99849062E+03  d E =-.998491E+03  mag=    25.0000
   5 F= -.99848793E+03 E0= -.99848793E+03  d E =-.998488E+03  mag=    25.0000
   6 F= -.99849032E+03 E0= -.99849032E+03  d E =-.998490E+03  mag=    25.0000
   7 F= -.99849013E+03 E0= -.99849013E+03  d E =-.998490E+03  mag=    25.0000
   8 F= -.99849137E+03 E0= -.99849137E+03  d E =-.998491E+03  mag=    25.0000
   9 F= -.99849105E+03 E0= -.99849105E+03  d E =-.998491E+03  mag=    25.0000
  10 F= -.99849175E+03 E0= -.99849175E+03  d E =-.998492E+03  mag=    25.0000
  11 F= -.99849091E+03 E0= -.99849091E+03  d E =-.998491E+03  mag=    25.0000
  12 F= -.99849180E+03 E0= -.99849180E+03  d E =-.998492E+03  mag=    25.0000
   1 F= -.99849109E+03 E0= -.99849109E+03  d E =-.139551E-24  mag=    25.0000

       N       E                     dE             d eps       ncg     rms          rms(c)
...
DAV:   7    -0.998495534026E+03    0.37961E-02   -0.64513E-03  2368   0.275E-01    0.273E-01
DAV:   8    -0.998493329732E+03    0.22043E-02   -0.48239E-03  2480   0.275E-01    0.181E-01
DAV:   9    -0.998492457230E+03    0.87250E-03   -0.23583E-03  1992   0.182E-01    0.146E-01
DAV:  10    -0.998491975122E+03    0.48211E-03   -0.11337E-03  1656   0.137E-01    0.951E-02
DAV:  11    -0.998491244320E+03    0.73080E-03   -0.48602E-04  1256   0.218E-01    0.774E-02
DAV:  12    -0.998491094075E+03    0.15024E-03   -0.18189E-03  1768   0.139E-01
   1 F= -.99849109E+03 E0= -.99849109E+03  d E =-.139551E-24  mag=    25.0000

  free  energy   TOTEN  =      -998.49109408 eV
  energy  without entropy=     -998.49109408  energy(sigma->0) =     -998.49109408
```

At this charge every ion could keep its nominal one. It started from PET-MAD's structure, slightly shaken. In 14 steps F fell by 0.23 eV, E0 ended at −998.4911 eV, and the largest force ended at 0.151 eV/Å. The cell's moment is 25.00 μB, against 22.00 without the defect. The relaxation and the second sampling of k took 85 min of wall time on 16 CPU cores.

Its atoms are F 1 to 88, Ti 89 to 91, Mn 92 to 98, Fe 99 to 102, Zr 103 to 106 and Sn 107 to 112. These are the relaxed atoms nearest to the defect, and any others that moved far, with the moments that VASP found in their spheres.

| Atom | From the defect (Å) | Offset x, y, z (Å) | Moved (Å) | Moment (μB) |
|---|---|---|---|---|
| Mn95 (the defect's) | 0.00 | 0.00 0.00 0.00 | 0.12 | 3.14 |
| F57 | 1.74 | −0.13 −0.12 1.73 | 0.14 | −0.03 |
| F70 | 1.82 | 1.82 −0.01 0.06 | 0.05 | 0.00 |
| F39 | 1.82 | 0.02 −1.81 −0.19 | 0.13 | −0.02 |
| F4 | 1.83 | −1.80 0.01 −0.30 | 0.05 | 0.00 |
| F6 | 1.89 | −0.05 1.88 0.18 | 0.04 | −0.01 |
| F47 | 1.92 | 0.23 0.33 −1.88 | 0.01 | −0.07 |
| F67 | 3.50 | 2.00 1.88 2.18 | 0.02 | 0.00 |
| F78 | 3.59 | −1.96 −1.99 2.25 | 0.03 | 0.00 |
| F1 | 3.63 | −2.04 1.70 2.48 | 0.01 | 0.01 |
| Fe101 | 3.79 | 0.12 0.18 −3.79 | 0.02 | −4.52 |
| Mn93 | 3.79 | −3.79 0.01 −0.10 | 0.03 | 3.88 |
| Mn97 | 3.80 | 3.80 −0.01 −0.10 | 0.04 | 3.88 |
| F12 | 3.80 | 2.06 −2.01 2.49 | 0.03 | −0.01 |

VASP's levels round the last filled one were these, in eV.

```
 spin component 1
 k-point     1 :       0.2300    0.2700   -0.2080
  band No.  band energies     occupation
    458      -0.8839      1.00000
    459      -0.8451      1.00000
    460      -0.8181      1.00000
    461      -0.8052      1.00000
    462      -0.7039      1.00000
    463      -0.3123      1.00000
    464       0.6425      0.00000
    465       0.6609      0.00000
    466       1.2712      0.00000
    467       1.3602      0.00000
    468       1.3831      0.00000
    469       1.6442      0.00000
 spin component 2
 k-point     1 :       0.2300    0.2700   -0.2080
  band No.  band energies     occupation
    433      -1.3159      1.00000
    434      -1.3008      1.00000
    435      -1.1860      1.00000
    436      -1.1632      1.00000
    437      -1.1071      1.00000
    438      -1.1001      1.00000
    439       2.5741      0.00000
    440       2.6835      0.00000
    441       2.6964      0.00000
    442       2.7155      0.00000
    443       2.7272      0.00000
    444       2.7747      0.00000
```

The mean potential at the atoms differs from the perfect cell's so that +0.010 eV is added to each, and the perfect cell's highest filled level, −0.296 eV, is taken away. The shares are from VASP's projections on the atoms.

| Spin | Band | Level (eV) | Filling | Atoms spanned | Largest shares |
|---|---|---|---|---|---|
| up | 463 | −0.01 | 1.00 | 11.1 | Mn93 17%, Mn97 13%, Mn94 11% |
| up | 464 | 0.95 | 0.00 | 3 | Mn92 56%, Mn96 9%, F22 6% |
| down | 438 | −0.79 | 1.00 | 8 | F12 22%, F79 17%, F35 14% |
| down | 439 | 2.88 | 0.00 | 4.7 | Mn92 34%, Mn96 30%, Sn110 5% |

E_defect − E_perfect = −998.4911 − (−1004.5352) = 6.044 eV.

With the second sampling of k the same atoms gave this.

```
   1 F= -.99850651E+03 E0= -.99850651E+03  d E =-.614911E-12  mag=    25.0001
```

There the difference is −998.5065 − (−1004.5480) = 6.042 eV. The error bar is √(0.003² + 0.002²), which is rounded to 0.01 eV.

Against the pure elements, with E_F = 0, E_f = 6.044 + (−12.696) − (−11.880) = 5.23 ± 0.01 eV. It becomes 5.23 + (−16.51) − (−11.29) = 0.01 eV when fixed by the rival phases.

##### Charge −1

VASP printed this energy after each step of the relaxation, in eV, and then these last iterations.

```
   1 F= -.99733521E+03 E0= -.99733164E+03  d E =-.715744E-02  mag=    26.0000
   1 F= -.99774642E+03 E0= -.99774251E+03  d E =-.997746E+03  mag=    26.0000
   2 F= -.99788242E+03 E0= -.99787727E+03  d E =-.997882E+03  mag=    26.0000
   3 F= -.99223390E+03 E0= -.99223390E+03  d E =-.992234E+03  mag=    26.0000
   4 F= -.99770868E+03 E0= -.99770443E+03  d E =-.997709E+03  mag=    26.0000
   5 F= -.99792245E+03 E0= -.99791753E+03  d E =-.997922E+03  mag=    26.0000
   6 F= -.99796689E+03 E0= -.99796689E+03  d E =-.997967E+03  mag=    26.0000
   7 F= -.99826965E+03 E0= -.99826965E+03  d E =-.998270E+03  mag=    26.0000
   8 F= -.99845082E+03 E0= -.99845082E+03  d E =-.998451E+03  mag=    26.0000
   9 F= -.99855762E+03 E0= -.99855762E+03  d E =-.998558E+03  mag=    26.0000
  10 F= -.99860593E+03 E0= -.99860593E+03  d E =-.998606E+03  mag=    26.0000
  11 F= -.99863327E+03 E0= -.99863327E+03  d E =-.998633E+03  mag=    26.0000
  12 F= -.99865047E+03 E0= -.99865047E+03  d E =-.998650E+03  mag=    26.0000
  13 F= -.99866220E+03 E0= -.99866220E+03  d E =-.998662E+03  mag=    26.0000
  14 F= -.99866949E+03 E0= -.99866949E+03  d E =-.998669E+03  mag=    26.0000
  15 F= -.99866660E+03 E0= -.99866660E+03  d E =-.998667E+03  mag=    26.0000
  16 F= -.99868251E+03 E0= -.99868251E+03  d E =-.998683E+03  mag=    26.0000
  17 F= -.99868595E+03 E0= -.99868595E+03  d E =-.998686E+03  mag=    26.0000
  18 F= -.99869014E+03 E0= -.99869014E+03  d E =-.998690E+03  mag=    26.0000
  19 F= -.99867752E+03 E0= -.99867752E+03  d E =-.998678E+03  mag=    26.0000
  20 F= -.99869508E+03 E0= -.99869508E+03  d E =-.998695E+03  mag=    26.0000
  21 F= -.99869392E+03 E0= -.99869392E+03  d E =-.998694E+03  mag=    26.0000
  22 F= -.99869940E+03 E0= -.99869940E+03  d E =-.998699E+03  mag=    26.0000
  23 F= -.99868097E+03 E0= -.99868097E+03  d E =-.998681E+03  mag=    26.0000
  24 F= -.99870326E+03 E0= -.99870326E+03  d E =-.998703E+03  mag=    26.0000
  25 F= -.99870126E+03 E0= -.99870126E+03  d E =-.998701E+03  mag=    26.0000
  26 F= -.99870704E+03 E0= -.99870704E+03  d E =-.998707E+03  mag=    26.0000
  27 F= -.99861932E+03 E0= -.99861932E+03  d E =-.998619E+03  mag=    26.0000
  28 F= -.99870858E+03 E0= -.99870858E+03  d E =-.998709E+03  mag=    26.0000
  29 F= -.99869542E+03 E0= -.99869542E+03  d E =-.998695E+03  mag=    26.0000
  30 F= -.99871029E+03 E0= -.99871029E+03  d E =-.998710E+03  mag=    26.0000
  31 F= -.99871129E+03 E0= -.99871129E+03  d E =-.998711E+03  mag=    26.0000
  32 F= -.99868807E+03 E0= -.99868807E+03  d E =-.998688E+03  mag=    26.0000
  33 F= -.99871328E+03 E0= -.99871328E+03  d E =-.998713E+03  mag=    26.0000
  34 F= -.99871115E+03 E0= -.99871115E+03  d E =-.998711E+03  mag=    26.0000
  35 F= -.99871669E+03 E0= -.99871669E+03  d E =-.998717E+03  mag=    26.0000
  36 F= -.99871415E+03 E0= -.99871415E+03  d E =-.998714E+03  mag=    26.0000
  37 F= -.99871899E+03 E0= -.99871899E+03  d E =-.998719E+03  mag=    26.0000
  38 F= -.99869955E+03 E0= -.99869955E+03  d E =-.998700E+03  mag=    26.0000
  39 F= -.99871973E+03 E0= -.99871973E+03  d E =-.998720E+03  mag=    26.0000
  40 F= -.99871869E+03 E0= -.99871869E+03  d E =-.998719E+03  mag=    26.0000
  41 F= -.99871837E+03 E0= -.99871837E+03  d E =-.998718E+03  mag=    26.0000
  42 F= -.99861187E+03 E0= -.99861187E+03  d E =-.998612E+03  mag=    26.0000
   1 F= -.99871948E+03 E0= -.99871948E+03  d E =-.293585E-11  mag=    26.0000

       N       E                     dE             d eps       ncg     rms          rms(c)
DAV:   1    -0.998719467960E+03   -0.99872E+03   -0.27664E-04  1016   0.326E-02    0.262E-02
DAV:   2    -0.998719476243E+03   -0.82836E-05   -0.78016E-05  1008   0.222E-02    0.139E-02
DAV:   3    -0.998719478974E+03   -0.27306E-05   -0.30377E-05  1000   0.140E-02
   1 F= -.99871948E+03 E0= -.99871948E+03  d E =-.293585E-11  mag=    26.0000

  free  energy   TOTEN  =      -998.71947897 eV
  energy  without entropy=     -998.71947897  energy(sigma->0) =     -998.71947897
```

It has 1 electron more than the nominal charges would give. It started from the perfect crystal's positions, with the bonds round one or two ions bent to hold the extra charge, slightly shaken. In 44 steps F fell by 1.38 eV, E0 ended at −998.7195 eV, and the largest force ended at 0.167 eV/Å. The cell's moment is 26.00 μB, against 22.00 without the defect. The relaxation and the second sampling of k took 285 min of wall time on 16 CPU cores.

Its atoms are F 1 to 88, Ti 89 to 91, Mn 92 to 98, Fe 99 to 102, Zr 103 to 106 and Sn 107 to 112. These are the relaxed atoms nearest to the defect, and any others that moved far, with the moments that VASP found in their spheres.

| Atom | From the defect (Å) | Offset x, y, z (Å) | Moved (Å) | Moment (μB) |
|---|---|---|---|---|
| Mn95 (the defect's) | 0.00 | 0.00 0.00 0.00 | 0.15 | 3.13 |
| F57 | 1.74 | −0.17 −0.13 1.73 | 0.18 | −0.02 |
| F70 | 1.82 | 1.82 −0.01 0.09 | 0.07 | 0.00 |
| F39 | 1.82 | 0.03 −1.81 −0.19 | 0.17 | −0.02 |
| F4 | 1.83 | −1.79 0.00 −0.34 | 0.04 | 0.00 |
| F6 | 1.89 | −0.07 1.88 0.19 | 0.05 | −0.01 |
| F47 | 1.91 | 0.26 0.32 −1.86 | 0.04 | −0.06 |
| F67 | 3.48 | 1.92 1.89 2.21 | 0.08 | 0.00 |
| F78 | 3.62 | −1.93 −2.04 2.29 | 0.05 | 0.00 |
| F1 | 3.70 | −2.09 1.69 2.54 | 0.06 | 0.01 |
| Mn93 | 3.78 | −3.78 −0.01 −0.08 | 0.03 | 3.88 |
| Fe101 | 3.78 | 0.11 0.17 −3.78 | 0.04 | −4.52 |
| F12 | 3.80 | 2.01 −2.04 2.50 | 0.05 | −0.01 |
| Mn97 | 3.80 | 3.80 −0.02 −0.09 | 0.04 | 3.88 |

VASP's levels round the last filled one were these, in eV.

```
 spin component 1
 k-point     1 :       0.2300    0.2700   -0.2080
  band No.  band energies     occupation
    459      -0.8245      1.00000
    460      -0.7830      1.00000
    461      -0.7608      1.00000
    462      -0.6528      1.00000
    463      -0.6112      1.00000
    464      -0.4099      1.00000
    465       0.7559      0.00000
    466       1.1798      0.00000
    467       1.3888      0.00000
    468       1.5795      0.00000
    469       2.0711      0.00000
    470       2.1379      0.00000
 spin component 2
 k-point     1 :       0.2300    0.2700   -0.2080
  band No.  band energies     occupation
    433      -1.2219      1.00000
    434      -1.2039      1.00000
    435      -1.1651      1.00000
    436      -1.1267      1.00000
    437      -1.0337      1.00000
    438      -0.9382      1.00000
    439       2.6370      0.00000
    440       2.6643      0.00000
    441       2.7441      0.00000
    442       2.7684      0.00000
    443       2.7821      0.00000
    444       2.8092      0.00000
```

The mean potential at the atoms differs from the perfect cell's so that −0.055 eV is added to each, and the perfect cell's highest filled level, −0.296 eV, is taken away. The shares are from VASP's projections on the atoms.

| Spin | Band | Level (eV) | Filling | Atoms spanned | Largest shares |
|---|---|---|---|---|---|
| up | 464 | −0.17 | 1.00 | 11.5 | Mn93 18%, Mn97 12%, Mn94 11% |
| up | 465 | 1.00 | 0.00 | 2.2 | Mn92 66%, F22 7%, F44 7% |
| down | 438 | −0.70 | 1.00 | 2.4 | F56 63%, F35 13%, F46 5% |
| down | 439 | 2.88 | 0.00 | 1.4 | Fe100 85%, Mn92 8% |

VASP's potentials at the atoms were these, in eV.

```
       1 -82.2871       2 -81.2584       3 -82.3059       4 -82.6356       5 -82.8316
       6 -82.8104       7 -82.3654       8 -83.0551       9 -82.4354      10 -82.5705
      11 -82.5242      12 -80.9584      13 -82.3160      14 -82.3979      15 -82.8763
      16 -82.1483      17 -82.7737      18 -82.4793      19 -83.0598      20 -82.3975
      21 -82.4231      22 -83.6620      23 -81.4310      24 -82.4523      25 -82.1022
      26 -82.6606      27 -82.4064      28 -81.5710      29 -82.9346      30 -82.8730
      31 -82.4332      32 -82.4010      33 -82.1580      34 -81.2759      35 -81.1006
      36 -81.0912      37 -82.8657      38 -82.8741      39 -82.5513      40 -82.5061
      41 -82.8183      42 -82.5784      43 -82.4146      44 -83.8639      45 -80.9632
      46 -81.1683      47 -82.6030      48 -82.6456      49 -82.9722      50 -82.7882
      51 -82.3135      52 -83.0390      53 -82.4187      54 -82.4395      55 -82.2052
      56 -80.6667      57 -81.8080      58 -82.3159      59 -82.8198      60 -82.0301
      61 -82.7465      62 -82.3363      63 -82.3152      64 -82.4029      65 -82.3873
      66 -82.4686      67 -81.4014      68 -82.4244      69 -82.1339      70 -82.5623
      71 -82.4297      72 -81.7350      73 -82.3191      74 -81.9408      75 -82.3104
      76 -82.3106      77 -82.0563      78 -81.3649      79 -81.0900      80 -81.1508
      81 -82.8918      82 -82.8388      83 -82.6849      84 -82.2330      85 -82.9152
      86 -82.4859      87 -82.3520      88 -82.6865      89 -62.3727      90 -62.5235
      91 -62.4890      92 -82.3949      93 -79.6722      94 -79.9298      95 -81.7052
      96 -79.5383      97 -79.7297      98 -79.8008      99 -56.8081     100 -56.8809
     101 -56.8809     102 -56.7911     103 -88.3208     104 -88.6742     105 -88.3550
     106 -88.5714     107-111.4255     108-111.2858     109-111.3925     110-111.4526
     111-111.4698     112-111.1616
```

Mn96, 7.4 Å away, lies 3.0 V from the far atoms' median, and its moment has gone from 3.00 to 3.88 μB, so it holds a carrier. So the alignment leaves out F45, F63, F66, F73, F74, F88 and Mn96.

The point-charge model gives +0.200 eV for the images. Beyond 4.36 Å the 73 remaining far atoms' potentials differ from the model's by −0.079 V, with a scatter of 0.167 V. So E_corr = 0.200 − (−1)(−0.079) = +0.121 eV.

E_defect − E_perfect = −998.7195 − (−1004.5352) = 5.816 eV.

With the second sampling of k the same atoms gave this.

```
   1 F= -.99873826E+03 E0= -.99873826E+03  d E =-.389418E-17  mag=    26.0000
```

There the difference is −998.7383 − (−1004.5480) = 5.810 eV. The error bar is √(0.006² + 0.167² + 0.006²), which is rounded to 0.17 eV.

Against the pure elements, with E_F = 0, E_f = 5.816 + (0.121) + (−12.696) − (−11.880) + (−1)(−0.301) = 5.42 ± 0.17 eV. It becomes 5.42 + (−16.51) − (−11.29) = 0.20 eV when fixed by the rival phases.

##### Its transition levels

Its lowest states cross where E_F = (5.42 − (5.23))/1 = 0.19 eV, from 0 to −1.

#### The Mn-on-Fe antisite, on site Fe2

##### Charge +2

VASP printed this energy after each step of the relaxation, in eV, and then these last iterations.

```
   1 F= -.10034871E+04 E0= -.10034818E+04  d E =-.104441E-01  mag=    19.0000
   1 F= -.10039426E+04 E0= -.10039377E+04  d E =-.100394E+04  mag=    19.0000
   2 F= -.10037705E+04 E0= -.10037664E+04  d E =-.100377E+04  mag=    19.0000
   3 F= -.10041830E+04 E0= -.10041797E+04  d E =-.100418E+04  mag=    19.0000
   4 F= -.10041446E+04 E0= -.10041428E+04  d E =-.100414E+04  mag=    19.0000
   5 F= -.10042223E+04 E0= -.10042207E+04  d E =-.100422E+04  mag=    19.0000
   6 F= -.10042360E+04 E0= -.10042358E+04  d E =-.100424E+04  mag=    19.0000
   7 F= -.10043210E+04 E0= -.10043210E+04  d E =-.100432E+04  mag=    19.0000
   8 F= -.10044347E+04 E0= -.10044347E+04  d E =-.100443E+04  mag=    19.0000
   9 F= -.10044589E+04 E0= -.10044589E+04  d E =-.100446E+04  mag=    19.0000
  10 F= -.10045297E+04 E0= -.10045297E+04  d E =-.100453E+04  mag=    19.0000
  11 F= -.10045600E+04 E0= -.10045600E+04  d E =-.100456E+04  mag=    19.0000
  12 F= -.10045970E+04 E0= -.10045970E+04  d E =-.100460E+04  mag=    19.0000
  13 F= -.10046381E+04 E0= -.10046381E+04  d E =-.100464E+04  mag=    19.0000
  14 F= -.10045827E+04 E0= -.10045827E+04  d E =-.100458E+04  mag=    19.0000
  15 F= -.10047104E+04 E0= -.10047104E+04  d E =-.100471E+04  mag=    19.0000
  16 F= -.10045615E+04 E0= -.10045615E+04  d E =-.100456E+04  mag=    19.0000
  17 F= -.10047372E+04 E0= -.10047372E+04  d E =-.100474E+04  mag=    19.0000
  18 F= -.10047204E+04 E0= -.10047204E+04  d E =-.100472E+04  mag=    19.0000
  19 F= -.10047427E+04 E0= -.10047427E+04  d E =-.100474E+04  mag=    19.0000
  20 F= -.10047448E+04 E0= -.10047448E+04  d E =-.100474E+04  mag=    19.0000
  21 F= -.10047437E+04 E0= -.10047437E+04  d E =-.100474E+04  mag=    19.0000
  22 F= -.10047487E+04 E0= -.10047487E+04  d E =-.100475E+04  mag=    19.0000
  23 F= -.10047123E+04 E0= -.10047123E+04  d E =-.100471E+04  mag=    19.0000
  24 F= -.10047488E+04 E0= -.10047488E+04  d E =-.100475E+04  mag=    19.0000
  25 F= -.10047465E+04 E0= -.10047465E+04  d E =-.100475E+04  mag=    19.0000
  26 F= -.10047466E+04 E0= -.10047466E+04  d E =-.100475E+04  mag=    19.0000
  27 F= -.10043001E+04 E0= -.10043001E+04  d E =-.100430E+04  mag=    19.0000
   1 F= -.10047477E+04 E0= -.10047477E+04  d E =-.659135E-33  mag=    19.0000

       N       E                     dE             d eps       ncg     rms          rms(c)
DAV:   1    -0.100474767699E+04   -0.10047E+04   -0.56284E-04  1072   0.555E-02    0.409E-02
DAV:   2    -0.100474768370E+04   -0.67132E-05   -0.12311E-04  1032   0.316E-02    0.276E-02
DAV:   3    -0.100474768679E+04   -0.30886E-05   -0.47531E-05  1008   0.193E-02
   1 F= -.10047477E+04 E0= -.10047477E+04  d E =-.659135E-33  mag=    19.0000

  free  energy   TOTEN  =     -1004.74768679 eV
  energy  without entropy=    -1004.74768679  energy(sigma->0) =    -1004.74768679
```

At this charge every ion could keep its nominal one. It started from the perfect crystal's positions, slightly shaken. In 29 steps F fell by 1.26 eV, E0 ended at −1004.7477 eV, and the largest force ended at 0.122 eV/Å. The cell's moment is 19.00 μB, against 22.00 without the defect. The relaxation and the second sampling of k took 176 min of wall time on 16 CPU cores.

Its atoms are F 1 to 88, Ti 89 to 92, Mn 93 to 99, Fe 100 to 102, Zr 103 to 106 and Sn 107 to 112. These are the relaxed atoms nearest to the defect, and any others that moved far, with the moments that VASP found in their spheres.

| Atom | From the defect (Å) | Offset x, y, z (Å) | Moved (Å) | Moment (μB) |
|---|---|---|---|---|
| Mn99 (the defect's) | 0.00 | 0.00 0.00 0.00 | 0.03 | 3.83 |
| F64 | 1.86 | −0.33 −1.80 −0.34 | 0.04 | −0.02 |
| F75 | 1.87 | 0.38 1.80 0.33 | 0.07 | −0.01 |
| F51 | 1.91 | 1.88 −0.28 0.13 | 0.06 | −0.06 |
| F76 | 1.93 | −1.91 0.26 −0.13 | 0.06 | −0.06 |
| F73 | 2.04 | 0.24 0.16 −2.02 | 0.11 | 0.03 |
| F54 | 2.04 | −0.30 −0.29 2.00 | 0.12 | 0.04 |
| F36 | 3.25 | 1.14 −2.60 1.57 | 0.11 | 0.00 |
| F84 | 3.31 | −0.54 2.73 −1.80 | 0.03 | 0.00 |
| F87 | 3.53 | −1.89 2.91 0.68 | 0.04 | 0.00 |
| F60 | 3.75 | 2.04 −3.05 −0.81 | 0.04 | 0.00 |
| Zr103 | 3.79 | 0.31 −3.77 0.26 | 0.03 | 0.00 |
| Fe100 | 3.80 | 3.79 0.03 0.12 | 0.03 | −4.53 |
| Mn96 | 3.82 | 0.01 −0.14 −3.82 | 0.07 | 3.01 |

VASP's levels round the last filled one were these, in eV.

```
 spin component 1
 k-point     1 :       0.2300    0.2700   -0.2080
  band No.  band energies     occupation
    455      -1.1722      1.00000
    456      -1.1177      1.00000
    457      -1.0998      1.00000
    458      -1.0661      1.00000
    459      -0.9973      1.00000
    460      -0.8433      1.00000
    461       0.4161      0.00000
    462       0.6364      0.00000
    463       0.9074      0.00000
    464       0.9744      0.00000
    465       1.2415      0.00000
    466       1.4072      0.00000
 spin component 2
 k-point     1 :       0.2300    0.2700   -0.2080
  band No.  band energies     occupation
    436      -1.3024      1.00000
    437      -1.2584      1.00000
    438      -1.1878      1.00000
    439      -1.1681      1.00000
    440      -1.1243      1.00000
    441      -0.9830      1.00000
    442       2.0482      0.00000
    443       2.4165      0.00000
    444       2.5298      0.00000
    445       2.5696      0.00000
    446       2.6461      0.00000
    447       2.7458      0.00000
```

The mean potential at the atoms differs from the perfect cell's so that +0.093 eV is added to each, and the perfect cell's highest filled level, −0.296 eV, is taken away. The shares are from VASP's projections on the atoms.

| Spin | Band | Level (eV) | Filling | Atoms spanned | Largest shares |
|---|---|---|---|---|---|
| up | 460 | −0.45 | 1.00 | 3.3 | F56 49%, F35 22%, F46 12% |
| up | 461 | 0.81 | 0.00 | 4.8 | Mn95 35%, Mn97 27%, F28 5% |
| down | 441 | −0.59 | 1.00 | 1.8 | F56 74%, F35 7%, F46 6% |
| down | 442 | 2.44 | 0.00 | 3.2 | Ti90 44%, Ti91 33%, Mn95 7% |

VASP's potentials at the atoms were these, in eV.

```
       1 -82.0336       2 -82.1814       3 -82.3975       4 -83.3119       5 -82.7706
       6 -83.1541       7 -82.1419       8 -82.9450       9 -82.6095      10 -82.5053
      11 -82.1606      12 -80.7885      13 -82.4194      14 -82.1400      15 -83.4077
      16 -81.8255      17 -83.3902      18 -82.2402      19 -82.8205      20 -82.1305
      21 -82.1670      22 -83.3386      23 -81.3936      24 -82.7063      25 -81.9796
      26 -83.1075      27 -82.2142      28 -82.9352      29 -82.6205      30 -82.6273
      31 -82.1080      32 -82.1563      33 -81.9561      34 -81.2379      35 -81.3655
      36 -81.0136      37 -83.3466      38 -82.7790      39 -83.3166      40 -82.2166
      41 -82.7436      42 -82.6937      43 -82.1199      44 -83.4922      45 -81.7894
      46 -81.4070      47 -82.5731      48 -83.3272      49 -82.6780      50 -82.8843
      51 -82.1867      52 -82.9685      53 -82.4384      54 -82.4020      55 -82.1725
      56 -80.6916      57 -82.6569      58 -82.1401      59 -83.1098      60 -81.9155
      61 -82.8845      62 -82.1960      63 -82.7898      64 -82.4605      65 -82.1895
      66 -83.2912      67 -81.4560      68 -82.4730      69 -81.8276      70 -83.4309
      71 -82.2131      72 -82.9102      73 -82.2905      74 -82.5946      75 -82.4454
      76 -82.1963      77 -81.9499      78 -81.1881      79 -81.9849      80 -80.8356
      81 -83.3545      82 -82.7940      83 -82.8386      84 -82.2180      85 -82.7544
      86 -82.4461      87 -82.1312      88 -83.4447      89 -62.6932      90 -63.0493
      91 -63.0018      92 -62.7076      93 -82.1972      94 -80.1767      95 -82.3928
      96 -82.0572      97 -82.2301      98 -80.2894      99 -80.4581     100 -56.7359
     101 -56.7109     102 -56.7975     103 -88.2557     104 -88.4370     105 -88.1163
     106 -88.5334     107-111.4699     108-111.2191     109-111.1077     110-111.4974
     111-111.1909     112-111.1044
```

Mn95, 6.8 Å away, lies 3.0 V from the far atoms' median, and its moment has gone from 3.87 to 3.04 μB, so it holds a carrier. So the alignment leaves out F2, F15, F28, F37, F39, F42 and Mn95. Mn97, 3.8 Å away, lies 2.7 V from the far atoms' median, and its moment has gone from 3.89 to 3.05 μB, so it holds a carrier. So the alignment leaves out F17, F70 and F79. F28, 7.9 Å away, lies 1.7 V from the far atoms' median. So the alignment leaves out Mn94.

The point-charge model gives +0.799 eV for the images. Beyond 4.36 Å the 73 remaining far atoms' potentials differ from the model's by +0.092 V, with a scatter of 0.356 V. So E_corr = 0.799 − (+2)(0.092) = +0.615 eV.

E_defect − E_perfect = −1004.7477 − (−1004.5352) = −0.212 eV.

With the second sampling of k the same atoms gave this.

```
   1 F= -.10047642E+04 E0= -.10047642E+04  d E =-.200363E-14  mag=    19.0000
```

There the difference is −1004.7642 − (−1004.5480) = −0.216 eV. The error bar is √(0.004² + 0.713² + 0.007²), which is rounded to 0.71 eV.

Against the pure elements, with E_F = 0, E_f = −0.212 + (0.615) − (−11.880) + (−11.381) + (+2)(−0.301) = 0.30 ± 0.71 eV. It becomes 0.30 − (−11.29) + (−10.96) = 0.63 eV when fixed by the rival phases.

##### Charge +1

VASP printed this energy after each step of the relaxation, in eV, and then these last iterations.

```
   1 F= -.10036965E+04 E0= -.10036965E+04  d E =-.149057E-12  mag=    19.9989
   1 F= -.10047547E+04 E0= -.10047547E+04  d E =-.100475E+04  mag=    19.9987
   2 F= -.10048654E+04 E0= -.10048654E+04  d E =-.100487E+04  mag=    20.0013
   3 F= -.10049617E+04 E0= -.10049617E+04  d E =-.100496E+04  mag=    19.9990
   4 F= -.10049871E+04 E0= -.10049871E+04  d E =-.100499E+04  mag=    19.9999
   5 F= -.10050086E+04 E0= -.10050086E+04  d E =-.100501E+04  mag=    19.9998
   6 F= -.10050334E+04 E0= -.10050334E+04  d E =-.100503E+04  mag=    19.9999
   7 F= -.10050970E+04 E0= -.10050970E+04  d E =-.100510E+04  mag=    20.0006
   8 F= -.10051644E+04 E0= -.10051644E+04  d E =-.100516E+04  mag=    20.0001
   9 F= -.10051421E+04 E0= -.10051421E+04  d E =-.100514E+04  mag=    20.0000
  10 F= -.10051867E+04 E0= -.10051867E+04  d E =-.100519E+04  mag=    19.9999
  11 F= -.10051873E+04 E0= -.10051873E+04  d E =-.100519E+04  mag=    20.0001
  12 F= -.10051886E+04 E0= -.10051886E+04  d E =-.100519E+04  mag=    20.0000
  13 F= -.10051865E+04 E0= -.10051865E+04  d E =-.100519E+04  mag=    20.0000
  14 F= -.10051887E+04 E0= -.10051887E+04  d E =-.100519E+04  mag=    20.0000
  15 F= -.10051803E+04 E0= -.10051803E+04  d E =-.100518E+04  mag=    20.0000
  16 F= -.10051895E+04 E0= -.10051895E+04  d E =-.100519E+04  mag=    20.0000
  17 F= -.10051898E+04 E0= -.10051898E+04  d E =-.100519E+04  mag=    20.0000
   1 F= -.10051906E+04 E0= -.10051906E+04  d E =-.745729E-23  mag=    20.0000

       N       E                     dE             d eps       ncg     rms          rms(c)
...
DAV:   5    -0.100519459848E+04    0.63840E-02   -0.51297E-02  2360   0.703E-01    0.380E-01
DAV:   6    -0.100519452257E+04    0.75908E-04   -0.96540E-03  2216   0.246E-01    0.313E-01
DAV:   7    -0.100519295484E+04    0.15677E-02   -0.22898E-03  1952   0.173E-01    0.194E-01
DAV:   8    -0.100519153194E+04    0.14229E-02   -0.22248E-03  1912   0.226E-01    0.118E-01
DAV:   9    -0.100519082572E+04    0.70621E-03   -0.15315E-03  1872   0.193E-01    0.870E-02
DAV:  10    -0.100519062210E+04    0.20363E-03   -0.13253E-03  1720   0.120E-01
   1 F= -.10051906E+04 E0= -.10051906E+04  d E =-.745729E-23  mag=    20.0000

  free  energy   TOTEN  =     -1005.19062210 eV
  energy  without entropy=    -1005.19062210  energy(sigma->0) =    -1005.19062210
```

It has 1 electron more than the nominal charges would give. It started from the perfect crystal's positions, with the bonds round one or two ions bent to hold the extra charge, slightly shaken. In 19 steps F fell by 1.49 eV, E0 ended at −1005.1906 eV, and the largest force ended at 0.073 eV/Å. The cell's moment is 20.00 μB, against 22.00 without the defect. The relaxation and the second sampling of k took 94 min of wall time on 16 CPU cores.

Its atoms are F 1 to 88, Ti 89 to 92, Mn 93 to 99, Fe 100 to 102, Zr 103 to 106 and Sn 107 to 112. These are the relaxed atoms nearest to the defect, and any others that moved far, with the moments that VASP found in their spheres.

| Atom | From the defect (Å) | Offset x, y, z (Å) | Moved (Å) | Moment (μB) |
|---|---|---|---|---|
| Mn99 (the defect's) | 0.00 | 0.00 0.00 0.00 | 0.02 | 3.83 |
| F64 | 1.86 | −0.33 −1.80 −0.35 | 0.05 | −0.02 |
| F75 | 1.86 | 0.38 1.79 0.34 | 0.08 | −0.01 |
| F51 | 1.91 | 1.89 −0.27 0.09 | 0.07 | −0.06 |
| F76 | 1.93 | −1.91 0.27 −0.17 | 0.04 | −0.06 |
| F54 | 2.03 | −0.34 −0.30 1.98 | 0.12 | 0.03 |
| F73 | 2.04 | 0.24 0.17 −2.02 | 0.09 | 0.03 |
| F36 | 3.21 | 1.21 −2.56 1.51 | 0.03 | 0.00 |
| F84 | 3.31 | −0.51 2.72 −1.81 | 0.04 | 0.00 |
| F87 | 3.51 | −1.88 2.90 0.64 | 0.02 | 0.00 |
| F60 | 3.77 | 2.05 −3.05 −0.85 | 0.02 | 0.00 |
| Zr103 | 3.78 | 0.32 −3.76 0.27 | 0.01 | 0.00 |
| Fe100 | 3.80 | 3.80 0.04 0.09 | 0.03 | −4.53 |
| Mn97 | 3.81 | −0.14 −0.19 3.81 | 0.07 | 3.08 |

VASP's levels round the last filled one were these, in eV.

```
 spin component 1
 k-point     1 :       0.2300    0.2700   -0.2080
  band No.  band energies     occupation
    456      -1.0469      1.00000
    457      -0.9995      1.00000
    458      -0.8906      1.00000
    459      -0.8391      1.00000
    460      -0.7782      1.00000
    461      -0.6831      1.00000
    462       0.7652      0.00000
    463       0.7738      0.00000
    464       0.8948      0.00000
    465       1.3875      0.00000
    466       1.4665      0.00000
    467       1.6191      0.00000
 spin component 2
 k-point     1 :       0.2300    0.2700   -0.2080
  band No.  band energies     occupation
    436      -1.3246      1.00000
    437      -1.2478      1.00000
    438      -1.2205      1.00000
    439      -1.1389      1.00000
    440      -1.1113      1.00000
    441      -1.0107      1.00000
    442       2.4854      0.00000
    443       2.7396      0.00000
    444       2.7556      0.00000
    445       2.7811      0.00000
    446       2.8034      0.00000
    447       2.8501      0.00000
```

The mean potential at the atoms differs from the perfect cell's so that +0.033 eV is added to each, and the perfect cell's highest filled level, −0.296 eV, is taken away. The shares are from VASP's projections on the atoms.

| Spin | Band | Level (eV) | Filling | Atoms spanned | Largest shares |
|---|---|---|---|---|---|
| up | 461 | −0.35 | 1.00 | 7.1 | F35 24%, Mn94 19%, Mn95 16% |
| up | 462 | 1.09 | 0.00 | 2.5 | Mn97 62%, F72 11%, F48 5% |
| down | 441 | −0.68 | 1.00 | 2.7 | F56 57%, F35 20%, F46 7% |
| down | 442 | 2.81 | 0.00 | 3.2 | Ti90 45%, Ti91 32%, Mn97 10% |

VASP's potentials at the atoms were these, in eV.

```
       1 -82.1587       2 -81.1269       3 -82.3247       4 -82.9903       5 -82.8451
       6 -82.9483       7 -82.2180       8 -83.0816       9 -82.4249      10 -82.3993
      11 -82.2925      12 -80.8772      13 -82.3028      14 -82.2038      15 -82.9012
      16 -81.9089      17 -83.1147      18 -82.2827      19 -82.9732      20 -82.2134
      21 -82.2267      22 -83.5110      23 -81.4425      24 -82.5193      25 -82.0046
      26 -82.8771      27 -82.3492      28 -81.7172      29 -82.6856      30 -82.7792
      31 -82.2141      32 -82.2174      33 -82.0803      34 -81.3075      35 -81.0413
      36 -81.0249      37 -82.7801      38 -82.8216      39 -82.8547      40 -82.2781
      41 -82.8129      42 -82.3973      43 -82.1699      44 -83.6467      45 -81.8969
      46 -81.2526      47 -82.4521      48 -83.2674      49 -82.7557      50 -82.7310
      51 -82.2522      52 -83.0993      53 -82.2820      54 -82.4201      55 -82.2928
      56 -80.7737      57 -82.4242      58 -82.2270      59 -82.8354      60 -81.9846
      61 -82.7127      62 -82.2695      63 -82.8810      64 -82.5725      65 -82.2369
      66 -83.3843      67 -81.5633      68 -82.2987      69 -81.9129      70 -83.3150
      71 -82.3206      72 -82.7737      73 -82.3981      74 -82.7118      75 -82.5058
      76 -82.2916      77 -82.0680      78 -81.2798      79 -81.9056      80 -80.9007
      81 -83.0333      82 -82.8764      83 -82.6354      84 -82.3217      85 -82.8973
      86 -82.4426      87 -82.2477      88 -83.5840      89 -62.4535      90 -62.7216
      91 -62.6393      92 -62.4374      93 -82.3222      94 -79.6655      95 -79.8011
      96 -82.1408      97 -82.0617      98 -80.1189      99 -80.5158     100 -56.7744
     101 -56.7699     102 -56.8265     103 -88.2733     104 -88.4979     105 -88.1744
     106 -88.5683     107-111.5826     108-111.3413     109-111.2433     110-111.6422
     111-111.3274     112-111.2036
```

Mn97, 3.8 Å away, lies 2.5 V from the far atoms' median, and its moment has gone from 3.89 to 3.08 μB, so it holds a carrier. So the alignment leaves out F17, F70 and F79.

The point-charge model gives +0.200 eV for the images. Beyond 4.36 Å the 80 remaining far atoms' potentials differ from the model's by +0.048 V, with a scatter of 0.199 V. So E_corr = 0.200 − (+1)(0.048) = +0.152 eV.

E_defect − E_perfect = −1005.1906 − (−1004.5352) = −0.655 eV.

With the second sampling of k the same atoms gave this.

```
   1 F= -.10051928E+04 E0= -.10051928E+04  d E =-.116341E-27  mag=    19.9997
```

There the difference is −1005.1928 − (−1004.5480) = −0.645 eV. The error bar is √(0.011² + 0.199² + 0.003²), which is rounded to 0.20 eV.

Against the pure elements, with E_F = 0, E_f = −0.655 + (0.152) − (−11.880) + (−11.381) + (+1)(−0.301) = −0.31 ± 0.20 eV. It becomes −0.31 − (−11.29) + (−10.96) = 0.03 eV when fixed by the rival phases.

##### Charge 0

VASP printed this energy after each step of the relaxation, in eV, and then these last iterations.

```
   1 F= -.10035674E+04 E0= -.10035661E+04  d E =-.257667E-02  mag=    21.0000
   1 F= -.10049068E+04 E0= -.10049068E+04  d E =-.100491E+04  mag=    21.0000
   2 F= -.10051487E+04 E0= -.10051487E+04  d E =-.100515E+04  mag=    21.0000
   3 F= -.10051859E+04 E0= -.10051859E+04  d E =-.100519E+04  mag=    21.0000
   4 F= -.10052152E+04 E0= -.10052152E+04  d E =-.100522E+04  mag=    21.0000
   5 F= -.10052203E+04 E0= -.10052203E+04  d E =-.100522E+04  mag=    21.0000
   6 F= -.10052254E+04 E0= -.10052254E+04  d E =-.100523E+04  mag=    21.0000
   7 F= -.10052240E+04 E0= -.10052240E+04  d E =-.100522E+04  mag=    21.0000
   8 F= -.10052298E+04 E0= -.10052298E+04  d E =-.100523E+04  mag=    21.0000
   9 F= -.10051991E+04 E0= -.10051991E+04  d E =-.100520E+04  mag=    21.0000
  10 F= -.10052311E+04 E0= -.10052311E+04  d E =-.100523E+04  mag=    21.0000
  11 F= -.10052302E+04 E0= -.10052302E+04  d E =-.100523E+04  mag=    21.0000
  12 F= -.10052305E+04 E0= -.10052305E+04  d E =-.100523E+04  mag=    21.0000
  13 F= -.10052333E+04 E0= -.10052333E+04  d E =-.100523E+04  mag=    21.0000
  14 F= -.10051886E+04 E0= -.10051886E+04  d E =-.100519E+04  mag=    21.0000
  15 F= -.10052345E+04 E0= -.10052345E+04  d E =-.100523E+04  mag=    21.0000
   1 F= -.10052354E+04 E0= -.10052354E+04  d E =-.230416E-65  mag=    21.0000

       N       E                     dE             d eps       ncg     rms          rms(c)
DAV:   1    -0.100523538893E+04   -0.10052E+04   -0.22376E-04   992   0.359E-02    0.285E-02
DAV:   2    -0.100523539326E+04   -0.43247E-05   -0.38737E-05   992   0.184E-02    0.203E-02
DAV:   3    -0.100523539447E+04   -0.12074E-05   -0.11288E-05   992   0.920E-03
   1 F= -.10052354E+04 E0= -.10052354E+04  d E =-.230416E-65  mag=    21.0000

  free  energy   TOTEN  =     -1005.23539447 eV
  energy  without entropy=    -1005.23539447  energy(sigma->0) =    -1005.23539447
```

It has 2 electrons more than the nominal charges would give. It started from PET-MAD's structure, with the bonds round one or two ions bent to hold the extra charge, slightly shaken. In 17 steps F fell by 1.67 eV, E0 ended at −1005.2354 eV, and the largest force ended at 0.071 eV/Å. The cell's moment is 21.00 μB, against 22.00 without the defect. The relaxation and the second sampling of k took 95 min of wall time on 16 CPU cores.

Its atoms are F 1 to 88, Ti 89 to 92, Mn 93 to 99, Fe 100 to 102, Zr 103 to 106 and Sn 107 to 112. These are the relaxed atoms nearest to the defect, and any others that moved far, with the moments that VASP found in their spheres.

| Atom | From the defect (Å) | Offset x, y, z (Å) | Moved (Å) | Moment (μB) |
|---|---|---|---|---|
| Mn99 (the defect's) | 0.00 | 0.00 0.00 0.00 | 0.01 | 3.83 |
| F64 | 1.86 | −0.32 −1.80 −0.36 | 0.05 | −0.02 |
| F75 | 1.86 | 0.38 1.80 0.30 | 0.07 | −0.02 |
| F51 | 1.93 | 1.91 −0.26 0.10 | 0.03 | −0.06 |
| F76 | 1.95 | −1.92 0.26 −0.23 | 0.02 | −0.06 |
| F54 | 1.99 | −0.37 −0.30 1.93 | 0.10 | 0.03 |
| F73 | 2.04 | 0.24 0.16 −2.02 | 0.08 | 0.03 |
| F36 | 3.22 | 1.24 −2.58 1.48 | 0.01 | 0.00 |
| F84 | 3.33 | −0.52 2.72 −1.84 | 0.03 | 0.00 |
| F87 | 3.49 | −1.88 2.88 0.60 | 0.01 | 0.00 |
| F60 | 3.78 | 2.06 −3.04 −0.87 | 0.01 | 0.00 |
| Zr103 | 3.79 | 0.32 −3.77 0.26 | 0.01 | 0.00 |
| Mn97 | 3.79 | −0.15 −0.15 3.79 | 0.05 | 3.89 |
| Fe100 | 3.82 | 3.82 0.04 0.09 | 0.01 | −4.52 |

VASP's levels round the last filled one were these, in eV.

```
 spin component 1
 k-point     1 :       0.2300    0.2700   -0.2080
  band No.  band energies     occupation
    457      -0.8003      1.00000
    458      -0.7721      1.00000
    459      -0.6900      1.00000
    460      -0.6337      1.00000
    461      -0.5272      1.00000
    462      -0.2387      1.00000
    463       0.6807      0.00000
    464       0.7391      0.00000
    465       1.3023      0.00000
    466       1.3945      0.00000
    467       1.6503      0.00000
    468       2.1757      0.00000
 spin component 2
 k-point     1 :       0.2300    0.2700   -0.2080
  band No.  band energies     occupation
    436      -1.2687      1.00000
    437      -1.2284      1.00000
    438      -1.1389      1.00000
    439      -1.0804      1.00000
    440      -1.0629      1.00000
    441      -0.9944      1.00000
    442       2.6392      0.00000
    443       2.7071      0.00000
    444       2.7390      0.00000
    445       2.8278      0.00000
    446       2.8347      0.00000
    447       2.8465      0.00000
```

The mean potential at the atoms differs from the perfect cell's so that −0.027 eV is added to each, and the perfect cell's highest filled level, −0.296 eV, is taken away. The shares are from VASP's projections on the atoms.

| Spin | Band | Level (eV) | Filling | Atoms spanned | Largest shares |
|---|---|---|---|---|---|
| up | 462 | 0.03 | 1.00 | 11.3 | Mn97 15%, Mn98 13%, Mn94 12% |
| up | 463 | 0.95 | 0.00 | 2.2 | Mn93 66%, F22 7%, F44 7% |
| down | 441 | −0.72 | 1.00 | 3.6 | F79 48%, F12 17%, F72 8% |
| down | 442 | 2.91 | 0.00 | 3.8 | Mn93 47%, Mn96 18%, Sn110 5% |

E_defect − E_perfect = −1005.2354 − (−1004.5352) = −0.700 eV.

With the second sampling of k the same atoms gave this.

```
   1 F= -.10052452E+04 E0= -.10052452E+04  d E =-.879679E-19  mag=    21.0000
```

There the difference is −1005.2452 − (−1004.5480) = −0.697 eV. The error bar is √(0.003² + 0.004²), which is rounded to 0.01 eV.

Against the pure elements, with E_F = 0, E_f = −0.700 − (−11.880) + (−11.381) = −0.20 ± 0.01 eV. It becomes −0.20 − (−11.29) + (−10.96) = 0.13 eV when fixed by the rival phases.

##### Charge −1

VASP printed this energy after each step of the relaxation, in eV, and then these last iterations.

```
   1 F= -.10023925E+04 E0= -.10023894E+04  d E =-.624326E-02  mag=    21.9995
   1 F= -.10041316E+04 E0= -.10041261E+04  d E =-.100413E+04  mag=    22.0000
   2 F= -.10046696E+04 E0= -.10046641E+04  d E =-.100467E+04  mag=    22.0004
   3 F= -.10051140E+04 E0= -.10051140E+04  d E =-.100511E+04  mag=    21.9998
   4 F= -.10053259E+04 E0= -.10053259E+04  d E =-.100533E+04  mag=    21.9998
   5 F= -.10053602E+04 E0= -.10053602E+04  d E =-.100536E+04  mag=    22.0000
   6 F= -.10054022E+04 E0= -.10054022E+04  d E =-.100540E+04  mag=    22.0000
   7 F= -.10054081E+04 E0= -.10054081E+04  d E =-.100541E+04  mag=    22.0001
   8 F= -.10054203E+04 E0= -.10054203E+04  d E =-.100542E+04  mag=    22.0000
   9 F= -.10054229E+04 E0= -.10054229E+04  d E =-.100542E+04  mag=    22.0001
  10 F= -.10054239E+04 E0= -.10054239E+04  d E =-.100542E+04  mag=    22.0000
  11 F= -.10054214E+04 E0= -.10054214E+04  d E =-.100542E+04  mag=    22.0000
  12 F= -.10054250E+04 E0= -.10054250E+04  d E =-.100543E+04  mag=    22.0000
  13 F= -.10054223E+04 E0= -.10054223E+04  d E =-.100542E+04  mag=    22.0000
  14 F= -.10054259E+04 E0= -.10054259E+04  d E =-.100543E+04  mag=    22.0000
  15 F= -.10054263E+04 E0= -.10054263E+04  d E =-.100543E+04  mag=    22.0000
   1 F= -.10054271E+04 E0= -.10054271E+04  d E =-.632763E-11  mag=    22.0000

       N       E                     dE             d eps       ncg     rms          rms(c)
...
DAV:   5    -0.100542938528E+04    0.72256E-02   -0.36206E-02  2528   0.640E-01    0.290E-01
DAV:   6    -0.100542942377E+04   -0.38494E-04   -0.87990E-03  2048   0.235E-01    0.254E-01
DAV:   7    -0.100542818439E+04    0.12394E-02   -0.21446E-03  1840   0.164E-01    0.136E-01
DAV:   8    -0.100542760562E+04    0.57877E-03   -0.18971E-03  1776   0.140E-01    0.855E-02
DAV:   9    -0.100542724376E+04    0.36186E-03   -0.66974E-04  1312   0.116E-01    0.113E-01
DAV:  10    -0.100542706474E+04    0.17902E-03   -0.43462E-04  1088   0.840E-02
   1 F= -.10054271E+04 E0= -.10054271E+04  d E =-.632763E-11  mag=    22.0000

  free  energy   TOTEN  =     -1005.42706474 eV
  energy  without entropy=    -1005.42706474  energy(sigma->0) =    -1005.42706474
```

It has 3 electrons more than the nominal charges would give. It started from the perfect crystal's positions, with the bonds round one or two ions bent to hold the extra charge, slightly shaken. In 17 steps F fell by 3.03 eV, E0 ended at −1005.4271 eV, and the largest force ended at 0.053 eV/Å. The cell's moment is 22.00 μB, against 22.00 without the defect. The relaxation and the second sampling of k took 103 min of wall time on 16 CPU cores.

Its atoms are F 1 to 88, Ti 89 to 92, Mn 93 to 99, Fe 100 to 102, Zr 103 to 106 and Sn 107 to 112. These are the relaxed atoms nearest to the defect, and any others that moved far, with the moments that VASP found in their spheres.

| Atom | From the defect (Å) | Offset x, y, z (Å) | Moved (Å) | Moment (μB) |
|---|---|---|---|---|
| Mn99 (the defect's) | 0.00 | 0.00 0.00 0.00 | 0.02 | 3.82 |
| F75 | 1.86 | 0.38 1.80 0.31 | 0.07 | −0.01 |
| F64 | 1.86 | −0.32 −1.80 −0.36 | 0.06 | −0.02 |
| F51 | 1.93 | 1.90 −0.27 0.17 | 0.07 | −0.06 |
| F76 | 1.95 | −1.91 0.28 −0.21 | 0.04 | −0.05 |
| F54 | 1.99 | −0.39 −0.31 1.92 | 0.12 | 0.03 |
| F73 | 2.04 | 0.27 0.16 −2.01 | 0.07 | 0.03 |
| F36 | 3.23 | 1.23 −2.58 1.50 | 0.02 | 0.00 |
| F84 | 3.33 | −0.52 2.73 −1.83 | 0.04 | 0.00 |
| F87 | 3.49 | −1.88 2.88 0.60 | 0.00 | 0.00 |
| F60 | 3.76 | 2.05 −3.03 −0.86 | 0.03 | 0.00 |
| Mn97 | 3.78 | −0.13 −0.17 3.78 | 0.05 | 3.89 |
| Zr103 | 3.80 | 0.32 −3.77 0.27 | 0.02 | 0.00 |
| Fe100 | 3.81 | 3.81 0.04 0.06 | 0.03 | −4.52 |

VASP's levels round the last filled one were these, in eV.

```
 spin component 1
 k-point     1 :       0.2300    0.2700   -0.2080
  band No.  band energies     occupation
    458      -0.7270      1.00000
    459      -0.6917      1.00000
    460      -0.6473      1.00000
    461      -0.5719      1.00000
    462      -0.5403      1.00000
    463      -0.3349      1.00000
    464       0.8464      0.00000
    465       1.2819      0.00000
    466       1.6440      0.00000
    467       2.0951      0.00000
    468       2.1916      0.00000
    469       2.4786      0.00000
 spin component 2
 k-point     1 :       0.2300    0.2700   -0.2080
  band No.  band energies     occupation
    436      -1.1692      1.00000
    437      -1.1558      1.00000
    438      -1.0898      1.00000
    439      -1.0539      1.00000
    440      -0.9937      1.00000
    441      -0.8635      1.00000
    442       2.7718      0.00000
    443       2.8086      0.00000
    444       2.8308      0.00000
    445       2.8795      0.00000
    446       2.8844      0.00000
    447       2.9633      0.00000
```

The mean potential at the atoms differs from the perfect cell's so that −0.092 eV is added to each, and the perfect cell's highest filled level, −0.296 eV, is taken away. The shares are from VASP's projections on the atoms.

| Spin | Band | Level (eV) | Filling | Atoms spanned | Largest shares |
|---|---|---|---|---|---|
| up | 463 | −0.13 | 1.00 | 11.5 | Mn97 17%, Mn98 14%, F72 10% |
| up | 464 | 1.05 | 0.00 | 2.2 | Mn96 66%, F66 7%, F88 6% |
| down | 441 | −0.66 | 1.00 | 2.6 | F12 58%, F79 22%, F2 4% |
| down | 442 | 2.98 | 0.00 | 1.2 | Fe101 93% |

VASP's potentials at the atoms were these, in eV.

```
       1 -80.9529       2 -81.1001       3 -82.2989       4 -82.6829       5 -82.9783
       6 -82.7790       7 -82.3052       8 -83.0288       9 -82.3334      10 -82.4409
      11 -82.1975      12 -80.6169      13 -82.2888      14 -82.3117      15 -82.7358
      16 -82.0743      17 -82.6568      18 -82.3275      19 -82.2989      20 -82.3664
      21 -82.4301      22 -82.4059      23 -81.3828      24 -82.3616      25 -82.1259
      26 -82.6978      27 -82.3732      28 -81.6368      29 -82.3414      30 -81.9165
      31 -82.3241      32 -82.3351      33 -82.0248      34 -81.3649      35 -81.0254
      36 -81.1954      37 -82.7773      38 -82.7773      39 -82.6696      40 -82.2050
      41 -82.8524      42 -82.4515      43 -82.3552      44 -82.6827      45 -82.0449
      46 -81.1415      47 -82.2575      48 -82.6636      49 -82.8192      50 -82.7603
      51 -82.3221      52 -83.0105      53 -82.3856      54 -82.0704      55 -82.4873
      56 -80.9354      57 -82.2767      58 -82.4306      59 -82.7379      60 -82.1730
      61 -82.7105      62 -82.4603      63 -82.9499      64 -82.7800      65 -82.4561
      66 -83.5931      67 -81.3438      68 -82.3655      69 -82.1218      70 -82.6901
      71 -82.3993      72 -81.5323      73 -82.5806      74 -82.8138      75 -82.7212
      76 -82.3047      77 -82.1482      78 -81.2453      79 -80.8831      80 -81.0590
      81 -82.7289      82 -82.7447      83 -82.6339      84 -82.5114      85 -82.7229
      86 -82.5638      87 -82.4651      88 -83.7510      89 -62.3373      90 -62.3593
      91 -62.3267      92 -62.3861      93 -79.5158      94 -79.5856      95 -79.7058
      96 -82.2455      97 -79.4295      98 -79.7166      99 -80.6018     100 -56.8214
     101 -56.7952     102 -56.7979     103 -88.4326     104 -88.5772     105 -88.3231
     106 -88.7327     107-111.4173     108-111.4460     109-111.1232     110-111.3557
     111-111.2677     112-111.3814
```

Mn93, 8.5 Å away, lies 3.0 V from the far atoms' median, and its moment has gone from 3.00 to 3.88 μB, so it holds a carrier. So the alignment leaves out F1, F19, F22, F29, F30, F44 and Mn93.

The point-charge model gives +0.200 eV for the images. Beyond 4.36 Å the 77 remaining far atoms' potentials differ from the model's by −0.098 V, with a scatter of 0.179 V. So E_corr = 0.200 − (−1)(−0.098) = +0.101 eV.

E_defect − E_perfect = −1005.4271 − (−1004.5352) = −0.892 eV.

With the second sampling of k the same atoms gave this.

```
   1 F= -.10054405E+04 E0= -.10054405E+04  d E =-.196899E-25  mag=    21.9997
```

There the difference is −1005.4405 − (−1004.5480) = −0.892 eV. The error bar is √(0.001² + 0.179² + 0.002²), which is rounded to 0.18 eV.

Against the pure elements, with E_F = 0, E_f = −0.892 + (0.101) − (−11.880) + (−11.381) + (−1)(−0.301) = 0.01 ± 0.18 eV. It becomes 0.01 − (−11.29) + (−10.96) = 0.34 eV when fixed by the rival phases.

##### Its transition levels

Its lowest states cross where E_F = (−0.20 − (−0.31))/1 = 0.10 eV, from +1 to 0 and E_F = (0.01 − (−0.20))/1 = 0.21 eV, from 0 to −1.

#### The Mn-on-Sn antisite, on site Sn1

##### Charge +1

VASP printed this energy after each step of the relaxation, in eV, and then these last iterations.

```
   1 F= -.98957434E+03 E0= -.98957428E+03  d E =-.119851E-03  mag=    17.9723
   1 F= -.99023083E+03 E0= -.99023013E+03  d E =-.990231E+03  mag=    17.9588
   2 F= -.99043369E+03 E0= -.99043363E+03  d E =-.990434E+03  mag=    17.9975
   3 F= -.99060494E+03 E0= -.99060494E+03  d E =-.990605E+03  mag=    18.0000
   4 F= -.99065556E+03 E0= -.99065556E+03  d E =-.990656E+03  mag=    18.0000
   5 F= -.99067768E+03 E0= -.99067768E+03  d E =-.990678E+03  mag=    18.0000
   6 F= -.99069227E+03 E0= -.99069227E+03  d E =-.990692E+03  mag=    18.0000
   7 F= -.99070755E+03 E0= -.99070755E+03  d E =-.990708E+03  mag=    18.0000
   8 F= -.99072075E+03 E0= -.99072075E+03  d E =-.990721E+03  mag=    18.0000
   9 F= -.99075144E+03 E0= -.99075144E+03  d E =-.990751E+03  mag=    18.0000
  10 F= -.99076579E+03 E0= -.99076579E+03  d E =-.990766E+03  mag=    18.0000
  11 F= -.99076787E+03 E0= -.99076787E+03  d E =-.990768E+03  mag=    18.0000
  12 F= -.99079483E+03 E0= -.99079483E+03  d E =-.990795E+03  mag=    18.0000
  13 F= -.99080339E+03 E0= -.99080339E+03  d E =-.990803E+03  mag=    18.0000
  14 F= -.99081332E+03 E0= -.99081332E+03  d E =-.990813E+03  mag=    18.0000
  15 F= -.99081514E+03 E0= -.99081514E+03  d E =-.990815E+03  mag=    18.0000
  16 F= -.99081837E+03 E0= -.99081837E+03  d E =-.990818E+03  mag=    18.0000
  17 F= -.99081564E+03 E0= -.99081564E+03  d E =-.990816E+03  mag=    18.0000
  18 F= -.99082130E+03 E0= -.99082130E+03  d E =-.990821E+03  mag=    18.0000
  19 F= -.99077047E+03 E0= -.99077047E+03  d E =-.990770E+03  mag=    18.0000
  20 F= -.99082228E+03 E0= -.99082228E+03  d E =-.990822E+03  mag=    18.0000
  21 F= -.99076245E+03 E0= -.99076245E+03  d E =-.990762E+03  mag=    18.0000
  22 F= -.99082015E+03 E0= -.99082015E+03  d E =-.990820E+03  mag=    18.0000
  23 F= -.99077967E+03 E0= -.99077967E+03  d E =-.990780E+03  mag=    18.0000
   1 F= -.99082130E+03 E0= -.99082130E+03  d E =-.838883E-37  mag=    18.0000

       N       E                     dE             d eps       ncg     rms          rms(c)
DAV:   1    -0.990821286833E+03   -0.99082E+03   -0.38605E-04  1048   0.436E-02    0.302E-02
DAV:   2    -0.990821293227E+03   -0.63935E-05   -0.70664E-05   984   0.236E-02    0.251E-02
DAV:   3    -0.990821295453E+03   -0.22256E-05   -0.26848E-05   984   0.147E-02
   1 F= -.99082130E+03 E0= -.99082130E+03  d E =-.838883E-37  mag=    18.0000

  free  energy   TOTEN  =      -990.82129545 eV
  energy  without entropy=     -990.82129545  energy(sigma->0) =     -990.82129545
```

It has 1 hole more than the nominal charges would give. It started from the perfect crystal's positions, with the bonds round one or two ions bent to hold the extra charge, slightly shaken. In 25 steps F fell by 1.25 eV, E0 ended at −990.8213 eV, and the largest force ended at 0.165 eV/Å. The cell's moment is 18.00 μB, against 22.00 without the defect. The relaxation and the second sampling of k took 193 min of wall time on 16 CPU cores.

Its atoms are F 1 to 88, Ti 89 to 92, Mn 93 to 99, Fe 100 to 103, Zr 104 to 107 and Sn 108 to 112. These are the relaxed atoms nearest to the defect, and any others that moved far, with the moments that VASP found in their spheres.

| Atom | From the defect (Å) | Offset x, y, z (Å) | Moved (Å) | Moment (μB) |
|---|---|---|---|---|
| Mn99 (the defect's) | 0.00 | 0.00 0.00 0.00 | 0.14 | −3.89 |
| F85 | 1.85 | −0.35 −1.80 −0.22 | 0.32 | 0.02 |
| F52 | 1.86 | 0.27 1.84 0.13 | 0.07 | 0.01 |
| F82 | 1.89 | −0.24 −0.11 1.88 | 0.04 | −0.05 |
| F67 | 1.93 | 0.28 0.14 −1.91 | 0.40 | 0.50 |
| F22 | 2.09 | −2.07 0.25 −0.24 | 0.09 | −0.02 |
| F88 | 2.10 | 2.05 −0.31 0.36 | 0.09 | −0.03 |
| F46 | 3.23 | 1.57 1.60 −2.32 | 0.27 | 0.37 |
| F33 | 3.44 | 1.99 −2.80 −0.25 | 0.08 | 0.00 |
| F18 | 3.48 | 0.64 −2.85 1.88 | 0.12 | 0.00 |
| F27 | 3.49 | −2.04 2.79 0.46 | 0.03 | 0.00 |
| F24 | 3.52 | −1.94 1.86 −2.27 | 0.06 | 0.00 |
| F79 | 3.77 | 1.93 −1.98 −2.57 | 0.07 | −0.04 |
| F57 | 3.78 | −2.09 −2.04 −2.40 | 0.08 | 0.00 |

VASP's levels round the last filled one were these, in eV.

```
 spin component 1
 k-point     1 :       0.2300    0.2700   -0.2080
  band No.  band energies     occupation
    452      -1.3582      1.00000
    453      -1.3155      1.00000
    454      -1.2092      1.00000
    455      -1.1844      1.00000
    456      -1.1277      1.00000
    457      -0.9661      1.00000
    458       0.4599      0.00000
    459       0.9580      0.00000
    460       1.1296      0.00000
    461       1.2500      0.00000
    462       1.2775      0.00000
    463       1.6179      0.00000
 spin component 2
 k-point     1 :       0.2300    0.2700   -0.2080
  band No.  band energies     occupation
    434      -1.4663      1.00000
    435      -1.4356      1.00000
    436      -1.4160      1.00000
    437      -1.3669      1.00000
    438      -1.3173      1.00000
    439      -1.1710      1.00000
    440      -0.5947      0.00000
    441       1.2689      0.00000
    442       2.1657      0.00000
    443       2.5062      0.00000
    444       2.5839      0.00000
    445       2.6172      0.00000
```

The mean potential at the atoms differs from the perfect cell's so that +0.167 eV is added to each, and the perfect cell's highest filled level, −0.296 eV, is taken away. The shares are from VASP's projections on the atoms.

| Spin | Band | Level (eV) | Filling | Atoms spanned | Largest shares |
|---|---|---|---|---|---|
| up | 457 | −0.50 | 1.00 | 4.3 | F79 35%, F12 29%, F2 13% |
| up | 458 | 0.92 | 0.00 | 2.5 | Mn94 61%, F28 11%, F4 6% |
| down | 439 | −0.71 | 1.00 | 2.3 | F12 65%, F79 12%, F2 8% |
| down | 440 | −0.13 | 0.00 | 2.6 | F67 48%, F46 39%, Mn99 4% |

VASP's potentials at the atoms were these, in eV.

```
       1 -81.9899       2 -81.3917       3 -82.6507       4 -83.5277       5 -82.8444
       6 -82.9614       7 -82.2538       8 -83.0669       9 -82.4524      10 -82.8290
      11 -82.4265      12 -80.9301      13 -82.7193      14 -82.2274      15 -83.1074
      16 -82.0206      17 -82.9808      18 -82.3143      19 -82.8660      20 -82.3222
      21 -82.2810      22 -82.6997      23 -81.5419      24 -82.4695      25 -81.9905
      26 -83.5825      27 -82.3045      28 -83.0091      29 -82.6556      30 -82.5240
      31 -82.2853      32 -82.3323      33 -82.1338      34 -81.4562      35 -82.2816
      36 -80.9698      37 -83.2355      38 -82.9202      39 -82.9044      40 -82.3007
      41 -82.8100      42 -82.5209      43 -82.3170      44 -83.4235      45 -81.9870
      46 -83.3158      47 -82.4690      48 -83.3283      49 -82.9174      50 -83.1942
      51 -82.2604      52 -82.8792      53 -82.5808      54 -82.5949      55 -82.4057
      56 -81.0960      57 -82.4652      58 -82.2969      59 -83.1179      60 -82.0238
      61 -83.3482      62 -82.4029      63 -82.7921      64 -82.2463      65 -82.3209
      66 -83.2648      67 -83.5218      68 -82.7011      69 -82.0400      70 -83.1440
      71 -82.4033      72 -82.4319      73 -82.6699      74 -82.6454      75 -82.2963
      76 -82.2233      77 -82.1748      78 -81.4031      79 -81.3654      80 -81.1008
      81 -82.9972      82 -82.5520      83 -83.2299      84 -82.4026      85 -82.5400
      86 -82.9306      87 -82.2811      88 -82.7540      89 -63.0032      90 -62.6247
      91 -62.6911      92 -62.9411      93 -82.0511      94 -82.3894      95 -80.2889
      96 -82.0568      97 -80.0359      98 -80.8732      99 -80.7931     100 -56.8968
     101 -56.8325     102 -56.7870     103 -56.8111     104 -88.2632     105 -88.5708
     106 -88.3105     107 -88.6494     108-111.5964     109-111.3678     110-111.2770
     111-111.4452     112-111.3481
```

Mn94, 7.5 Å away, lies 2.8 V from the far atoms' median, and its moment has gone from 3.89 to 3.08 μB, so it holds a carrier. So the alignment leaves out F4, F10, F26, F28, F35, Mn94 and F61. F46, 3.2 Å away, lies 1.9 V from the far atoms' median, and its moment has gone from −0.04 to 0.37 μB, so it holds a carrier. So the alignment leaves out Mn98.

The point-charge model gives +0.200 eV for the images. Beyond 4.36 Å the 74 remaining far atoms' potentials differ from the model's by +0.209 V, with a scatter of 0.321 V. So E_corr = 0.200 − (+1)(0.209) = −0.009 eV.

E_defect − E_perfect = −990.8213 − (−1004.5352) = 13.714 eV.

With the second sampling of k the same atoms gave this.

```
   1 F= -.99083054E+03 E0= -.99083054E+03  d E =-.946547E-53  mag=    18.0000
```

There the difference is −990.8305 − (−1004.5480) = 13.717 eV. The error bar is √(0.004² + 0.321² + 0.003²), which is rounded to 0.32 eV.

Against the pure elements, with E_F = 0, E_f = 13.714 + (−0.009) − (−11.880) + (−24.338) + (+1)(−0.301) = 0.95 ± 0.32 eV. It becomes 0.95 − (−11.29) + (−11.72) = 0.52 eV when fixed by the rival phases.

##### Charge 0

VASP printed this energy after each step of the relaxation, in eV, and then these last iterations.

```
   1 F= -.99111109E+03 E0= -.99110618E+03  d E =-.982570E-02  mag=    18.2531
   1 F= -.99131901E+03 E0= -.99131345E+03  d E =-.991319E+03  mag=    18.1352
   2 F= -.99136070E+03 E0= -.99135506E+03  d E =-.991361E+03  mag=    18.0002
   3 F= -.99139555E+03 E0= -.99139005E+03  d E =-.991396E+03  mag=    17.8243
   4 F= -.99146848E+03 E0= -.99146491E+03  d E =-.991468E+03  mag=    17.3384
   5 F= -.99163959E+03 E0= -.99163959E+03  d E =-.991640E+03  mag=    17.0000
   6 F= -.99154405E+03 E0= -.99154405E+03  d E =-.991544E+03  mag=    17.0000
   7 F= -.99169713E+03 E0= -.99169713E+03  d E =-.991697E+03  mag=    17.0000
   8 F= -.99165361E+03 E0= -.99165361E+03  d E =-.991654E+03  mag=    17.0000
   9 F= -.99172298E+03 E0= -.99172298E+03  d E =-.991723E+03  mag=    17.0000
  10 F= -.99172001E+03 E0= -.99172001E+03  d E =-.991720E+03  mag=    17.0000
  11 F= -.99173102E+03 E0= -.99173102E+03  d E =-.991731E+03  mag=    17.0000
  12 F= -.99171894E+03 E0= -.99171894E+03  d E =-.991719E+03  mag=    17.0000
  13 F= -.99173202E+03 E0= -.99173202E+03  d E =-.991732E+03  mag=    17.0000
  14 F= -.99082070E+03 E0= -.99082070E+03  d E =-.990821E+03  mag=    17.0000
  15 F= -.99172068E+03 E0= -.99172068E+03  d E =-.991721E+03  mag=    17.0000
  16 F= -.99172567E+03 E0= -.99172567E+03  d E =-.991726E+03  mag=    17.0000
  17 F= -.99174313E+03 E0= -.99174313E+03  d E =-.991743E+03  mag=    17.0000
  18 F= -.99175567E+03 E0= -.99175567E+03  d E =-.991756E+03  mag=    17.0000
  19 F= -.99176364E+03 E0= -.99176364E+03  d E =-.991764E+03  mag=    17.0000
  20 F= -.99177082E+03 E0= -.99177082E+03  d E =-.991771E+03  mag=    17.0000
  21 F= -.99177892E+03 E0= -.99177892E+03  d E =-.991779E+03  mag=    17.0000
  22 F= -.99171863E+03 E0= -.99171863E+03  d E =-.991719E+03  mag=    17.0000
  23 F= -.99180286E+03 E0= -.99180286E+03  d E =-.991803E+03  mag=    17.0000
  24 F= -.99180889E+03 E0= -.99180889E+03  d E =-.991809E+03  mag=    17.0000
  25 F= -.99185307E+03 E0= -.99185307E+03  d E =-.991853E+03  mag=    17.0000
  26 F= -.99188924E+03 E0= -.99188924E+03  d E =-.991889E+03  mag=    17.0000
  27 F= -.99189536E+03 E0= -.99189536E+03  d E =-.991895E+03  mag=    17.0000
  28 F= -.99190082E+03 E0= -.99190082E+03  d E =-.991901E+03  mag=    17.0000
  29 F= -.99190505E+03 E0= -.99190505E+03  d E =-.991905E+03  mag=    17.0000
  30 F= -.99189374E+03 E0= -.99189374E+03  d E =-.991894E+03  mag=    17.0000
  31 F= -.99190763E+03 E0= -.99190763E+03  d E =-.991908E+03  mag=    17.0000
  32 F= -.99190495E+03 E0= -.99190495E+03  d E =-.991905E+03  mag=    17.0000
  33 F= -.99190980E+03 E0= -.99190980E+03  d E =-.991910E+03  mag=    17.0000
  34 F= -.99185194E+03 E0= -.99185194E+03  d E =-.991852E+03  mag=    17.0000
  35 F= -.99190914E+03 E0= -.99190914E+03  d E =-.991909E+03  mag=    17.0000
  36 F= -.99188972E+03 E0= -.99188972E+03  d E =-.991890E+03  mag=    17.0000
   1 F= -.99189068E+03 E0= -.99189068E+03  d E =-.181387E-18  mag=    17.0000
   1 F= -.99191029E+03 E0= -.99191029E+03  d E =-.196539E-21  mag=    17.0000

       N       E                     dE             d eps       ncg     rms          rms(c)
DAV:   1    -0.991910276023E+03   -0.99191E+03   -0.37716E-04  1032   0.419E-02    0.183E-02
DAV:   2    -0.991910284885E+03   -0.88619E-05   -0.91352E-05   960   0.255E-02    0.148E-02
DAV:   3    -0.991910289021E+03   -0.41355E-05   -0.37649E-05   960   0.175E-02
   1 F= -.99191029E+03 E0= -.99191029E+03  d E =-.196539E-21  mag=    17.0000

  free  energy   TOTEN  =      -991.91028902 eV
  energy  without entropy=     -991.91028902  energy(sigma->0) =     -991.91028902
```

At this charge every ion could keep its nominal one. It started from PET-MAD's structure, slightly shaken. In 39 steps F fell by 0.80 eV, E0 ended at −991.9103 eV, and the largest force ended at 0.102 eV/Å. The cell's moment is 17.00 μB, against 22.00 without the defect. The relaxation and the second sampling of k took 217 min of wall time on 16 CPU cores.

Its atoms are F 1 to 88, Ti 89 to 92, Mn 93 to 99, Fe 100 to 103, Zr 104 to 107 and Sn 108 to 112. These are the relaxed atoms nearest to the defect, and any others that moved far, with the moments that VASP found in their spheres.

| Atom | From the defect (Å) | Offset x, y, z (Å) | Moved (Å) | Moment (μB) |
|---|---|---|---|---|
| Mn99 (the defect's) | 0.00 | 0.00 0.00 0.00 | 0.13 | −3.89 |
| F67 | 1.76 | 0.12 −0.06 −1.76 | 0.26 | 0.03 |
| F85 | 1.91 | −0.44 −1.86 0.04 | 0.08 | 0.00 |
| F82 | 1.92 | −0.17 0.01 1.92 | 0.07 | −0.06 |
| F52 | 1.94 | 0.26 1.92 0.07 | 0.05 | −0.01 |
| F22 | 2.09 | −2.06 0.34 −0.14 | 0.06 | −0.01 |
| F88 | 2.12 | 2.06 −0.26 0.40 | 0.11 | −0.02 |
| F33 | 3.41 | 2.01 −2.74 −0.26 | 0.07 | −0.01 |
| F24 | 3.50 | −1.82 1.97 −2.25 | 0.07 | 0.00 |
| F46 | 3.54 | 1.73 1.92 −2.42 | 0.02 | −0.04 |
| F27 | 3.54 | −2.05 2.85 0.49 | 0.06 | 0.00 |
| F18 | 3.56 | 0.80 −2.87 1.95 | 0.09 | 0.00 |
| F57 | 3.65 | −1.90 −2.00 −2.39 | 0.15 | 0.00 |
| Mn96 | 3.79 | 3.79 −0.01 0.01 | 0.06 | 2.98 |

VASP's levels round the last filled one were these, in eV.

```
 spin component 1
 k-point     1 :       0.2300    0.2700   -0.2080
  band No.  band energies     occupation
    452      -1.1936      1.00000
    453      -1.1308      1.00000
    454      -1.0663      1.00000
    455      -1.0375      1.00000
    456      -0.9854      1.00000
    457      -0.9242      1.00000
    458       0.4611      0.00000
    459       1.1906      0.00000
    460       1.2518      0.00000
    461       1.2904      0.00000
    462       1.6158      0.00000
    463       1.6607      0.00000
 spin component 2
 k-point     1 :       0.2300    0.2700   -0.2080
  band No.  band energies     occupation
    435      -1.3528      1.00000
    436      -1.2670      1.00000
    437      -1.2167      1.00000
    438      -1.1764      1.00000
    439      -1.0863      1.00000
    440      -0.9719      1.00000
    441       2.1358      0.00000
    442       2.2263      0.00000
    443       2.4813      0.00000
    444       2.5693      0.00000
    445       2.5896      0.00000
    446       2.6174      0.00000
```

The mean potential at the atoms differs from the perfect cell's so that +0.138 eV is added to each, and the perfect cell's highest filled level, −0.296 eV, is taken away. The shares are from VASP's projections on the atoms.

| Spin | Band | Level (eV) | Filling | Atoms spanned | Largest shares |
|---|---|---|---|---|---|
| up | 457 | −0.49 | 1.00 | 8.1 | F35 25%, Mn94 15%, Mn95 12% |
| up | 458 | 0.89 | 0.00 | 2.5 | Mn97 62%, F72 11%, F48 5% |
| down | 440 | −0.54 | 1.00 | 2.2 | F67 64%, F46 14%, Mn99 11% |
| down | 441 | 2.57 | 0.00 | 2.3 | Mn99 65%, F67 13%, F82 4% |

E_defect − E_perfect = −991.9103 − (−1004.5352) = 12.625 eV.

With the second sampling of k the same atoms gave this.

```
   1 F= -.99191685E+03 E0= -.99191685E+03  d E =-.678888E-21  mag=    17.0000
```

There the difference is −991.9168 − (−1004.5480) = 12.631 eV. The error bar is √(0.006² + 0.001²), which is rounded to 0.01 eV.

Against the pure elements, with E_F = 0, E_f = 12.625 − (−11.880) + (−24.338) = 0.17 ± 0.01 eV. It becomes 0.17 − (−11.29) + (−11.72) = −0.26 eV when fixed by the rival phases.

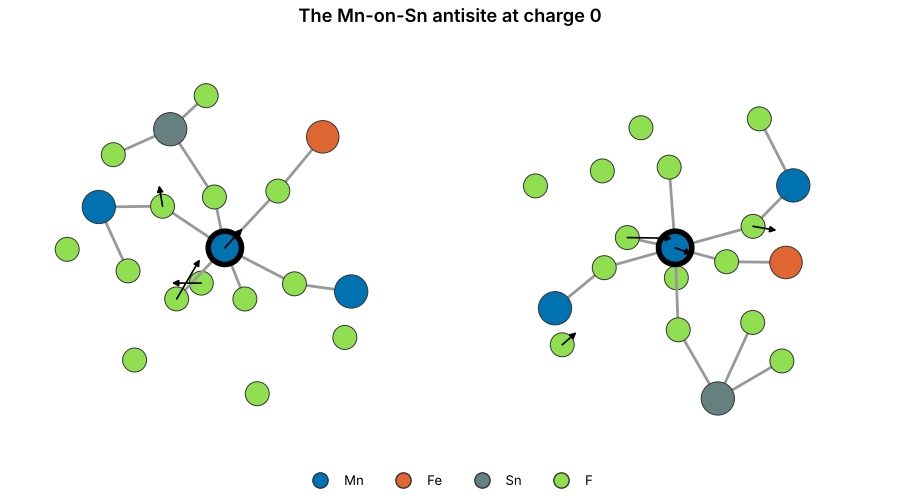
The relaxed atoms within 3.9 Å of the Mn-on-Sn antisite at charge 0, in two views. The defect's own atom has a thick black ring. An arrow starts at an atom's new place and shows the move that brought it there, 5 times enlarged, where that is over 0.1 Å.

##### Charge −1

VASP printed this energy after each step of the relaxation, in eV, and then these last iterations.

```
   1 F= -.99074294E+03 E0= -.99074294E+03  d E =-.332421E-48  mag=    17.9996
   1 F= -.99212447E+03 E0= -.99212447E+03  d E =-.992124E+03  mag=    17.9995
   2 F= -.99195105E+03 E0= -.99195105E+03  d E =-.991951E+03  mag=    17.9995
   3 F= -.99221836E+03 E0= -.99221836E+03  d E =-.992218E+03  mag=    17.9989
   4 F= -.99225123E+03 E0= -.99225123E+03  d E =-.992251E+03  mag=    18.0004
   5 F= -.99226396E+03 E0= -.99226396E+03  d E =-.992264E+03  mag=    17.9998
   6 F= -.99226456E+03 E0= -.99226456E+03  d E =-.992265E+03  mag=    18.0000
   7 F= -.99226549E+03 E0= -.99226549E+03  d E =-.992265E+03  mag=    18.0000
   8 F= -.99226485E+03 E0= -.99226485E+03  d E =-.992265E+03  mag=    18.0000
   9 F= -.99226541E+03 E0= -.99226541E+03  d E =-.992265E+03  mag=    17.9998
  10 F= -.99226606E+03 E0= -.99226606E+03  d E =-.992266E+03  mag=    18.0001
  11 F= -.99226413E+03 E0= -.99226413E+03  d E =-.992264E+03  mag=    18.0002
  12 F= -.99226630E+03 E0= -.99226630E+03  d E =-.992266E+03  mag=    17.9999
   1 F= -.99226676E+03 E0= -.99226676E+03  d E =-.455263E-68  mag=    18.0000

       N       E                     dE             d eps       ncg     rms          rms(c)
...
DAV:   9    -0.992268905236E+03    0.17632E-02   -0.39520E-03  2192   0.277E-01    0.139E-01
DAV:  10    -0.992268170852E+03    0.73438E-03   -0.53429E-03  2184   0.243E-01    0.160E-01
DAV:  11    -0.992267620223E+03    0.55063E-03   -0.67375E-04  1328   0.119E-01    0.778E-02
DAV:  12    -0.992266996589E+03    0.62363E-03   -0.80523E-04  1448   0.160E-01    0.698E-02
DAV:  13    -0.992266741067E+03    0.25552E-03   -0.90937E-04  1448   0.149E-01    0.535E-02
DAV:  14    -0.992266763169E+03   -0.22103E-04   -0.15125E-03  1728   0.101E-01
   1 F= -.99226676E+03 E0= -.99226676E+03  d E =-.455263E-68  mag=    18.0000

  free  energy   TOTEN  =      -992.26676317 eV
  energy  without entropy=     -992.26676317  energy(sigma->0) =     -992.26676317
```

It has 1 electron more than the nominal charges would give. It started from the perfect crystal's positions, with the bonds round one or two ions bent to hold the extra charge, slightly shaken. In 14 steps F fell by 1.52 eV, E0 ended at −992.2668 eV, and the largest force ended at 0.129 eV/Å. The cell's moment is 18.00 μB, against 22.00 without the defect. The relaxation and the second sampling of k took 80 min of wall time on 16 CPU cores.

Its atoms are F 1 to 88, Ti 89 to 92, Mn 93 to 99, Fe 100 to 103, Zr 104 to 107 and Sn 108 to 112. These are the relaxed atoms nearest to the defect, and any others that moved far, with the moments that VASP found in their spheres.

| Atom | From the defect (Å) | Offset x, y, z (Å) | Moved (Å) | Moment (μB) |
|---|---|---|---|---|
| Mn99 (the defect's) | 0.00 | 0.00 0.00 0.00 | 0.12 | −3.89 |
| F67 | 1.76 | 0.10 −0.03 −1.75 | 0.26 | 0.03 |
| F85 | 1.91 | −0.44 −1.86 0.02 | 0.06 | 0.00 |
| F82 | 1.92 | −0.17 0.00 1.92 | 0.06 | −0.06 |
| F52 | 1.94 | 0.26 1.92 0.09 | 0.07 | 0.00 |
| F22 | 2.10 | −2.06 0.33 −0.15 | 0.07 | −0.01 |
| F88 | 2.12 | 2.07 −0.26 0.39 | 0.10 | −0.02 |
| F33 | 3.41 | 2.01 −2.75 −0.24 | 0.06 | 0.00 |
| F24 | 3.50 | −1.87 1.95 −2.23 | 0.04 | 0.00 |
| F18 | 3.54 | 0.78 −2.85 1.94 | 0.06 | 0.00 |
| F27 | 3.54 | −2.05 2.84 0.51 | 0.08 | 0.00 |
| F46 | 3.55 | 1.76 1.92 −2.41 | 0.02 | −0.04 |
| F57 | 3.71 | −2.05 −2.01 −2.36 | 0.03 | 0.00 |
| F79 | 3.79 | 2.03 −1.92 −2.57 | 0.01 | −0.04 |

VASP's levels round the last filled one were these, in eV.

```
 spin component 1
 k-point     1 :       0.2300    0.2700   -0.2080
  band No.  band energies     occupation
    453      -1.0357      1.00000
    454      -0.9490      1.00000
    455      -0.9244      1.00000
    456      -0.8832      1.00000
    457      -0.7781      1.00000
    458      -0.5080      1.00000
    459       1.0695      0.00000
    460       1.1666      0.00000
    461       1.5227      0.00000
    462       1.5660      0.00000
    463       1.9407      0.00000
    464       2.0584      0.00000
 spin component 2
 k-point     1 :       0.2300    0.2700   -0.2080
  band No.  band energies     occupation
    435      -1.3545      1.00000
    436      -1.3405      1.00000
    437      -1.3009      1.00000
    438      -1.1929      1.00000
    439      -1.0445      1.00000
    440      -0.9874      1.00000
    441       2.0753      0.00000
    442       2.5840      0.00000
    443       2.6108      0.00000
    444       2.6270      0.00000
    445       2.6517      0.00000
    446       2.6725      0.00000
```

The mean potential at the atoms differs from the perfect cell's so that +0.077 eV is added to each, and the perfect cell's highest filled level, −0.296 eV, is taken away. The shares are from VASP's projections on the atoms.

| Spin | Band | Level (eV) | Filling | Atoms spanned | Largest shares |
|---|---|---|---|---|---|
| up | 458 | −0.13 | 1.00 | 11.4 | Mn97 15%, Mn98 14%, Mn94 11% |
| up | 459 | 1.44 | 0.00 | 4.5 | Mn96 33%, Mn93 32%, F88 4% |
| down | 440 | −0.61 | 1.00 | 2.6 | F67 57%, F46 21%, Mn99 10% |
| down | 441 | 2.45 | 0.00 | 2.3 | Mn99 65%, F67 14%, F85 4% |

VASP's potentials at the atoms were these, in eV.

```
       1 -82.1416       2 -81.2897       3 -82.4460       4 -82.8618       5 -82.9491
       6 -82.9155       7 -82.4011       8 -83.2720       9 -82.4316      10 -82.6714
      11 -82.5114      12 -80.9897      13 -82.4711      14 -82.4144      15 -82.8654
      16 -82.1893      17 -82.8294      18 -82.4372      19 -83.0483      20 -82.5138
      21 -82.4559      22 -82.8277      23 -81.6902      24 -82.4689      25 -82.1558
      26 -82.8954      27 -82.4014      28 -81.7792      29 -82.8256      30 -82.6797
      31 -82.4847      32 -82.4795      33 -82.2170      34 -81.3866      35 -81.2614
      36 -81.1746      37 -82.9418      38 -83.0749      39 -82.8009      40 -82.5046
      41 -83.0316      42 -82.6052      43 -82.5039      44 -83.6389      45 -82.0908
      46 -81.2077      47 -82.3040      48 -82.8850      49 -83.0949      50 -82.9445
      51 -82.4534      52 -82.4975      53 -82.5074      54 -82.6417      55 -82.5169
      56 -81.0963      57 -82.4093      58 -82.4709      59 -82.9088      60 -82.2004
      61 -82.8814      62 -82.5728      63 -82.8761      64 -82.4674      65 -82.5028
      66 -83.4434      67 -81.1702      68 -82.5149      69 -82.2192      70 -82.8753
      71 -82.6127      72 -81.7531      73 -82.8374      74 -82.7720      75 -82.4723
      76 -82.4064      77 -82.3342      78 -81.5392      79 -81.1552      80 -81.2383
      81 -82.9145      82 -82.4202      83 -82.8360      84 -82.5550      85 -82.3733
      86 -82.6450      87 -82.4759      88 -82.8481      89 -62.5066      90 -62.5006
      91 -62.4803      92 -62.5514      93 -82.1510      94 -79.7860      95 -79.8802
      96 -82.1463      97 -79.6958      98 -79.8132      99 -79.9463     100 -56.9489
     101 -56.9544     102 -56.8195     103 -56.9256     104 -88.4044     105 -88.7103
     106 -88.4613     107 -88.7472     108-111.7960     109-111.4381     110-111.3590
     111-111.6275     112-111.5212
```

The point-charge model gives +0.200 eV for the images. Beyond 4.36 Å the 81 far atoms' potentials differ from the model's by +0.089 V, with a scatter of 0.092 V. So E_corr = 0.200 − (−1)(0.089) = +0.288 eV.

E_defect − E_perfect = −992.2668 − (−1004.5352) = 12.268 eV.

With the second sampling of k the same atoms gave this.

```
   1 F= -.99227957E+03 E0= -.99227957E+03  d E =-.114741E-18  mag=    18.0000
```

There the difference is −992.2796 − (−1004.5480) = 12.268 eV. The error bar is √(0.000² + 0.092² + 0.002²), which is rounded to 0.09 eV.

Against the pure elements, with E_F = 0, E_f = 12.268 + (0.288) − (−11.880) + (−24.338) + (−1)(−0.301) = 0.40 ± 0.09 eV. It becomes 0.40 − (−11.29) + (−11.72) = −0.03 eV when fixed by the rival phases.

##### Its transition levels

Its lowest states cross where E_F = (0.40 − (0.17))/1 = 0.23 eV, from 0 to −1.

#### The Fe vacancy, on site Fe2

##### Charge 0

VASP printed this energy after each step of the relaxation, in eV, and then these last iterations.

```
   1 F= -.97490473E+03 E0= -.97489910E+03  d E =-.112567E-01  mag=    17.2703
   1 F= -.97775659E+03 E0= -.97774968E+03  d E =-.977757E+03  mag=    17.0240
   2 F= -.97766085E+03 E0= -.97765407E+03  d E =-.977661E+03  mag=    16.8602
   3 F= -.97824316E+03 E0= -.97823668E+03  d E =-.978243E+03  mag=    16.8761
   4 F= -.97837872E+03 E0= -.97837181E+03  d E =-.978379E+03  mag=    16.9022
   5 F= -.97856984E+03 E0= -.97856303E+03  d E =-.978570E+03  mag=    16.7982
   6 F= -.97859661E+03 E0= -.97858962E+03  d E =-.978597E+03  mag=    16.7836
   7 F= -.97772079E+03 E0= -.97771356E+03  d E =-.977721E+03  mag=    16.7754
   8 F= -.97862590E+03 E0= -.97861875E+03  d E =-.978626E+03  mag=    16.6942
   9 F= -.97869237E+03 E0= -.97868525E+03  d E =-.978692E+03  mag=    16.6570
  10 F= -.97877523E+03 E0= -.97876813E+03  d E =-.978775E+03  mag=    16.7110
   1 F= -.97885767E+03 E0= -.97885075E+03  d E =-.138437E-01  mag=    16.6715
   1 F= -.97885728E+03 E0= -.97885022E+03  d E =-.141224E-01  mag=    16.6705
   1 F= -.97897432E+03 E0= -.97896728E+03  d E =-.978974E+03  mag=    16.6407
   2 F= -.97846692E+03 E0= -.97846000E+03  d E =-.978467E+03  mag=    16.6225
   3 F= -.97901031E+03 E0= -.97900327E+03  d E =-.979010E+03  mag=    16.6779
   4 F= -.97890612E+03 E0= -.97889914E+03  d E =-.978906E+03  mag=    16.7882
   5 F= -.97735412E+03 E0= -.97734796E+03  d E =-.977354E+03  mag=    16.8088
   6 F= -.97580668E+03 E0= -.97579977E+03  d E =-.975807E+03  mag=    16.6855
   7 F= -.97772914E+03 E0= -.97772211E+03  d E =-.977729E+03  mag=    16.6810
   8 F= -.97825790E+03 E0= -.97825212E+03  d E =-.978258E+03  mag=    16.5670
   9 F= -.97842112E+03 E0= -.97841573E+03  d E =-.978421E+03  mag=    16.5083
  10 F= -.97728256E+03 E0= -.97727684E+03  d E =-.977283E+03  mag=    16.4620
  11 F= -.97857210E+03 E0= -.97856593E+03  d E =-.978572E+03  mag=    16.5559
  12 F= -.97865223E+03 E0= -.97864642E+03  d E =-.978652E+03  mag=    16.5660
   1 F= -.97866362E+03 E0= -.97865744E+03  d E =-.123621E-01  mag=    16.5763
   1 F= -.97901585E+03 E0= -.97900949E+03  d E =-.127157E-01  mag=    16.6951

       N       E                     dE             d eps       ncg     rms          rms(c)
DAV:   1    -0.979027358339E+03   -0.97903E+03   -0.15890E-02  1320   0.132E-01    0.105E+01
DAV:   2    -0.979029597655E+03   -0.22393E-02   -0.98912E-03  1560   0.208E-01    0.937E+00
DAV:   3    -0.979017548804E+03    0.12049E-01   -0.16774E-03  1140   0.117E-01    0.237E+00
DAV:   4    -0.979015851163E+03    0.16976E-02   -0.57464E-03  1290   0.132E-01
   1 F= -.97901585E+03 E0= -.97900949E+03  d E =-.127157E-01  mag=    16.6951

  free  energy   TOTEN  =      -979.01585116 eV
  energy  without entropy=     -979.00313542  energy(sigma->0) =     -979.00949329
```

It started from PET-MAD's structure, with the bonds round one or two ions bent to hold the extra charge, slightly shaken. In 27 steps F fell by 4.11 eV, E0 ended at −979.0095 eV, and the largest force ended at 0.499 eV/Å. The cell's moment is 16.27 μB, against 22.00 without the defect. The last 15 of those steps, a run of their own, and the second sampling of k took 189 min of wall time on 60 CPU cores.

Its atoms are F 1 to 88, Ti 89 to 92, Mn 93 to 98, Fe 99 to 101, Zr 102 to 105 and Sn 106 to 111. These are the relaxed atoms nearest to the defect, and any others that moved far, with the moments that VASP found in their spheres.

| Atom | From the defect (Å) | Offset x, y, z (Å) | Moved (Å) | Moment (μB) |
|---|---|---|---|---|
| F64 | 2.01 | −0.32 −1.94 −0.42 | 0.10 | 0.00 |
| F51 | 2.03 | 1.94 −0.49 0.37 | 0.36 | 0.32 |
| F54 | 2.06 | −0.33 −0.28 2.01 | 0.16 | 0.00 |
| F75 | 2.08 | 0.57 1.99 0.24 | 0.22 | 0.00 |
| F73 | 2.12 | 0.29 0.11 −2.10 | 0.17 | −0.01 |
| F76 | 2.16 | −2.12 0.23 −0.32 | 0.23 | −0.11 |
| F36 | 3.08 | 1.59 −2.23 1.41 | 0.50 | 0.48 |
| F84 | 3.35 | −0.63 2.68 −1.90 | 0.11 | 0.00 |
| F87 | 3.64 | −1.87 3.03 0.77 | 0.22 | 0.01 |
| Zr102 | 3.65 | 0.37 −3.63 0.10 | 0.21 | −0.01 |
| Mn97 | 3.74 | −0.13 −0.13 3.74 | 0.03 | 3.00 |
| Zr105 | 3.75 | −0.07 3.75 −0.06 | 0.15 | 0.00 |
| Fe99 | 3.79 | 3.78 −0.03 0.15 | 0.09 | −4.50 |
| Mn96 | 3.80 | 0.00 −0.19 −3.79 | 0.05 | 2.93 |
| F9 | 4.52 | −0.16 −4.00 2.09 | 0.45 | 0.01 |

VASP's levels round the last filled one were these, in eV.

```
 spin component 1
 k-point     1 :       0.2300    0.2700   -0.2080
  band No.  band energies     occupation
    448      -1.3809      1.00000
    449      -1.3353      1.00000
    450      -1.3057      1.00000
    451      -1.2109      1.00000
    452      -1.1497      1.00000
    453      -1.0661      0.76910
    454      -1.0509      0.36695
    455       0.5207      0.00000
    456       0.5350      0.00000
    457       0.8679      0.00000
    458       1.2149      0.00000
    459       1.3823      0.00000
 spin component 2
 k-point     1 :       0.2300    0.2700   -0.2080
  band No.  band energies     occupation
    432      -1.4921      1.00000
    433      -1.4469      1.00000
    434      -1.3774      1.00000
    435      -1.3487      1.00000
    436      -1.2822      1.00000
    437      -1.0712      0.86394
    438       0.3279      0.00000
    439       2.0996      0.00000
    440       2.3615      0.00000
    441       2.5068      0.00000
    442       2.5219      0.00000
    443       2.5434      0.00000
```

The mean potential at the atoms differs from the perfect cell's so that +0.220 eV is added to each, and the perfect cell's highest filled level, −0.296 eV, is taken away. The shares are from VASP's projections on the atoms.

| Spin | Band | Level (eV) | Filling | Atoms spanned | Largest shares |
|---|---|---|---|---|---|
| up | 453 | −0.55 | 0.77 | 10.8 | F79 15%, Mn94 14%, F45 14% |
| up | 454 | −0.53 | 0.37 | 12 | F79 15%, F45 13%, Mn94 13% |
| down | 437 | −0.55 | 0.86 | 3.7 | F76 44%, Fe101 24%, F25 12% |
| down | 438 | 0.84 | 0.00 | 2.3 | F36 50%, F51 44% |

The orbital that holds the hole, or part of it, spans 10.8 atoms and lies near the valence band's edge, so the hole has gone to the band. From this start the defect doesn't localise that carrier, so this isn't counted as a charge state of its own. The carrier is taken as free, which leaves out any weaker binding.

##### Charge −1

VASP printed this energy after each step of the relaxation, in eV, and then these last iterations.

```
   1 F= -.97765020E+03 E0= -.97764456E+03  d E =-.112807E-01  mag=    18.0027
   1 F= -.97858898E+03 E0= -.97858237E+03  d E =-.978589E+03  mag=    17.4354
   2 F= -.97297038E+03 E0= -.97296420E+03  d E =-.972970E+03  mag=    16.0005
   3 F= -.97808776E+03 E0= -.97808229E+03  d E =-.978088E+03  mag=    16.8980
   4 F= -.97883530E+03 E0= -.97883345E+03  d E =-.978835E+03  mag=    17.0855
   5 F= -.97901454E+03 E0= -.97901135E+03  d E =-.979015E+03  mag=    16.7144
   6 F= -.97889811E+03 E0= -.97889295E+03  d E =-.978898E+03  mag=    16.3270
   7 F= -.97927384E+03 E0= -.97926953E+03  d E =-.979274E+03  mag=    16.5383
   8 F= -.97926497E+03 E0= -.97926008E+03  d E =-.979265E+03  mag=    16.4117
   9 F= -.97941142E+03 E0= -.97940716E+03  d E =-.979411E+03  mag=    16.5538
  10 F= -.97947366E+03 E0= -.97947036E+03  d E =-.979474E+03  mag=    16.6987
  11 F= -.97962090E+03 E0= -.97961809E+03  d E =-.979621E+03  mag=    16.7626
  12 F= -.97838466E+03 E0= -.97838466E+03  d E =-.978385E+03  mag=    17.0000
  13 F= -.97964611E+03 E0= -.97964527E+03  d E =-.979646E+03  mag=    16.9493
  14 F= -.97940673E+03 E0= -.97940673E+03  d E =-.979407E+03  mag=    17.0000
  15 F= -.97966797E+03 E0= -.97966797E+03  d E =-.979668E+03  mag=    16.9999
  16 F= -.97959131E+03 E0= -.97959131E+03  d E =-.979591E+03  mag=    17.0000
  17 F= -.97970033E+03 E0= -.97970033E+03  d E =-.979700E+03  mag=    17.0000
  18 F= -.97971369E+03 E0= -.97971369E+03  d E =-.979714E+03  mag=    17.0000
  19 F= -.97974067E+03 E0= -.97974067E+03  d E =-.979741E+03  mag=    17.0000
  20 F= -.97976600E+03 E0= -.97976600E+03  d E =-.979766E+03  mag=    17.0000
  21 F= -.97978163E+03 E0= -.97978163E+03  d E =-.979782E+03  mag=    17.0000
  22 F= -.97981278E+03 E0= -.97981278E+03  d E =-.979813E+03  mag=    17.0000
  23 F= -.97983399E+03 E0= -.97983399E+03  d E =-.979834E+03  mag=    17.0000
  24 F= -.97987260E+03 E0= -.97987260E+03  d E =-.979873E+03  mag=    17.0000
  25 F= -.97988519E+03 E0= -.97988519E+03  d E =-.979885E+03  mag=    17.0000
  26 F= -.97996259E+03 E0= -.97996259E+03  d E =-.979963E+03  mag=    17.0000
   1 F= -.97996446E+03 E0= -.97996446E+03  d E =-.120558E-41  mag=    17.0000
   1 F= -.97996454E+03 E0= -.97996454E+03  d E =-.178106E-53  mag=    17.0013
   1 F= -.98001161E+03 E0= -.98001161E+03  d E =-.980012E+03  mag=    16.9983
   2 F= -.98005485E+03 E0= -.98005485E+03  d E =-.980055E+03  mag=    16.9999
   3 F= -.98006391E+03 E0= -.98006391E+03  d E =-.980064E+03  mag=    17.0008
   4 F= -.98007078E+03 E0= -.98007078E+03  d E =-.980071E+03  mag=    17.0007
   5 F= -.98007365E+03 E0= -.98007365E+03  d E =-.980074E+03  mag=    17.0011
   6 F= -.98007496E+03 E0= -.98007496E+03  d E =-.980075E+03  mag=    16.9992
   7 F= -.98007458E+03 E0= -.98007458E+03  d E =-.980075E+03  mag=    17.0003
   8 F= -.98007570E+03 E0= -.98007570E+03  d E =-.980076E+03  mag=    16.9998
   9 F= -.98007382E+03 E0= -.98007382E+03  d E =-.980074E+03  mag=    17.0001
  10 F= -.98007569E+03 E0= -.98007569E+03  d E =-.980076E+03  mag=    17.0004
  11 F= -.98006250E+03 E0= -.98006250E+03  d E =-.980063E+03  mag=    17.0002
  12 F= -.98007710E+03 E0= -.98007710E+03  d E =-.980077E+03  mag=    16.9993
   1 F= -.98007839E+03 E0= -.98007839E+03  d E =-.213888E-68  mag=    17.0000

       N       E                     dE             d eps       ncg     rms          rms(c)
...
DAV:   5    -0.980090352361E+03    0.15545E-01   -0.16928E-01  2384   0.111E+00    0.750E-01
DAV:   6    -0.980088651593E+03    0.17008E-02   -0.23837E-02  2608   0.370E-01    0.621E-01
DAV:   7    -0.980082275292E+03    0.63763E-02   -0.10875E-02  2104   0.344E-01    0.367E-01
DAV:   8    -0.980079751200E+03    0.25241E-02   -0.10288E-02  2696   0.328E-01    0.228E-01
DAV:   9    -0.980078597089E+03    0.11541E-02   -0.34994E-03  2416   0.248E-01    0.180E-01
DAV:  10    -0.980078387948E+03    0.20914E-03   -0.13939E-03  1736   0.103E-01
   1 F= -.98007839E+03 E0= -.98007839E+03  d E =-.213888E-68  mag=    17.0000

  free  energy   TOTEN  =      -980.07838795 eV
  energy  without entropy=     -980.07838795  energy(sigma->0) =     -980.07838795
```

It has 1 hole more than the nominal charges would give. It started from the perfect crystal's positions, with the bonds round one or two ions bent to hold the extra charge, slightly shaken. In 42 steps F fell by 2.43 eV, E0 ended at −980.0784 eV, and the largest force ended at 0.121 eV/Å. The cell's moment is 17.00 μB, against 22.00 without the defect. The last 14 of those steps, a run of their own, and the second sampling of k took 51 min of wall time on 16 CPU cores.

Its atoms are F 1 to 88, Ti 89 to 92, Mn 93 to 98, Fe 99 to 101, Zr 102 to 105 and Sn 106 to 111. These are the relaxed atoms nearest to the defect, and any others that moved far, with the moments that VASP found in their spheres.

| Atom | From the defect (Å) | Offset x, y, z (Å) | Moved (Å) | Moment (μB) |
|---|---|---|---|---|
| F64 | 2.00 | −0.33 −1.94 −0.35 | 0.10 | 0.00 |
| F51 | 2.06 | 1.96 −0.54 0.37 | 0.40 | 0.30 |
| F54 | 2.09 | −0.34 −0.32 2.04 | 0.19 | 0.04 |
| F75 | 2.10 | 0.59 2.00 0.25 | 0.25 | 0.00 |
| F73 | 2.12 | 0.27 0.09 −2.10 | 0.18 | 0.04 |
| F76 | 2.15 | −2.10 0.24 −0.42 | 0.27 | −0.23 |
| F36 | 3.08 | 1.62 −2.24 1.36 | 0.53 | 0.50 |
| F84 | 3.33 | −0.65 2.68 −1.88 | 0.12 | 0.00 |
| Zr102 | 3.66 | 0.34 −3.65 0.09 | 0.21 | −0.01 |
| F87 | 3.68 | −1.88 3.06 0.81 | 0.26 | 0.01 |
| Zr105 | 3.75 | −0.08 3.75 −0.02 | 0.15 | 0.00 |
| Mn97 | 3.77 | −0.15 −0.15 3.77 | 0.04 | 2.96 |
| Fe99 | 3.79 | 3.78 −0.04 0.17 | 0.11 | −4.50 |
| Fe101 | 3.80 | −3.79 0.09 0.02 | 0.09 | −4.46 |
| F9 | 4.46 | −0.19 −3.94 2.09 | 0.51 | 0.01 |

VASP's levels round the last filled one were these, in eV.

```
 spin component 1
 k-point     1 :       0.2300    0.2700   -0.2080
  band No.  band energies     occupation
    449      -1.1606      1.00000
    450      -1.1359      1.00000
    451      -1.0438      1.00000
    452      -1.0237      1.00000
    453      -0.9794      1.00000
    454      -0.8945      1.00000
    455       0.5500      0.00000
    456       0.7744      0.00000
    457       0.9245      0.00000
    458       1.2505      0.00000
    459       1.5996      0.00000
    460       1.7782      0.00000
 spin component 2
 k-point     1 :       0.2300    0.2700   -0.2080
  band No.  band energies     occupation
    432      -1.3326      1.00000
    433      -1.3064      1.00000
    434      -1.2880      1.00000
    435      -1.1222      1.00000
    436      -1.0596      1.00000
    437      -0.8410      1.00000
    438       0.4755      0.00000
    439       2.1722      0.00000
    440       2.3810      0.00000
    441       2.5469      0.00000
    442       2.5665      0.00000
    443       2.5819      0.00000
```

The mean potential at the atoms differs from the perfect cell's so that +0.169 eV is added to each, and the perfect cell's highest filled level, −0.296 eV, is taken away. The shares are from VASP's projections on the atoms.

| Spin | Band | Level (eV) | Filling | Atoms spanned | Largest shares |
|---|---|---|---|---|---|
| up | 454 | −0.43 | 1.00 | 1.9 | F76 72%, F25 10%, Fe101 5% |
| up | 455 | 1.02 | 0.00 | 2.2 | Mn93 66%, F22 7%, F44 7% |
| down | 437 | −0.38 | 1.00 | 3 | F76 52%, Fe101 24%, F25 10% |
| down | 438 | 0.94 | 0.00 | 2.3 | F36 51%, F51 42% |

VASP's potentials at the atoms were these, in eV.

```
       1 -82.4294       2 -81.5323       3 -82.6468       4 -83.2509       5 -83.1642
       6 -83.2899       7 -82.0753       8 -83.3498       9 -82.9480      10 -82.7508
      11 -82.6806      12 -81.2398      13 -82.6608      14 -82.1146      15 -83.3193
      16 -82.1306      17 -83.3870      18 -82.5363      19 -83.2282      20 -82.2576
      21 -82.2293      22 -83.6864      23 -81.8162      24 -82.9215      25 -81.7211
      26 -83.1610      27 -82.6517      28 -82.0957      29 -82.9718      30 -83.0569
      31 -82.2804      32 -82.2129      33 -82.4661      34 -81.7345      35 -81.4209
      36 -82.3406      37 -83.1848      38 -83.1199      39 -83.2225      40 -82.5952
      41 -83.1671      42 -82.7728      43 -82.3632      44 -83.9011      45 -81.4351
      46 -81.5925      47 -82.7105      48 -83.4514      49 -83.0641      50 -83.2089
      51 -82.2060      52 -83.3909      53 -82.6112      54 -81.3776      55 -82.5108
      56 -81.1123      57 -82.6598      58 -81.9542      59 -83.2750      60 -81.8596
      61 -83.1903      62 -82.3732      63 -83.0523      64 -80.9795      65 -82.2243
      66 -83.5398      67 -81.8415      68 -82.6705      69 -81.9851      70 -83.5236
      71 -82.6361      72 -82.8993      73 -81.3982      74 -82.8687      75 -80.9007
      76 -80.5323      77 -82.2356      78 -81.6362      79 -81.4788      80 -81.2627
      81 -83.4068      82 -82.9457      83 -83.0832      84 -82.0967      85 -83.1789
      86 -82.4800      87 -82.1231      88 -83.6532      89 -62.8526      90 -63.0649
      91 -62.9145      92 -62.8431      93 -82.5545      94 -80.0254      95 -80.1937
      96 -81.9376      97 -81.9168      98 -80.3894      99 -56.7981     100 -56.8213
     101 -56.0132     102 -88.1389     103 -88.6088     104 -88.3324     105 -88.0630
     106-111.9173     107-111.6767     108-111.5838     109-111.8952     110-111.6735
     111-111.4478
```

Mn97, 3.8 Å away, lies 2.3 V from the far atoms' median, and its moment has gone from 3.89 to 2.96 μB, so it holds a carrier. So the alignment leaves out F17, F70 and F79.

The point-charge model gives +0.200 eV for the images. Beyond 4.36 Å the 83 remaining far atoms' potentials differ from the model's by +0.169 V, with a scatter of 0.273 V. So E_corr = 0.200 − (−1)(0.169) = +0.368 eV.

E_defect − E_perfect = −980.0784 − (−1004.5352) = 24.457 eV.

With the second sampling of k the same atoms gave this.

```
   1 F= -.98008698E+03 E0= -.98008698E+03  d E =-.534548E-33  mag=    16.9997
```

There the difference is −980.0870 − (−1004.5480) = 24.461 eV. The error bar is √(0.004² + 0.273² + 0.003²), which is rounded to 0.27 eV.

Against the pure elements, with E_F = 0, E_f = 24.457 + (0.368) + (−11.381) + (−1)(−0.301) = 13.75 ± 0.27 eV. It becomes 13.75 + (−10.96) = 2.79 eV when fixed by the rival phases.

##### Charge −2

VASP printed this energy after each step of the relaxation, in eV, and then these last iterations.

```
   1 F= -.97820108E+03 E0= -.97819472E+03  d E =-.127179E-01  mag=    17.7030
   1 F= -.97946672E+03 E0= -.97946149E+03  d E =-.979467E+03  mag=    16.6983
   2 F= -.97983291E+03 E0= -.97982861E+03  d E =-.979833E+03  mag=    16.4609
   3 F= -.97953922E+03 E0= -.97953584E+03  d E =-.979539E+03  mag=    16.3117
   4 F= -.97998460E+03 E0= -.97998130E+03  d E =-.979985E+03  mag=    16.2996
   5 F= -.97992023E+03 E0= -.97991809E+03  d E =-.979920E+03  mag=    16.1638
   6 F= -.98003507E+03 E0= -.98003300E+03  d E =-.980035E+03  mag=    16.1564
   7 F= -.98006715E+03 E0= -.98006709E+03  d E =-.980067E+03  mag=    16.0000
   8 F= -.98008966E+03 E0= -.98008966E+03  d E =-.980090E+03  mag=    16.0000
   9 F= -.98021967E+03 E0= -.98021967E+03  d E =-.980220E+03  mag=    16.0000
  10 F= -.98030205E+03 E0= -.98030205E+03  d E =-.980302E+03  mag=    16.0000
  11 F= -.98044674E+03 E0= -.98044674E+03  d E =-.980447E+03  mag=    16.0000
  12 F= -.98044781E+03 E0= -.98044781E+03  d E =-.980448E+03  mag=    16.0000
  13 F= -.98047650E+03 E0= -.98047650E+03  d E =-.980476E+03  mag=    16.0000
  14 F= -.98048290E+03 E0= -.98048290E+03  d E =-.980483E+03  mag=    16.0000
   1 F= -.98048341E+03 E0= -.98048341E+03  d E =-.824757E-35  mag=    16.0000
   1 F= -.98048339E+03 E0= -.98048339E+03  d E =-.909691E-39  mag=    16.0000
   1 F= -.98049703E+03 E0= -.98049703E+03  d E =-.980497E+03  mag=    16.0000
   2 F= -.98050772E+03 E0= -.98050772E+03  d E =-.980508E+03  mag=    16.0000
   3 F= -.98051391E+03 E0= -.98051391E+03  d E =-.980514E+03  mag=    16.0000
   4 F= -.98051021E+03 E0= -.98051021E+03  d E =-.980510E+03  mag=    16.0000
   5 F= -.98052255E+03 E0= -.98052255E+03  d E =-.980523E+03  mag=    16.0000
   6 F= -.98052230E+03 E0= -.98052230E+03  d E =-.980522E+03  mag=    16.0000
   7 F= -.98052523E+03 E0= -.98052523E+03  d E =-.980525E+03  mag=    16.0000
   8 F= -.98052608E+03 E0= -.98052608E+03  d E =-.980526E+03  mag=    16.0000
   9 F= -.98052585E+03 E0= -.98052585E+03  d E =-.980526E+03  mag=    16.0000
  10 F= -.98052639E+03 E0= -.98052639E+03  d E =-.980526E+03  mag=    16.0000
  11 F= -.98052512E+03 E0= -.98052512E+03  d E =-.980525E+03  mag=    16.0000
  12 F= -.98052719E+03 E0= -.98052719E+03  d E =-.980527E+03  mag=    16.0000
   1 F= -.98052747E+03 E0= -.98052747E+03  d E =-.196909E-27  mag=    16.0000

       N       E                     dE             d eps       ncg     rms          rms(c)
...
DAV:   9    -0.980530960190E+03    0.27706E-02   -0.48958E-03  2496   0.350E-01    0.173E-01
DAV:  10    -0.980529394879E+03    0.15653E-02   -0.42482E-03  2504   0.306E-01    0.123E-01
DAV:  11    -0.980528030238E+03    0.13646E-02   -0.77516E-04  1432   0.309E-01    0.799E-02
DAV:  12    -0.980527448378E+03    0.58186E-03   -0.25806E-03  2104   0.262E-01    0.794E-02
DAV:  13    -0.980527581439E+03   -0.13306E-03   -0.24472E-03  1848   0.117E-01    0.132E-01
DAV:  14    -0.980527473044E+03    0.10839E-03   -0.24325E-04  1024   0.942E-02
   1 F= -.98052747E+03 E0= -.98052747E+03  d E =-.196909E-27  mag=    16.0000

  free  energy   TOTEN  =      -980.52747304 eV
  energy  without entropy=     -980.52747304  energy(sigma->0) =     -980.52747304
```

At this charge every ion could keep its nominal one. It started from the perfect crystal's positions, slightly shaken. In 30 steps F fell by 2.33 eV, E0 ended at −980.5275 eV, and the largest force ended at 0.155 eV/Å. The cell's moment is 16.00 μB, against 22.00 without the defect. The last 14 of those steps, a run of their own, and the second sampling of k took 59 min of wall time on 16 CPU cores.

Its atoms are F 1 to 88, Ti 89 to 92, Mn 93 to 98, Fe 99 to 101, Zr 102 to 105 and Sn 106 to 111. These are the relaxed atoms nearest to the defect, and any others that moved far, with the moments that VASP found in their spheres.

| Atom | From the defect (Å) | Offset x, y, z (Å) | Moved (Å) | Moment (μB) |
|---|---|---|---|---|
| F51 | 2.03 | 2.02 −0.19 0.17 | 0.12 | −0.25 |
| F54 | 2.05 | −0.37 −0.31 1.99 | 0.15 | 0.05 |
| F64 | 2.08 | −0.31 −2.00 −0.48 | 0.19 | 0.00 |
| F73 | 2.13 | 0.29 0.16 −2.10 | 0.18 | 0.04 |
| F76 | 2.16 | −2.12 0.17 −0.39 | 0.28 | −0.23 |
| F75 | 2.24 | 0.71 2.12 0.09 | 0.46 | 0.00 |
| F36 | 3.33 | 1.37 −2.61 1.53 | 0.13 | 0.00 |
| F84 | 3.42 | −0.70 2.74 −1.93 | 0.17 | 0.00 |
| F87 | 3.48 | −1.83 2.89 0.61 | 0.05 | 0.00 |
| Zr102 | 3.66 | 0.37 −3.63 0.20 | 0.15 | 0.00 |
| Mn97 | 3.73 | −0.15 −0.19 3.72 | 0.07 | 2.96 |
| Fe99 | 3.76 | 3.75 0.03 0.13 | 0.07 | −4.45 |
| Mn96 | 3.79 | 0.00 −0.16 −3.79 | 0.02 | 2.91 |
| F60 | 3.81 | 2.12 −3.04 −0.91 | 0.07 | 0.00 |
| F65 | 4.69 | 2.02 4.22 0.40 | 0.36 | 0.00 |

VASP's levels round the last filled one were these, in eV.

```
 spin component 1
 k-point     1 :       0.2300    0.2700   -0.2080
  band No.  band energies     occupation
    449      -0.9976      1.00000
    450      -0.9601      1.00000
    451      -0.8755      1.00000
    452      -0.7995      1.00000
    453      -0.7418      1.00000
    454      -0.5741      1.00000
    455       0.4106      0.00000
    456       0.7185      0.00000
    457       0.9021      0.00000
    458       1.0834      0.00000
    459       1.5106      0.00000
    460       1.7198      0.00000
 spin component 2
 k-point     1 :       0.2300    0.2700   -0.2080
  band No.  band energies     occupation
    433      -0.9842      1.00000
    434      -0.9290      1.00000
    435      -0.8011      1.00000
    436      -0.7449      1.00000
    437      -0.7037      1.00000
    438      -0.6098      1.00000
    439       2.1369      0.00000
    440       2.3150      0.00000
    441       2.4227      0.00000
    442       2.5220      0.00000
    443       2.5473      0.00000
    444       2.5634      0.00000
```

The mean potential at the atoms differs from the perfect cell's so that +0.141 eV is added to each, and the perfect cell's highest filled level, −0.296 eV, is taken away. The shares are from VASP's projections on the atoms.

| Spin | Band | Level (eV) | Filling | Atoms spanned | Largest shares |
|---|---|---|---|---|---|
| up | 454 | −0.14 | 1.00 | 2.3 | F51 63%, F36 13%, Fe99 6% |
| up | 455 | 0.85 | 0.00 | 2.2 | Mn93 66%, F22 7%, F44 7% |
| down | 438 | −0.17 | 1.00 | 3.5 | F51 49%, Fe99 17%, F64 7% |
| down | 439 | 2.57 | 0.00 | 3.7 | Ti90 39%, Ti91 33%, Ti89 7% |

VASP's potentials at the atoms were these, in eV.

```
       1 -82.5675       2 -81.6664       3 -82.5794       4 -83.3416       5 -82.7830
       6 -83.2886       7 -82.1472       8 -83.5126       9 -82.6355      10 -82.7866
      11 -82.8459      12 -81.3940      13 -82.6069      14 -82.1853      15 -83.2589
      16 -82.2318      17 -83.4892      18 -82.6189      19 -83.4063      20 -82.2934
      21 -82.1478      22 -83.8759      23 -82.0157      24 -82.7314      25 -81.4820
      26 -83.2018      27 -82.7640      28 -82.2125      29 -83.0591      30 -83.2448
      31 -82.3737      32 -82.0875      33 -82.5541      34 -81.6756      35 -81.5481
      36 -80.6070      37 -83.2545      38 -83.0116      39 -83.2546      40 -82.7206
      41 -83.2762      42 -82.7583      43 -82.3312      44 -84.0490      45 -81.4746
      46 -81.6708      47 -82.7059      48 -83.5296      49 -83.1113      50 -83.2274
      51 -80.3307      52 -83.4062      53 -82.6737      54 -81.4567      55 -82.4920
      56 -81.1938      57 -82.7091      58 -81.6771      59 -83.3503      60 -81.4815
      61 -83.2579      62 -82.3666      63 -83.1109      64 -80.4898      65 -82.0501
      66 -83.6366      67 -81.9405      68 -82.7400      69 -81.9266      70 -83.5721
      71 -82.7448      72 -82.9411      73 -81.4178      74 -82.8625      75 -80.6427
      76 -80.4794      77 -82.3777      78 -81.8133      79 -81.4828      80 -81.2767
      81 -83.4310      82 -82.9706      83 -83.1555      84 -82.0004      85 -83.3399
      86 -82.5480      87 -81.6571      88 -83.7442      89 -62.8733      90 -63.0144
      91 -62.9691      92 -62.9229      93 -82.7187      94 -80.1483      95 -80.2944
      96 -81.9541      97 -81.9610      98 -80.4619      99 -55.8338     100 -56.8160
     101 -55.9162     102 -87.5492     103 -88.6258     104 -88.2709     105 -87.7815
     106-112.0343     107-111.6586     108-111.7503     109-111.9981     110-111.8354
     111-111.4958
```

Mn97, 3.7 Å away, lies 2.3 V from the far atoms' median, and its moment has gone from 3.89 to 2.96 μB, so it holds a carrier. So the alignment leaves out F17, F70 and F79.

The point-charge model gives +0.799 eV for the images. Beyond 4.36 Å the 83 remaining far atoms' potentials differ from the model's by +0.141 V, with a scatter of 0.258 V. So E_corr = 0.799 − (−2)(0.141) = +1.081 eV.

E_defect − E_perfect = −980.5275 − (−1004.5352) = 24.008 eV.

With the second sampling of k the same atoms gave this.

```
   1 F= -.98053985E+03 E0= -.98053985E+03  d E =-.122922E-17  mag=    16.0002
```

There the difference is −980.5399 − (−1004.5480) = 24.008 eV. The error bar is √(0.000² + 0.516² + 0.002²), which is rounded to 0.52 eV.

Against the pure elements, with E_F = 0, E_f = 24.008 + (1.081) + (−11.381) + (−2)(−0.301) = 14.31 ± 0.52 eV. It becomes 14.31 + (−10.96) = 3.35 eV when fixed by the rival phases.

##### Its transition levels

Its lowest states cross where E_F = (14.31 − (13.75))/1 = 0.56 eV, from −1 to −2.

#### The Fe interstitial, from void 6

##### Charge +1

VASP printed this energy after each step of the relaxation, in eV, and then these last iterations.

```
   1 F= -.10200123E+04 E0= -.10200073E+04  d E =-.987169E-02  mag=    27.0000
   1 F= -.10215462E+04 E0= -.10215406E+04  d E =-.102155E+04  mag=    28.0701
   2 F= -.10221419E+04 E0= -.10221419E+04  d E =-.102214E+04  mag=    29.0000
   3 F= -.10214202E+04 E0= -.10214202E+04  d E =-.102142E+04  mag=    29.0000
   4 F= -.10225746E+04 E0= -.10225746E+04  d E =-.102257E+04  mag=    29.0000
   5 F= -.10226654E+04 E0= -.10226654E+04  d E =-.102267E+04  mag=    29.0000
   6 F= -.10227045E+04 E0= -.10227045E+04  d E =-.102270E+04  mag=    29.0000
   7 F= -.10227258E+04 E0= -.10227258E+04  d E =-.102273E+04  mag=    29.0000
   8 F= -.10227425E+04 E0= -.10227425E+04  d E =-.102274E+04  mag=    29.0000
   9 F= -.10227617E+04 E0= -.10227617E+04  d E =-.102276E+04  mag=    29.0000
  10 F= -.10227897E+04 E0= -.10227897E+04  d E =-.102279E+04  mag=    29.0000
  11 F= -.10228094E+04 E0= -.10228094E+04  d E =-.102281E+04  mag=    29.0000
  12 F= -.10228059E+04 E0= -.10228059E+04  d E =-.102281E+04  mag=    29.0000
  13 F= -.10228166E+04 E0= -.10228166E+04  d E =-.102282E+04  mag=    29.0000
  14 F= -.10228184E+04 E0= -.10228184E+04  d E =-.102282E+04  mag=    29.0000
  15 F= -.10228260E+04 E0= -.10228260E+04  d E =-.102283E+04  mag=    29.0000
  16 F= -.10228239E+04 E0= -.10228239E+04  d E =-.102282E+04  mag=    29.0000
  17 F= -.10228386E+04 E0= -.10228386E+04  d E =-.102284E+04  mag=    29.0000
  18 F= -.10228416E+04 E0= -.10228416E+04  d E =-.102284E+04  mag=    29.0000
  19 F= -.10228449E+04 E0= -.10228449E+04  d E =-.102284E+04  mag=    29.0000
  20 F= -.10228365E+04 E0= -.10228365E+04  d E =-.102284E+04  mag=    29.0000
  21 F= -.10228476E+04 E0= -.10228476E+04  d E =-.102285E+04  mag=    29.0000
  22 F= -.10228424E+04 E0= -.10228424E+04  d E =-.102284E+04  mag=    29.0000
  23 F= -.10228513E+04 E0= -.10228513E+04  d E =-.102285E+04  mag=    29.0000
  24 F= -.10228322E+04 E0= -.10228322E+04  d E =-.102283E+04  mag=    29.0000
  25 F= -.10228528E+04 E0= -.10228528E+04  d E =-.102285E+04  mag=    29.0000
  26 F= -.10228388E+04 E0= -.10228388E+04  d E =-.102284E+04  mag=    29.0000
  27 F= -.10228550E+04 E0= -.10228550E+04  d E =-.102285E+04  mag=    29.0000
  28 F= -.10228109E+04 E0= -.10228109E+04  d E =-.102281E+04  mag=    29.0000
  29 F= -.10228560E+04 E0= -.10228560E+04  d E =-.102286E+04  mag=    29.0000
  30 F= -.10228573E+04 E0= -.10228573E+04  d E =-.102286E+04  mag=    29.0000
   1 F= -.10228577E+04 E0= -.10228577E+04  d E =-.221707E-65  mag=    29.0000
   1 F= -.10228536E+04 E0= -.10228536E+04  d E =-.809205E-15  mag=    29.0000

       N       E                     dE             d eps       ncg     rms          rms(c)
DAV:   1    -0.102285354163E+04   -0.10229E+04   -0.55609E-04  1040   0.558E-02    0.367E-02
DAV:   2    -0.102285355256E+04   -0.10927E-04   -0.10503E-04   980   0.279E-02    0.278E-02
DAV:   3    -0.102285355730E+04   -0.47443E-05   -0.39946E-05   964   0.169E-02
   1 F= -.10228536E+04 E0= -.10228536E+04  d E =-.809205E-15  mag=    29.0000

  free  energy   TOTEN  =     -1022.85355730 eV
  energy  without entropy=    -1022.85355730  energy(sigma->0) =    -1022.85355730
```

It has 1 electron more than the nominal charges would give. It started from PET-MAD's structure, with the bonds round one or two ions bent to hold the extra charge, slightly shaken. In 33 steps F fell by 2.84 eV, E0 ended at −1022.8536 eV, and the largest force ended at 0.440 eV/Å. The cell's moment is 29.00 μB, against 22.00 without the defect. The relaxation and the second sampling of k took 226 min of wall time on 16 CPU cores.

Its atoms are F 1 to 88, Ti 89 to 92, Mn 93 to 98, Fe 99 to 103, Zr 104 to 107 and Sn 108 to 113. These are the relaxed atoms nearest to the defect, and any others that moved far, with the moments that VASP found in their spheres.

| Atom | From the defect (Å) | Offset x, y, z (Å) | Moved (Å) | Moment (μB) |
|---|---|---|---|---|
| Fe103 (the defect's) | 0.00 | 0.00 0.00 0.00 |  | 4.48 |
| F71 | 1.81 | −0.40 1.48 −0.96 | 0.80 | 0.12 |
| F73 | 1.96 | −1.69 −0.92 −0.34 | 0.12 | 0.10 |
| F69 | 1.96 | 1.30 0.73 1.27 | 0.37 | 0.02 |
| F38 | 1.96 | 1.58 −1.14 −0.24 | 0.11 | 0.04 |
| F51 | 2.05 | −0.11 −1.32 1.56 | 0.16 | 0.06 |
| F66 | 2.24 | 0.07 −0.80 −2.09 | 0.36 | 0.05 |
| F75 | 2.24 | −1.47 0.70 1.55 | 0.38 | 0.08 |
| Fe99 | 2.86 | 1.97 −1.12 1.75 | 0.22 | −4.49 |
| Fe102 | 3.00 | −2.17 −1.17 1.70 | 0.26 | 4.49 |
| F8 | 3.06 | 1.94 0.82 −2.22 | 0.23 | 0.00 |
| F49 | 3.23 | 1.76 2.68 −0.38 | 0.19 | 0.00 |
| F65 | 3.25 | −0.11 2.86 1.55 | 0.23 | 0.00 |
| F84 | 3.30 | −2.79 1.74 −0.27 | 0.24 | 0.00 |
| Sn108 | 3.59 | 1.94 −1.12 −2.81 | 0.53 | 0.01 |
| F41 | 4.14 | 1.53 −3.00 −2.41 | 0.31 | 0.00 |
| F77 | 4.15 | −0.11 3.39 −2.38 | 0.48 | 0.00 |
| Sn112 | 4.19 | 1.82 2.93 −2.39 | 0.33 | 0.00 |
| F45 | 4.74 | −1.84 −1.27 −4.18 | 0.45 | −0.03 |
| F23 | 5.09 | 1.63 −1.31 −4.65 | 0.54 | 0.00 |

These pairs are much closer than any of their kind in the perfect crystal: Fe–Fe at 2.86 Å and Fe–Fe at 3.00 Å.

VASP's levels round the last filled one were these, in eV.

```
 spin component 1
 k-point     1 :       0.2300    0.2700   -0.2080
  band No.  band energies     occupation
    462      -0.5580      1.00000
    463      -0.5386      1.00000
    464      -0.4680      1.00000
    465      -0.4280      1.00000
    466      -0.3372      1.00000
    467      -0.1636      1.00000
    468       1.8749      0.00000
    469       2.0143      0.00000
    470       2.2828      0.00000
    471       2.2998      0.00000
    472       2.3822      0.00000
    473       2.4281      0.00000
 spin component 2
 k-point     1 :       0.2300    0.2700   -0.2080
  band No.  band energies     occupation
    433      -1.0364      1.00000
    434      -0.9051      1.00000
    435      -0.7931      1.00000
    436      -0.7524      1.00000
    437      -0.7187      1.00000
    438      -0.5439      1.00000
    439       1.6177      0.00000
    440       1.7681      0.00000
    441       1.7946      0.00000
    442       1.9487      0.00000
    443       2.2860      0.00000
    444       2.3141      0.00000
```

The mean potential at the atoms differs from the perfect cell's so that −0.198 eV is added to each, and the perfect cell's highest filled level, −0.296 eV, is taken away. The shares are from VASP's projections on the atoms.

| Spin | Band | Level (eV) | Filling | Atoms spanned | Largest shares |
|---|---|---|---|---|---|
| up | 467 | −0.07 | 1.00 | 9.2 | Mn97 20%, Mn98 19%, F72 13% |
| up | 468 | 1.97 | 0.00 | 2.1 | Mn96 67%, F45 15%, F63 6% |
| down | 438 | −0.45 | 1.00 | 1.8 | F12 74%, F79 12%, F30 5% |
| down | 439 | 1.72 | 0.00 | 1.2 | Fe103 93% |

VASP's potentials at the atoms were these, in eV.

```
       1 -80.7755       2 -81.2501       3 -82.6464       4 -82.3456       5 -82.5520
       6 -82.3311       7 -82.3475       8 -83.4769       9 -82.0168      10 -82.1679
      11 -82.7318      12 -80.1974      13 -82.2608      14 -82.1219      15 -82.3141
      16 -81.8938      17 -82.2662      18 -81.9999      19 -82.6577      20 -82.4515
      21 -82.1658      22 -82.0986      23 -82.0142      24 -81.9484      25 -81.9622
      26 -82.4904      27 -82.2611      28 -81.4972      29 -82.1235      30 -81.6841
      31 -82.1772      32 -82.8429      33 -82.0095      34 -80.8874      35 -80.9632
      36 -80.9732      37 -82.4448      38 -83.1817      39 -82.2493      40 -81.9706
      41 -82.5327      42 -82.1659      43 -82.2631      44 -83.0516      45 -81.1962
      46 -80.8335      47 -81.9137      48 -82.4823      49 -82.7386      50 -82.4859
      51 -83.3484      52 -82.5201      53 -82.0707      54 -82.8692      55 -82.5533
      56 -80.6305      57 -81.9815      58 -82.9439      59 -82.5832      60 -82.0513
      61 -82.3841      62 -82.4887      63 -82.3968      64 -82.6348      65 -82.3747
      66 -83.4007      67 -80.7153      68 -82.2180      69 -83.3436      70 -82.3236
      71 -83.2004      72 -81.3493      73 -83.4966      74 -82.4349      75 -83.2552
      76 -82.7517      77 -82.9880      78 -81.3813      79 -80.8791      80 -81.0999
      81 -82.3054      82 -82.3223      83 -82.3807      84 -82.1911      85 -82.3319
      86 -82.4399      87 -82.4134      88 -82.5187      89 -62.1509      90 -62.0116
      91 -62.0634      92 -62.2255      93 -79.3572      94 -79.5705      95 -79.7715
      96 -79.9281      97 -79.3899      98 -79.4513      99 -57.1774     100 -56.6320
     101 -56.5316     102 -57.2406     103 -57.8383     104 -88.1922     105 -88.3775
     106 -88.2865     107 -88.7073     108-111.8709     109-110.9916     110-110.7750
     111-110.6742     112-111.4092     113-111.3678
```

Mn93, 6.2 Å away, lies 2.9 V from the far atoms' median, and its moment has gone from 3.00 to 3.88 μB, so it holds a carrier. So the alignment leaves out F1, F19, F22, F29, F30 and Mn93. Mn96, 3.4 Å away, lies 2.5 V from the far atoms' median, and its moment has gone from 3.00 to 3.88 μB, so it holds a carrier. So the alignment leaves out F45 and F88.

The point-charge model gives +0.200 eV for the images. Beyond 4.36 Å the 73 remaining far atoms' potentials differ from the model's by −0.122 V, with a scatter of 0.267 V. So E_corr = 0.200 − (+1)(−0.122) = +0.322 eV.

E_defect − E_perfect = −1022.8536 − (−1004.5352) = −18.318 eV.

With the second sampling of k the same atoms gave this.

```
   1 F= -.10228777E+04 E0= -.10228777E+04  d E =-.509781E-15  mag=    29.0000
```

There the difference is −1022.8777 − (−1004.5480) = −18.330 eV. The error bar is √(0.011² + 0.267² + 0.010²), which is rounded to 0.27 eV.

Against the pure elements, with E_F = 0, E_f = −18.318 + (0.322) − (−11.381) + (+1)(−0.301) = −6.92 ± 0.27 eV. It becomes −6.92 − (−10.96) = 4.04 eV when fixed by the rival phases.

##### Charge 0

VASP printed this energy after each step of the relaxation, in eV, and then these last iterations.

```
   1 F= -.10182888E+04 E0= -.10182821E+04  d E =-.135247E-01  mag=    26.3431
   1 F= -.10208794E+04 E0= -.10208794E+04  d E =-.102088E+04  mag=    28.0000
   2 F= -.10211934E+04 E0= -.10211934E+04  d E =-.102119E+04  mag=    28.0000
   3 F= -.10219838E+04 E0= -.10219838E+04  d E =-.102198E+04  mag=    28.0000
   4 F= -.10220495E+04 E0= -.10220495E+04  d E =-.102205E+04  mag=    28.0000
   5 F= -.10221136E+04 E0= -.10221136E+04  d E =-.102211E+04  mag=    28.0000
   6 F= -.10221285E+04 E0= -.10221285E+04  d E =-.102213E+04  mag=    28.0000
   7 F= -.10221379E+04 E0= -.10221379E+04  d E =-.102214E+04  mag=    28.0000
   8 F= -.10221359E+04 E0= -.10221359E+04  d E =-.102214E+04  mag=    28.0000
   9 F= -.10221493E+04 E0= -.10221493E+04  d E =-.102215E+04  mag=    28.0000
  10 F= -.10221491E+04 E0= -.10221491E+04  d E =-.102215E+04  mag=    28.0000
  11 F= -.10221543E+04 E0= -.10221543E+04  d E =-.102215E+04  mag=    28.0000
  12 F= -.10221466E+04 E0= -.10221466E+04  d E =-.102215E+04  mag=    28.0000
  13 F= -.10221568E+04 E0= -.10221568E+04  d E =-.102216E+04  mag=    28.0000
  14 F= -.10221028E+04 E0= -.10221028E+04  d E =-.102210E+04  mag=    28.0000
  15 F= -.10221602E+04 E0= -.10221602E+04  d E =-.102216E+04  mag=    28.0000
  16 F= -.10220894E+04 E0= -.10220894E+04  d E =-.102209E+04  mag=    28.0000
  17 F= -.10221589E+04 E0= -.10221589E+04  d E =-.102216E+04  mag=    28.0000
  18 F= -.10220931E+04 E0= -.10220931E+04  d E =-.102209E+04  mag=    28.0000
   1 F= -.10221604E+04 E0= -.10221604E+04  d E =-.299784E-35  mag=    28.0000

       N       E                     dE             d eps       ncg     rms          rms(c)
DAV:   1    -0.102216039943E+04   -0.10222E+04   -0.64913E-04  1080   0.557E-02    0.411E-02
DAV:   2    -0.102216040721E+04   -0.77813E-05   -0.13634E-04  1012   0.313E-02    0.237E-02
DAV:   3    -0.102216041212E+04   -0.49098E-05   -0.51713E-05   988   0.187E-02
   1 F= -.10221604E+04 E0= -.10221604E+04  d E =-.299784E-35  mag=    28.0000

  free  energy   TOTEN  =     -1022.16041212 eV
  energy  without entropy=    -1022.16041212  energy(sigma->0) =    -1022.16041212
```

It has 2 electrons more than the nominal charges would give. It started from PET-MAD's structure, with the bonds round one or two ions bent to hold the extra charge, slightly shaken. In 20 steps F fell by 3.87 eV, E0 ended at −1022.1604 eV, and the largest force ended at 0.290 eV/Å. The cell's moment is 28.00 μB, against 22.00 without the defect. The relaxation and the second sampling of k took 202 min of wall time on 16 CPU cores.

Its atoms are F 1 to 88, Ti 89 to 92, Mn 93 to 98, Fe 99 to 103, Zr 104 to 107 and Sn 108 to 113. These are the relaxed atoms nearest to the defect, and any others that moved far, with the moments that VASP found in their spheres.

| Atom | From the defect (Å) | Offset x, y, z (Å) | Moved (Å) | Moment (μB) |
|---|---|---|---|---|
| Fe103 (the defect's) | 0.00 | 0.00 0.00 0.00 |  | 3.83 |
| F71 | 1.93 | −0.30 1.22 −1.46 | 0.41 | 0.03 |
| F69 | 2.07 | 1.51 0.48 1.33 | 0.16 | −0.04 |
| F73 | 2.11 | −1.68 −1.20 −0.43 | 0.06 | 0.06 |
| F51 | 2.16 | −0.02 −1.57 1.49 | 0.13 | 0.01 |
| F38 | 2.19 | 1.65 −1.37 −0.40 | 0.15 | −0.02 |
| F75 | 2.23 | −1.46 0.42 1.63 | 0.20 | 0.07 |
| F66 | 2.57 | 0.04 −1.13 −2.31 | 0.21 | 0.03 |
| F65 | 2.92 | −0.04 2.50 1.51 | 0.20 | 0.00 |
| Fe99 | 2.94 | 1.99 −1.40 1.64 | 0.17 | −4.50 |
| F84 | 2.94 | −2.58 1.37 −0.31 | 0.11 | 0.00 |
| F49 | 2.95 | 1.73 2.34 −0.42 | 0.13 | 0.00 |
| Fe102 | 2.96 | −2.07 −1.47 1.53 | 0.19 | 4.50 |
| F8 | 3.12 | 2.07 0.51 −2.27 | 0.15 | 0.00 |

These pairs are much closer than any of their kind in the perfect crystal: Fe–Fe at 2.94 Å and Fe–Fe at 2.96 Å.

VASP's levels round the last filled one were these, in eV.

```
 spin component 1
 k-point     1 :       0.2300    0.2700   -0.2080
  band No.  band energies     occupation
    462      -0.5860      1.00000
    463      -0.5252      1.00000
    464      -0.4904      1.00000
    465      -0.4108      1.00000
    466      -0.3511      1.00000
    467      -0.2093      1.00000
    468       2.1481      0.00000
    469       2.2128      0.00000
    470       2.2797      0.00000
    471       2.3648      0.00000
    472       2.4078      0.00000
    473       2.4574      0.00000
 spin component 2
 k-point     1 :       0.2300    0.2700   -0.2080
  band No.  band energies     occupation
    434      -0.9500      1.00000
    435      -0.8947      1.00000
    436      -0.8371      1.00000
    437      -0.7713      1.00000
    438      -0.6055      1.00000
    439       0.1114      1.00000
    440       2.3723      0.00000
    441       2.4192      0.00000
    442       2.4402      0.00000
    443       2.8869      0.00000
    444       2.9150      0.00000
    445       2.9360      0.00000
```

The mean potential at the atoms differs from the perfect cell's so that −0.211 eV is added to each, and the perfect cell's highest filled level, −0.296 eV, is taken away. The shares are from VASP's projections on the atoms.

| Spin | Band | Level (eV) | Filling | Atoms spanned | Largest shares |
|---|---|---|---|---|---|
| up | 467 | −0.12 | 1.00 | 12.2 | Mn97 16%, Mn98 14%, F72 10% |
| up | 468 | 2.23 | 0.00 | 3 | Mn96 56%, F45 12%, Mn98 6% |
| down | 439 | 0.20 | 1.00 | 1.1 | Fe103 94% |
| down | 440 | 2.46 | 0.00 | 1.2 | Fe102 93% |

E_defect − E_perfect = −1022.1604 − (−1004.5352) = −17.625 eV.

With the second sampling of k the same atoms gave this.

```
   1 F= -.10221833E+04 E0= -.10221833E+04  d E =-.371178E-14  mag=    28.0000
```

There the difference is −1022.1833 − (−1004.5480) = −17.635 eV. The error bar is √(0.010² + 0.004²), which is rounded to 0.01 eV.

Against the pure elements, with E_F = 0, E_f = −17.625 − (−11.381) = −6.24 ± 0.01 eV. It becomes −6.24 − (−10.96) = 4.71 eV when fixed by the rival phases.

##### Its transition levels

Its lowest states cross where E_F = (−6.24 − (−6.92))/1 = 0.67 eV, from +1 to 0. This leaves out charge +2, for which no run reached a usable energy, and which could add a level or replace one.

#### The Fe-on-Zr antisite, on site Zr1

##### Charge +1

VASP printed this energy after each step of the relaxation, in eV, and then these last iterations.

```
   1 F= -.98181592E+03 E0= -.98181592E+03  d E =-.377115E-05  mag=    27.0001
   1 F= -.98320437E+03 E0= -.98320062E+03  d E =-.983204E+03  mag=    26.6339
   2 F= -.98332397E+03 E0= -.98331988E+03  d E =-.983324E+03  mag=    26.5780
   3 F= -.98347170E+03 E0= -.98346760E+03  d E =-.983472E+03  mag=    26.5771
   4 F= -.98348958E+03 E0= -.98348563E+03  d E =-.983490E+03  mag=    26.6009
   5 F= -.98335635E+03 E0= -.98335247E+03  d E =-.983356E+03  mag=    26.6137
   6 F= -.98149883E+03 E0= -.98149670E+03  d E =-.981499E+03  mag=    26.8375
   7 F= -.98329001E+03 E0= -.98328656E+03  d E =-.983290E+03  mag=    26.6797
   8 F= -.98322746E+03 E0= -.98322650E+03  d E =-.983227E+03  mag=    26.9401
   9 F= -.98334261E+03 E0= -.98333997E+03  d E =-.983343E+03  mag=    26.7825
  10 F= -.98345076E+03 E0= -.98345076E+03  d E =-.983451E+03  mag=    27.0000
  11 F= -.98354814E+03 E0= -.98354814E+03  d E =-.983548E+03  mag=    27.0000
  12 F= -.98368212E+03 E0= -.98368212E+03  d E =-.983682E+03  mag=    27.0000
  13 F= -.98370461E+03 E0= -.98370461E+03  d E =-.983705E+03  mag=    27.0000
  14 F= -.98382189E+03 E0= -.98382189E+03  d E =-.983822E+03  mag=    27.0000
  15 F= -.98388268E+03 E0= -.98388268E+03  d E =-.983883E+03  mag=    27.0000
  16 F= -.98392800E+03 E0= -.98392800E+03  d E =-.983928E+03  mag=    27.0000
  17 F= -.98393708E+03 E0= -.98393708E+03  d E =-.983937E+03  mag=    27.0000
  18 F= -.98395191E+03 E0= -.98395191E+03  d E =-.983952E+03  mag=    27.0000
  19 F= -.98396300E+03 E0= -.98396300E+03  d E =-.983963E+03  mag=    27.0000
  20 F= -.98397160E+03 E0= -.98397160E+03  d E =-.983972E+03  mag=    27.0000
  21 F= -.98397756E+03 E0= -.98397756E+03  d E =-.983978E+03  mag=    27.0000
  22 F= -.98392768E+03 E0= -.98392768E+03  d E =-.983928E+03  mag=    27.0000
  23 F= -.98399056E+03 E0= -.98399056E+03  d E =-.983991E+03  mag=    27.0000
  24 F= -.98398118E+03 E0= -.98398118E+03  d E =-.983981E+03  mag=    27.0000
  25 F= -.98400496E+03 E0= -.98400496E+03  d E =-.984005E+03  mag=    27.0000
  26 F= -.98401500E+03 E0= -.98401500E+03  d E =-.984015E+03  mag=    27.0000
  27 F= -.98402585E+03 E0= -.98402585E+03  d E =-.984026E+03  mag=    27.0000
  28 F= -.98403071E+03 E0= -.98403071E+03  d E =-.984031E+03  mag=    27.0000
  29 F= -.98403594E+03 E0= -.98403594E+03  d E =-.984036E+03  mag=    27.0000
  30 F= -.98403830E+03 E0= -.98403830E+03  d E =-.984038E+03  mag=    27.0000
  31 F= -.98403179E+03 E0= -.98403179E+03  d E =-.984032E+03  mag=    27.0000
  32 F= -.98404086E+03 E0= -.98404086E+03  d E =-.984041E+03  mag=    27.0000
  33 F= -.98392076E+03 E0= -.98392076E+03  d E =-.983921E+03  mag=    27.0000
  34 F= -.98404424E+03 E0= -.98404424E+03  d E =-.984044E+03  mag=    27.0000
  35 F= -.98401673E+03 E0= -.98401673E+03  d E =-.984017E+03  mag=    27.0000
  36 F= -.98404755E+03 E0= -.98404755E+03  d E =-.984048E+03  mag=    27.0000
  37 F= -.98403806E+03 E0= -.98403806E+03  d E =-.984038E+03  mag=    27.0000
  38 F= -.98404937E+03 E0= -.98404937E+03  d E =-.984049E+03  mag=    27.0000
  39 F= -.98405128E+03 E0= -.98405128E+03  d E =-.984051E+03  mag=    27.0000
  40 F= -.98403586E+03 E0= -.98403586E+03  d E =-.984036E+03  mag=    27.0000
  41 F= -.98405351E+03 E0= -.98405351E+03  d E =-.984054E+03  mag=    27.0000
  42 F= -.98405349E+03 E0= -.98405349E+03  d E =-.984053E+03  mag=    27.0000
  43 F= -.98405488E+03 E0= -.98405488E+03  d E =-.984055E+03  mag=    27.0000
  44 F= -.98317439E+03 E0= -.98317439E+03  d E =-.983174E+03  mag=    27.0000
  45 F= -.98404348E+03 E0= -.98404348E+03  d E =-.984043E+03  mag=    27.0000
   1 F= -.98404443E+03 E0= -.98404443E+03  d E =-.217326E-48  mag=    27.0000

       N       E                     dE             d eps       ncg     rms          rms(c)
DAV:   1    -0.984044428842E+03   -0.98404E+03   -0.18274E-04  1040   0.336E-02    0.278E-02
DAV:   2    -0.984044428078E+03    0.76405E-06   -0.28394E-05  1088   0.158E-02    0.219E-02
DAV:   3    -0.984044428269E+03   -0.19091E-06   -0.84843E-06  1016   0.839E-03
   1 F= -.98404443E+03 E0= -.98404443E+03  d E =-.217326E-48  mag=    27.0000

  free  energy   TOTEN  =      -984.04442827 eV
  energy  without entropy=     -984.04442827  energy(sigma->0) =     -984.04442827
```

It has 3 holes more than the nominal charges would give. It started from the perfect crystal's positions, with the bonds round one or two ions bent to hold the extra charge, slightly shaken. In 47 steps F fell by 2.23 eV, E0 ended at −984.0444 eV, and the largest force ended at 0.267 eV/Å. The cell's moment is 27.00 μB, against 22.00 without the defect. The relaxation and the second sampling of k took 328 min of wall time on 16 CPU cores.

Its atoms are F 1 to 88, Ti 89 to 92, Mn 93 to 98, Fe 99 to 103, Zr 104 to 106 and Sn 107 to 112. These are the relaxed atoms nearest to the defect, and any others that moved far, with the moments that VASP found in their spheres.

| Atom | From the defect (Å) | Offset x, y, z (Å) | Moved (Å) | Moment (μB) |
|---|---|---|---|---|
| Fe103 (the defect's) | 0.00 | 0.00 0.00 0.00 | 0.38 | 4.54 |
| F53 | 1.91 | −0.13 −0.02 1.91 | 0.49 | 0.07 |
| F65 | 1.92 | −1.92 0.05 −0.03 | 0.15 | 0.07 |
| F43 | 1.94 | 1.75 −0.81 0.10 | 0.48 | 0.07 |
| F49 | 1.95 | −0.02 −0.01 −1.95 | 0.12 | 0.05 |
| F20 | 2.00 | −0.24 1.98 −0.17 | 0.38 | 0.13 |
| F69 | 2.01 | −0.37 −1.97 −0.15 | 0.22 | −0.03 |
| F80 | 2.61 | 2.03 1.38 0.88 | 0.98 | 0.51 |
| F16 | 2.77 | 2.16 1.37 −1.08 | 0.45 | 0.43 |
| Zr105 | 3.64 | 3.63 0.15 −0.14 | 0.13 | −0.01 |
| Fe99 | 3.82 | 0.01 −3.82 −0.05 | 0.08 | −4.51 |
| Ti92 | 3.87 | −0.08 −0.03 3.87 | 0.10 | 0.02 |
| F40 | 3.92 | 3.24 −0.97 −1.97 | 0.13 | 0.00 |
| Fe100 | 3.92 | −0.07 3.92 −0.09 | 0.08 | 4.52 |

These pairs are much closer than any of their kind in the perfect crystal: F–F at 1.96 Å.

VASP's levels round the last filled one were these, in eV.

```
 spin component 1
 k-point     1 :       0.2300    0.2700   -0.2080
  band No.  band energies     occupation
    455      -1.2049      1.00000
    456      -1.1355      1.00000
    457      -1.0566      1.00000
    458      -0.9927      1.00000
    459      -0.9295      1.00000
    460      -0.8336      1.00000
    461       0.5923      0.00000
    462       0.6361      0.00000
    463       0.6640      0.00000
    464       1.2966      0.00000
    465       1.3331      0.00000
    466       1.3788      0.00000
 spin component 2
 k-point     1 :       0.2300    0.2700   -0.2080
  band No.  band energies     occupation
    428      -1.4755      1.00000
    429      -1.3912      1.00000
    430      -1.3102      1.00000
    431      -1.2949      1.00000
    432      -1.2718      1.00000
    433      -1.1558      1.00000
    434       0.2300      0.00000
    435       2.2782      0.00000
    436       2.3437      0.00000
    437       2.4903      0.00000
    438       2.5148      0.00000
    439       2.5439      0.00000
```

The mean potential at the atoms differs from the perfect cell's so that +0.184 eV is added to each, and the perfect cell's highest filled level, −0.296 eV, is taken away. The shares are from VASP's projections on the atoms.

| Spin | Band | Level (eV) | Filling | Atoms spanned | Largest shares |
|---|---|---|---|---|---|
| up | 460 | −0.35 | 1.00 | 6.2 | F79 31%, Mn97 18%, Mn98 13% |
| up | 461 | 1.07 | 0.00 | 2.5 | Mn94 61%, F28 10%, F4 6% |
| down | 433 | −0.68 | 1.00 | 2.8 | F12 56%, F79 20%, F2 8% |
| down | 434 | 0.71 | 0.00 | 2.1 | F80 53%, F16 45% |

VASP's potentials at the atoms were these, in eV.

```
       1 -82.3218       2 -81.4149       3 -82.7385       4 -83.5282       5 -82.8320
       6 -82.9305       7 -82.2594       8 -83.2939       9 -82.2859      10 -82.9195
      11 -82.3511      12 -80.9245      13 -82.6709      14 -82.0369      15 -83.0232
      16 -82.7793      17 -82.8866      18 -82.1194      19 -83.1235      20 -81.9755
      21 -82.0472      22 -83.6093      23 -81.7266      24 -82.4129      25 -81.9596
      26 -83.5517      27 -82.4216      28 -83.0027      29 -82.9352      30 -82.8730
      31 -81.9312      32 -82.3391      33 -82.1771      34 -81.4440      35 -82.2743
      36 -80.9738      37 -83.2608      38 -83.0680      39 -82.8443      40 -82.2629
      41 -82.9781      42 -82.5874      43 -82.1123      44 -83.8294      45 -82.2286
      46 -81.2744      47 -82.4407      48 -83.2366      49 -82.9881      50 -83.2028
      51 -82.2859      52 -83.2600      53 -82.7661      54 -82.4757      55 -82.4419
      56 -81.0370      57 -82.4539      58 -82.2987      59 -83.1495      60 -81.9921
      61 -83.3269      62 -82.4138      63 -83.1021      64 -82.2470      65 -82.3693
      66 -83.6686      67 -81.6589      68 -82.7448      69 -82.1418      70 -83.0832
      71 -82.5116      72 -81.8838      73 -82.7758      74 -82.9290      75 -82.2025
      76 -82.2438      77 -82.2462      78 -81.4277      79 -81.1647      80 -82.7859
      81 -82.9372      82 -82.9260      83 -83.1256      84 -82.4215      85 -83.0476
      86 -82.5154      87 -82.1875      88 -83.7618      89 -62.8420      90 -62.5852
      91 -62.6288      92 -62.9205      93 -82.4777      94 -82.3544      95 -80.2768
      96 -82.4292      97 -79.8028      98 -79.9551      99 -56.9004     100 -56.9535
     101 -56.7928     102 -56.7443     103 -57.1386     104 -88.1978     105 -88.6374
     106 -88.4972     107-111.7926     108-111.4478     109-111.2663     110-111.7662
     111-111.4856     112-111.3719
```

Mn94, 5.3 Å away, lies 2.8 V from the far atoms' median, and its moment has gone from 3.89 to 3.07 μB, so it holds a carrier. So the alignment leaves out F4, F26, F28, F35 and Mn94.

The point-charge model gives +0.200 eV for the images. Beyond 4.36 Å the 74 remaining far atoms' potentials differ from the model's by +0.157 V, with a scatter of 0.230 V. So E_corr = 0.200 − (+1)(0.157) = +0.043 eV.

E_defect − E_perfect = −984.0444 − (−1004.5352) = 20.491 eV.

With the second sampling of k the same atoms gave this.

```
   1 F= -.98404731E+03 E0= -.98404731E+03  d E =-.292119E-13  mag=    27.0000
```

There the difference is −984.0473 − (−1004.5480) = 20.501 eV. The error bar is √(0.010² + 0.230² + 0.017²), which is rounded to 0.23 eV.

Against the pure elements, with E_F = 0, E_f = 20.491 + (0.043) + (−22.533) − (−11.381) + (+1)(−0.301) = 9.08 ± 0.23 eV. It becomes 9.08 + (−18.96) − (−10.96) = 1.08 eV when fixed by the rival phases.

##### Charge 0

VASP printed this energy after each step of the relaxation, in eV, and then these last iterations.

```
   1 F= -.98115123E+03 E0= -.98114691E+03  d E =-.864066E-02  mag=    26.2913
   1 F= -.98366827E+03 E0= -.98366595E+03  d E =-.983668E+03  mag=    26.1824
   2 F= -.98373960E+03 E0= -.98373960E+03  d E =-.983740E+03  mag=    26.0000
   3 F= -.98406200E+03 E0= -.98406200E+03  d E =-.984062E+03  mag=    26.0000
   4 F= -.98415765E+03 E0= -.98415765E+03  d E =-.984158E+03  mag=    26.0000
   5 F= -.98422880E+03 E0= -.98422880E+03  d E =-.984229E+03  mag=    26.0000
   6 F= -.98427043E+03 E0= -.98427043E+03  d E =-.984270E+03  mag=    26.0000
   7 F= -.98431277E+03 E0= -.98431277E+03  d E =-.984313E+03  mag=    26.0000
   8 F= -.98436830E+03 E0= -.98436830E+03  d E =-.984368E+03  mag=    26.0000
   9 F= -.98438156E+03 E0= -.98438156E+03  d E =-.984382E+03  mag=    26.0000
  10 F= -.98440065E+03 E0= -.98440065E+03  d E =-.984401E+03  mag=    26.0000
  11 F= -.98441431E+03 E0= -.98441431E+03  d E =-.984414E+03  mag=    26.0000
  12 F= -.98442682E+03 E0= -.98442682E+03  d E =-.984427E+03  mag=    26.0000
  13 F= -.98443046E+03 E0= -.98443046E+03  d E =-.984430E+03  mag=    26.0000
  14 F= -.98443110E+03 E0= -.98443110E+03  d E =-.984431E+03  mag=    26.0000
  15 F= -.98443336E+03 E0= -.98443336E+03  d E =-.984433E+03  mag=    26.0000
  16 F= -.98344776E+03 E0= -.98344776E+03  d E =-.983448E+03  mag=    26.0000
  17 F= -.98442664E+03 E0= -.98442664E+03  d E =-.984427E+03  mag=    26.0000
  18 F= -.98442980E+03 E0= -.98442980E+03  d E =-.984430E+03  mag=    26.0000
  19 F= -.98259480E+03 E0= -.98259480E+03  d E =-.982595E+03  mag=    26.0000
  20 F= -.98437683E+03 E0= -.98437683E+03  d E =-.984377E+03  mag=    26.0000
   1 F= -.98443184E+03 E0= -.98443184E+03  d E =-.884615E-43  mag=    26.0000

       N       E                     dE             d eps       ncg     rms          rms(c)
DAV:   1    -0.984431826980E+03   -0.98443E+03   -0.39800E-04  1072   0.406E-02    0.224E-02
DAV:   2    -0.984431832289E+03   -0.53086E-05   -0.96616E-05   992   0.250E-02    0.185E-02
DAV:   3    -0.984431836028E+03   -0.37396E-05   -0.38637E-05   992   0.165E-02
   1 F= -.98443184E+03 E0= -.98443184E+03  d E =-.884615E-43  mag=    26.0000

  free  energy   TOTEN  =      -984.43183603 eV
  energy  without entropy=     -984.43183603  energy(sigma->0) =     -984.43183603
```

It has 2 holes more than the nominal charges would give. It started from PET-MAD's structure, with the bonds round one or two ions bent to hold the extra charge, slightly shaken. In 22 steps F fell by 3.28 eV, E0 ended at −984.4318 eV, and the largest force ended at 0.131 eV/Å. The cell's moment is 26.00 μB, against 22.00 without the defect. The relaxation and the second sampling of k took 236 min of wall time on 16 CPU cores.

Its atoms are F 1 to 88, Ti 89 to 92, Mn 93 to 98, Fe 99 to 103, Zr 104 to 106 and Sn 107 to 112. These are the relaxed atoms nearest to the defect, and any others that moved far, with the moments that VASP found in their spheres.

| Atom | From the defect (Å) | Offset x, y, z (Å) | Moved (Å) | Moment (μB) |
|---|---|---|---|---|
| Fe103 (the defect's) | 0.00 | 0.00 0.00 0.00 | 0.11 | 4.49 |
| F80 | 1.88 | 1.16 0.98 1.11 | 0.38 | 0.16 |
| F43 | 1.99 | 1.55 −1.24 0.18 | 0.25 | 0.07 |
| F20 | 1.99 | −0.67 1.82 −0.46 | 0.13 | 0.14 |
| F53 | 2.02 | −0.65 −0.55 1.83 | 0.21 | 0.04 |
| F49 | 2.05 | −0.44 −0.33 −1.98 | 0.10 | 0.03 |
| F65 | 2.22 | −2.21 −0.18 −0.09 | 0.06 | 0.02 |
| F16 | 2.26 | 1.74 0.71 −1.25 | 0.20 | 0.03 |
| F69 | 2.35 | −0.62 −2.25 −0.28 | 0.11 | −0.13 |
| Zr105 | 3.28 | 3.27 −0.18 −0.26 | 0.12 | 0.00 |
| Fe100 | 3.71 | −0.41 3.68 −0.22 | 0.02 | 4.51 |
| Ti92 | 3.76 | −0.46 −0.36 3.72 | 0.14 | 0.02 |
| F37 | 3.78 | 1.41 −0.43 3.48 | 0.08 | 0.00 |
| F7 | 3.80 | 1.50 3.49 −0.09 | 0.03 | −0.01 |

VASP's levels round the last filled one were these, in eV.

```
 spin component 1
 k-point     1 :       0.2300    0.2700   -0.2080
  band No.  band energies     occupation
    455      -1.1507      1.00000
    456      -1.1171      1.00000
    457      -1.0570      1.00000
    458      -0.9684      1.00000
    459      -0.9496      1.00000
    460      -0.7790      1.00000
    461       0.5279      0.00000
    462       0.5405      0.00000
    463       0.6029      0.00000
    464       1.2525      0.00000
    465       1.2613      0.00000
    466       1.3262      0.00000
 spin component 2
 k-point     1 :       0.2300    0.2700   -0.2080
  band No.  band energies     occupation
    429      -1.4223      1.00000
    430      -1.3618      1.00000
    431      -1.3348      1.00000
    432      -1.2807      1.00000
    433      -0.8246      1.00000
    434      -0.5984      1.00000
    435       2.2604      0.00000
    436       2.4936      0.00000
    437       2.5017      0.00000
    438       2.6282      0.00000
    439       2.6415      0.00000
    440       2.6612      0.00000
```

The mean potential at the atoms differs from the perfect cell's so that +0.153 eV is added to each, and the perfect cell's highest filled level, −0.296 eV, is taken away. The shares are from VASP's projections on the atoms.

| Spin | Band | Level (eV) | Filling | Atoms spanned | Largest shares |
|---|---|---|---|---|---|
| up | 460 | −0.33 | 1.00 | 1.8 | F80 72%, F16 15%, F53 3% |
| up | 461 | 0.98 | 0.00 | 2.5 | Mn94 62%, F28 10%, F4 6% |
| down | 434 | −0.15 | 1.00 | 1.9 | F80 72%, F16 13%, F53 5% |
| down | 435 | 2.71 | 0.00 | 3.8 | Ti89 38%, Ti92 31%, Mn94 14% |

E_defect − E_perfect = −984.4318 − (−1004.5352) = 20.103 eV.

With the second sampling of k the same atoms gave this.

```
   1 F= -.98443549E+03 E0= -.98443549E+03  d E =-.169385E-12  mag=    26.0000
```

There the difference is −984.4355 − (−1004.5480) = 20.113 eV. The error bar is √(0.009² + 0.008²), which is rounded to 0.01 eV.

Against the pure elements, with E_F = 0, E_f = 20.103 + (−22.533) − (−11.381) = 8.95 ± 0.01 eV. It becomes 8.95 + (−18.96) − (−10.96) = 0.95 eV when fixed by the rival phases.

##### Charge −1

VASP printed this energy after each step of the relaxation, in eV, and then these last iterations.

```
   1 F= -.98397926E+03 E0= -.98397715E+03  d E =-.423380E-02  mag=    27.3060
   1 F= -.98437156E+03 E0= -.98437156E+03  d E =-.984372E+03  mag=    27.0000
   2 F= -.98468156E+03 E0= -.98468156E+03  d E =-.984682E+03  mag=    27.0000
   3 F= -.98473325E+03 E0= -.98473325E+03  d E =-.984733E+03  mag=    27.0000
   4 F= -.98474823E+03 E0= -.98474823E+03  d E =-.984748E+03  mag=    27.0000
   5 F= -.98475206E+03 E0= -.98475206E+03  d E =-.984752E+03  mag=    27.0000
   6 F= -.98475487E+03 E0= -.98475487E+03  d E =-.984755E+03  mag=    27.0000
   7 F= -.98475821E+03 E0= -.98475821E+03  d E =-.984758E+03  mag=    27.0000
   8 F= -.98474580E+03 E0= -.98474580E+03  d E =-.984746E+03  mag=    27.0000
   9 F= -.98476017E+03 E0= -.98476017E+03  d E =-.984760E+03  mag=    27.0000
  10 F= -.98475906E+03 E0= -.98475906E+03  d E =-.984759E+03  mag=    27.0000
  11 F= -.98476161E+03 E0= -.98476161E+03  d E =-.984762E+03  mag=    27.0000
  12 F= -.98373276E+03 E0= -.98373276E+03  d E =-.983733E+03  mag=    27.0000
  13 F= -.98474801E+03 E0= -.98474801E+03  d E =-.984748E+03  mag=    27.0000
  14 F= -.98475887E+03 E0= -.98475887E+03  d E =-.984759E+03  mag=    27.0000
   1 F= -.98475936E+03 E0= -.98475936E+03  d E =-.571546E-21  mag=    27.0000

       N       E                     dE             d eps       ncg     rms          rms(c)
DAV:   1    -0.984759357562E+03   -0.98476E+03   -0.16069E-05   984   0.921E-03    0.157E-02
DAV:   2    -0.984759358681E+03   -0.11192E-05   -0.53344E-06   992   0.637E-03    0.131E-02
DAV:   3    -0.984759358895E+03   -0.21418E-06   -0.21294E-06   992   0.349E-03
   1 F= -.98475936E+03 E0= -.98475936E+03  d E =-.571546E-21  mag=    27.0000

  free  energy   TOTEN  =      -984.75935889 eV
  energy  without entropy=     -984.75935889  energy(sigma->0) =     -984.75935889
```

It has 1 hole more than the nominal charges would give. It started from the perfect crystal's positions, with the bonds round one or two ions bent to hold the extra charge, slightly shaken. In 16 steps F fell by 0.78 eV, E0 ended at −984.7594 eV, and the largest force ended at 0.158 eV/Å. The cell's moment is 27.00 μB, against 22.00 without the defect. The relaxation and the second sampling of k took 137 min of wall time on 16 CPU cores.

Its atoms are F 1 to 88, Ti 89 to 92, Mn 93 to 98, Fe 99 to 103, Zr 104 to 106 and Sn 107 to 112. These are the relaxed atoms nearest to the defect, and any others that moved far, with the moments that VASP found in their spheres.

| Atom | From the defect (Å) | Offset x, y, z (Å) | Moved (Å) | Moment (μB) |
|---|---|---|---|---|
| Fe103 (the defect's) | 0.00 | 0.00 0.00 0.00 | 0.05 | 4.48 |
| F80 | 1.84 | 0.92 1.11 1.15 | 0.08 | 0.19 |
| F43 | 2.02 | 1.64 −1.15 0.27 | 0.13 | 0.06 |
| F53 | 2.04 | −0.62 −0.70 1.82 | 0.04 | 0.04 |
| F20 | 2.06 | −0.63 1.84 −0.66 | 0.03 | 0.14 |
| F65 | 2.10 | −2.10 −0.13 −0.12 | 0.02 | 0.03 |
| F49 | 2.11 | −0.35 −0.31 −2.06 | 0.09 | 0.02 |
| F69 | 2.28 | −0.51 −2.19 −0.38 | 0.07 | −0.11 |
| F16 | 2.29 | 1.82 0.72 −1.20 | 0.10 | 0.03 |
| Zr105 | 3.40 | 3.38 −0.20 −0.33 | 0.09 | 0.00 |
| Fe100 | 3.69 | −0.33 3.66 −0.27 | 0.06 | 4.51 |
| Ti92 | 3.72 | −0.40 −0.32 3.68 | 0.11 | 0.03 |
| F37 | 3.74 | 1.44 −0.39 3.42 | 0.03 | 0.01 |
| F61 | 3.84 | −0.44 1.53 3.50 | 0.03 | 0.01 |

VASP's levels round the last filled one were these, in eV.

```
 spin component 1
 k-point     1 :       0.2300    0.2700   -0.2080
  band No.  band energies     occupation
    456      -1.0103      1.00000
    457      -0.9738      1.00000
    458      -0.9577      1.00000
    459      -0.8236      1.00000
    460      -0.7857      1.00000
    461      -0.4803      1.00000
    462       0.4398      0.00000
    463       0.4781      0.00000
    464       1.1553      0.00000
    465       1.2393      0.00000
    466       1.9465      0.00000
    467       2.0686      0.00000
 spin component 2
 k-point     1 :       0.2300    0.2700   -0.2080
  band No.  band energies     occupation
    429      -1.4172      1.00000
    430      -1.3365      1.00000
    431      -1.3277      1.00000
    432      -1.2752      1.00000
    433      -0.7962      1.00000
    434      -0.6106      1.00000
    435       2.3873      0.00000
    436       2.5542      0.00000
    437       2.5667      0.00000
    438       2.5779      0.00000
    439       2.5997      0.00000
    440       2.6276      0.00000
```

The mean potential at the atoms differs from the perfect cell's so that +0.092 eV is added to each, and the perfect cell's highest filled level, −0.296 eV, is taken away. The shares are from VASP's projections on the atoms.

| Spin | Band | Level (eV) | Filling | Atoms spanned | Largest shares |
|---|---|---|---|---|---|
| up | 461 | −0.09 | 1.00 | 11.2 | Mn94 15%, Mn95 13%, Mn98 12% |
| up | 462 | 0.83 | 0.00 | 2.2 | Mn96 66%, F66 7%, F88 7% |
| down | 434 | −0.22 | 1.00 | 1.8 | F80 73%, F53 7%, F20 6% |
| down | 435 | 2.78 | 0.00 | 4.4 | Mn96 38%, Mn93 27%, Sn110 6% |

VASP's potentials at the atoms were these, in eV.

```
       1 -82.4258       2 -81.2631       3 -82.3541       4 -82.8443       5 -83.1172
       6 -82.9021       7 -82.3203       8 -83.4226       9 -82.4665      10 -82.5430
      11 -82.5761      12 -81.1793      13 -82.3542      14 -82.2399      15 -82.9016
      16 -81.3401      17 -82.8652      18 -82.4051      19 -83.3154      20 -81.7090
      21 -81.9772      22 -83.8689      23 -81.8470      24 -82.4720      25 -82.1421
      26 -82.8212      27 -82.7257      28 -81.7580      29 -82.9357      30 -83.1005
      31 -82.1009      32 -82.2210      33 -82.4260      34 -81.6810      35 -81.1626
      36 -81.1608      37 -82.8041      38 -83.0666      39 -82.8072      40 -82.4569
      41 -83.2426      42 -82.5161      43 -81.8190      44 -84.0278      45 -82.4879
      46 -81.3062      47 -82.4387      48 -82.8333      49 -82.4925      50 -82.8190
      51 -82.3174      52 -83.5037      53 -82.0078      54 -82.6848      55 -82.6739
      56 -81.1835      57 -82.4394      58 -82.2223      59 -82.7387      60 -81.9160
      61 -82.7840      62 -82.5393      63 -83.3664      64 -82.3837      65 -81.7905
      66 -83.8856      67 -81.9035      68 -82.0681      69 -81.4043      70 -82.8734
      71 -82.7011      72 -81.7450      73 -83.0264      74 -83.1396      75 -82.3534
      76 -82.4084      77 -82.3977      78 -81.4414      79 -81.2805      80 -80.4616
      81 -82.9152      82 -83.1686      83 -82.7374      84 -82.5698      85 -83.2472
      86 -82.6126      87 -82.1937      88 -84.0619      89 -62.4413      90 -62.5464
      91 -62.4947      92 -62.3365      93 -82.6045      94 -79.6951      95 -79.8613
      96 -82.6541      97 -79.7989      98 -79.8671      99 -56.5694     100 -56.7117
     101 -56.8917     102 -56.9146     103 -56.4919     104 -88.3483     105 -88.3917
     106 -88.5704     107-111.9952     108-111.7532     109-111.5271     110-112.0491
     111-111.5495     112-111.5927
```

The point-charge model gives +0.200 eV for the images. Beyond 4.36 Å the 83 far atoms' potentials differ from the model's by +0.087 V, with a scatter of 0.086 V. So E_corr = 0.200 − (−1)(0.087) = +0.286 eV.

E_defect − E_perfect = −984.7594 − (−1004.5352) = 19.776 eV.

With the second sampling of k the same atoms gave this.

```
   1 F= -.98477157E+03 E0= -.98477157E+03  d E =-.169781E-19  mag=    27.0000
```

There the difference is −984.7716 − (−1004.5480) = 19.776 eV. The error bar is √(0.001² + 0.086² + 0.008²), which is rounded to 0.09 eV.

Against the pure elements, with E_F = 0, E_f = 19.776 + (0.286) + (−22.533) − (−11.381) + (−1)(−0.301) = 9.21 ± 0.09 eV. It becomes 9.21 + (−18.96) − (−10.96) = 1.21 eV when fixed by the rival phases.

##### Charge −2

VASP printed this energy after each step of the relaxation, in eV, and then these last iterations.

```
   1 F= -.98378833E+03 E0= -.98378355E+03  d E =-.955354E-02  mag=    28.0000
   1 F= -.98335861E+03 E0= -.98335474E+03  d E =-.983359E+03  mag=    28.0000
   2 F= -.98433070E+03 E0= -.98432872E+03  d E =-.984331E+03  mag=    28.0000
   3 F= -.98410248E+03 E0= -.98410244E+03  d E =-.984102E+03  mag=    28.0000
   4 F= -.98463388E+03 E0= -.98463348E+03  d E =-.984634E+03  mag=    28.0000
   5 F= -.98467815E+03 E0= -.98467815E+03  d E =-.984678E+03  mag=    28.0000
   6 F= -.98498733E+03 E0= -.98498733E+03  d E =-.984987E+03  mag=    28.0000
   7 F= -.98505849E+03 E0= -.98505849E+03  d E =-.985058E+03  mag=    28.0000
   8 F= -.98511856E+03 E0= -.98511856E+03  d E =-.985119E+03  mag=    28.0000
   9 F= -.98517647E+03 E0= -.98517647E+03  d E =-.985176E+03  mag=    28.0000
  10 F= -.98519467E+03 E0= -.98519467E+03  d E =-.985195E+03  mag=    28.0000
  11 F= -.98520545E+03 E0= -.98520545E+03  d E =-.985205E+03  mag=    28.0000
  12 F= -.98521231E+03 E0= -.98521231E+03  d E =-.985212E+03  mag=    28.0000
  13 F= -.98518390E+03 E0= -.98518390E+03  d E =-.985184E+03  mag=    28.0000
  14 F= -.98521987E+03 E0= -.98521987E+03  d E =-.985220E+03  mag=    28.0000
  15 F= -.98521917E+03 E0= -.98521917E+03  d E =-.985219E+03  mag=    28.0000
  16 F= -.98522563E+03 E0= -.98522563E+03  d E =-.985226E+03  mag=    28.0000
  17 F= -.98522479E+03 E0= -.98522479E+03  d E =-.985225E+03  mag=    28.0000
  18 F= -.98523171E+03 E0= -.98523171E+03  d E =-.985232E+03  mag=    28.0000
  19 F= -.98521028E+03 E0= -.98521028E+03  d E =-.985210E+03  mag=    28.0000
  20 F= -.98523615E+03 E0= -.98523615E+03  d E =-.985236E+03  mag=    28.0000
  21 F= -.98523008E+03 E0= -.98523008E+03  d E =-.985230E+03  mag=    28.0000
  22 F= -.98523628E+03 E0= -.98523628E+03  d E =-.985236E+03  mag=    28.0000
  23 F= -.98523627E+03 E0= -.98523627E+03  d E =-.985236E+03  mag=    28.0000
  24 F= -.98524067E+03 E0= -.98524067E+03  d E =-.985241E+03  mag=    28.0000
  25 F= -.98522785E+03 E0= -.98522785E+03  d E =-.985228E+03  mag=    28.0000
  26 F= -.98524259E+03 E0= -.98524259E+03  d E =-.985243E+03  mag=    28.0000
  27 F= -.98524362E+03 E0= -.98524362E+03  d E =-.985244E+03  mag=    28.0000
  28 F= -.98524465E+03 E0= -.98524465E+03  d E =-.985245E+03  mag=    28.0000
  29 F= -.98523611E+03 E0= -.98523611E+03  d E =-.985236E+03  mag=    28.0000
  30 F= -.98524680E+03 E0= -.98524680E+03  d E =-.985247E+03  mag=    28.0000
  31 F= -.98524651E+03 E0= -.98524651E+03  d E =-.985247E+03  mag=    28.0000
  32 F= -.98524868E+03 E0= -.98524868E+03  d E =-.985249E+03  mag=    28.0000
  33 F= -.98524480E+03 E0= -.98524480E+03  d E =-.985245E+03  mag=    28.0000
  34 F= -.98524906E+03 E0= -.98524906E+03  d E =-.985249E+03  mag=    28.0000
   1 F= -.98524983E+03 E0= -.98524983E+03  d E =-.152169E-19  mag=    28.0000

       N       E                     dE             d eps       ncg     rms          rms(c)
DAV:   1    -0.985249832100E+03   -0.98525E+03   -0.14983E-05   968   0.590E-03    0.658E-03
DAV:   2    -0.985249832432E+03   -0.33238E-06   -0.40905E-06   960   0.515E-03    0.488E-03
DAV:   3    -0.985249832577E+03   -0.14468E-06   -0.15538E-06   944   0.268E-03
   1 F= -.98524983E+03 E0= -.98524983E+03  d E =-.152169E-19  mag=    28.0000

  free  energy   TOTEN  =      -985.24983258 eV
  energy  without entropy=     -985.24983258  energy(sigma->0) =     -985.24983258
```

At this charge every ion could keep its nominal one. It started from the perfect crystal's positions, slightly shaken. In 36 steps F fell by 1.46 eV, E0 ended at −985.2498 eV, and the largest force ended at 0.110 eV/Å. The cell's moment is 28.00 μB, against 22.00 without the defect. The relaxation and the second sampling of k took 225 min of wall time on 16 CPU cores.

Its atoms are F 1 to 88, Ti 89 to 92, Mn 93 to 98, Fe 99 to 103, Zr 104 to 106 and Sn 107 to 112. These are the relaxed atoms nearest to the defect, and any others that moved far, with the moments that VASP found in their spheres.

| Atom | From the defect (Å) | Offset x, y, z (Å) | Moved (Å) | Moment (μB) |
|---|---|---|---|---|
| Fe103 (the defect's) | 0.00 | 0.00 0.00 0.00 | 0.12 | 4.48 |
| F80 | 1.84 | 0.99 1.11 1.08 | 0.12 | 0.18 |
| F43 | 1.99 | 1.68 −1.06 0.07 | 0.30 | 0.06 |
| F53 | 2.01 | −0.55 −0.69 1.80 | 0.03 | 0.05 |
| F65 | 2.03 | −2.02 −0.11 −0.14 | 0.01 | 0.04 |
| F49 | 2.06 | −0.16 −0.28 −2.03 | 0.19 | 0.03 |
| F20 | 2.08 | −0.55 1.88 −0.69 | 0.03 | 0.14 |
| F69 | 2.27 | −0.47 −2.19 −0.37 | 0.14 | −0.11 |
| F16 | 2.60 | 2.05 0.91 −1.32 | 0.33 | 0.01 |
| Zr105 | 3.50 | 3.47 −0.12 −0.41 | 0.12 | 0.00 |
| Ti92 | 3.71 | −0.32 −0.32 3.68 | 0.08 | 0.03 |
| Fe100 | 3.72 | −0.25 3.70 −0.30 | 0.06 | 4.51 |
| F37 | 3.73 | 1.53 −0.38 3.39 | 0.03 | 0.01 |
| F61 | 3.79 | −0.34 1.53 3.45 | 0.05 | 0.01 |

VASP's levels round the last filled one were these, in eV.

```
 spin component 1
 k-point     1 :       0.2300    0.2700   -0.2080
  band No.  band energies     occupation
    457      -0.9914      1.00000
    458      -0.9801      1.00000
    459      -0.9251      1.00000
    460      -0.8531      1.00000
    461      -0.8126      1.00000
    462      -0.5949      1.00000
    463       0.5981      0.00000
    464       1.2735      0.00000
    465       1.8512      0.00000
    466       1.9703      0.00000
    467       2.2353      0.00000
    468       2.2415      0.00000
 spin component 2
 k-point     1 :       0.2300    0.2700   -0.2080
  band No.  band energies     occupation
    429      -1.3573      1.00000
    430      -1.3147      1.00000
    431      -1.2470      1.00000
    432      -1.1394      1.00000
    433      -0.9711      1.00000
    434      -0.7957      1.00000
    435       2.6000      0.00000
    436       2.6067      0.00000
    437       2.6616      0.00000
    438       2.6845      0.00000
    439       2.6913      0.00000
    440       2.7162      0.00000
```

The mean potential at the atoms differs from the perfect cell's so that +0.028 eV is added to each, and the perfect cell's highest filled level, −0.296 eV, is taken away. The shares are from VASP's projections on the atoms.

| Spin | Band | Level (eV) | Filling | Atoms spanned | Largest shares |
|---|---|---|---|---|---|
| up | 462 | −0.27 | 1.00 | 11.7 | Mn94 15%, Mn95 13%, Mn97 11% |
| up | 463 | 0.92 | 0.00 | 2.2 | Mn93 66%, F44 7%, F22 7% |
| down | 434 | −0.47 | 1.00 | 1.9 | F80 71%, F20 9%, F16 5% |
| down | 435 | 2.92 | 0.00 | 2.6 | Mn93 62%, Fe100 6%, Ti90 4% |

VASP's potentials at the atoms were these, in eV.

```
       1 -82.4299       2 -81.3530       3 -82.4368       4 -82.9682       5 -83.0286
       6 -83.0488       7 -82.3709       8 -83.1849       9 -82.5454      10 -82.6671
      11 -82.5474      12 -81.1760      13 -82.4832      14 -82.3488      15 -83.0479
      16 -81.1566      17 -83.0059      18 -82.3303      19 -83.2101      20 -81.7890
      21 -82.0978      22 -83.8813      23 -81.6002      24 -82.5945      25 -82.2542
      26 -82.9209      27 -82.6166      28 -81.8503      29 -83.0099      30 -82.9932
      31 -82.0281      32 -82.2769      33 -82.3257      34 -81.5457      35 -81.2595
      36 -81.1980      37 -82.9676      38 -82.9297      39 -82.9302      40 -82.5205
      41 -82.9334      42 -82.6136      43 -81.9411      44 -84.0175      45 -81.2054
      46 -81.3560      47 -82.5327      48 -82.9393      49 -82.6596      50 -82.9841
      51 -82.3145      52 -83.3030      53 -82.2375      54 -82.6442      55 -82.4583
      56 -80.8719      57 -82.5365      58 -82.2643      59 -82.9149      60 -82.0488
      61 -82.9403      62 -82.4855      63 -82.5734      64 -82.4207      65 -82.0518
      66 -82.6517      67 -81.7017      68 -82.2831      69 -81.4745      70 -82.9933
      71 -82.6070      72 -81.9023      73 -82.5514      74 -82.1612      75 -82.3558
      76 -82.3875      77 -82.2256      78 -81.3805      79 -81.3017      80 -80.6557
      81 -83.0774      82 -83.0374      83 -82.8940      84 -82.4002      85 -83.1744
      86 -82.6288      87 -82.3092      88 -82.9625      89 -62.5658      90 -62.6629
      91 -62.6009      92 -62.4874      93 -82.5458      94 -79.7987      95 -79.9487
      96 -79.7711      97 -79.8467      98 -79.9585      99 -56.6076     100 -56.7553
     101 -56.9228     102 -56.8645     103 -56.5669     104 -88.3991     105 -88.3545
     106 -88.6134     107-111.5966     108-111.5276     109-111.5041     110-111.7188
     111-111.5367     112-111.3723
```

Mn96, 7.1 Å away, lies 2.9 V from the far atoms' median, and its moment has gone from 3.00 to 3.88 μB, so it holds a carrier. So the alignment leaves out F45, F63, F66, F73, F74, F88 and Mn96.

The point-charge model gives +0.799 eV for the images. Beyond 4.36 Å the 73 remaining far atoms' potentials differ from the model's by +0.005 V, with a scatter of 0.175 V. So E_corr = 0.799 − (−2)(0.005) = +0.809 eV.

E_defect − E_perfect = −985.2498 − (−1004.5352) = 19.285 eV.

With the second sampling of k the same atoms gave this.

```
   1 F= -.98526678E+03 E0= -.98526678E+03  d E =-.165788E-12  mag=    28.0000
```

There the difference is −985.2668 − (−1004.5480) = 19.281 eV. The error bar is √(0.004² + 0.350² + 0.006²), which is rounded to 0.35 eV.

Against the pure elements, with E_F = 0, E_f = 19.285 + (0.809) + (−22.533) − (−11.381) + (−2)(−0.301) = 9.54 ± 0.35 eV. It becomes 9.54 + (−18.96) − (−10.96) = 1.54 eV when fixed by the rival phases.

##### Its transition levels

Its lowest states cross where E_F = (9.21 − (8.95))/1 = 0.26 eV, from 0 to −1 and E_F = (9.54 − (9.21))/1 = 0.33 eV, from −1 to −2.

#### The Fe-on-Ti antisite, on site Ti2

##### Charge +1

VASP printed this energy after each step of the relaxation, in eV, and then these last iterations.

```
   1 F= -.99271999E+03 E0= -.99271999E+03  d E =-.776763E-12  mag=    25.0000
   1 F= -.99547939E+03 E0= -.99547939E+03  d E =-.995479E+03  mag=    25.0000
   2 F= -.99635550E+03 E0= -.99635550E+03  d E =-.996356E+03  mag=    25.0000
   3 F= -.99666895E+03 E0= -.99666895E+03  d E =-.996669E+03  mag=    25.0000
   4 F= -.99702308E+03 E0= -.99702308E+03  d E =-.997023E+03  mag=    25.0000
   5 F= -.99723775E+03 E0= -.99723775E+03  d E =-.997238E+03  mag=    25.0000
   6 F= -.99726796E+03 E0= -.99726796E+03  d E =-.997268E+03  mag=    25.0000
   7 F= -.99730697E+03 E0= -.99730697E+03  d E =-.997307E+03  mag=    25.0000
   8 F= -.99731348E+03 E0= -.99731348E+03  d E =-.997313E+03  mag=    25.0000
   9 F= -.99731885E+03 E0= -.99731885E+03  d E =-.997319E+03  mag=    25.0000
  10 F= -.99731801E+03 E0= -.99731801E+03  d E =-.997318E+03  mag=    25.0000
  11 F= -.99732352E+03 E0= -.99732352E+03  d E =-.997324E+03  mag=    25.0000
  12 F= -.99730100E+03 E0= -.99730100E+03  d E =-.997301E+03  mag=    25.0000
  13 F= -.99732516E+03 E0= -.99732516E+03  d E =-.997325E+03  mag=    25.0000
  14 F= -.99732561E+03 E0= -.99732561E+03  d E =-.997326E+03  mag=    25.0000
  15 F= -.99732433E+03 E0= -.99732433E+03  d E =-.997324E+03  mag=    25.0000
  16 F= -.99732807E+03 E0= -.99732807E+03  d E =-.997328E+03  mag=    25.0000
  17 F= -.99728441E+03 E0= -.99728441E+03  d E =-.997284E+03  mag=    25.0000
  18 F= -.99732654E+03 E0= -.99732654E+03  d E =-.997327E+03  mag=    25.0000
   1 F= -.99732776E+03 E0= -.99732776E+03  d E =-.105437E-26  mag=    25.0000

       N       E                     dE             d eps       ncg     rms          rms(c)
DAV:   1    -0.997327758944E+03   -0.99733E+03   -0.60692E-05   992   0.189E-02    0.185E-02
DAV:   2    -0.997327761155E+03   -0.22113E-05   -0.12722E-05   968   0.110E-02    0.147E-02
DAV:   3    -0.997327761730E+03   -0.57509E-06   -0.48496E-06   968   0.591E-03
   1 F= -.99732776E+03 E0= -.99732776E+03  d E =-.105437E-26  mag=    25.0000

  free  energy   TOTEN  =      -997.32776173 eV
  energy  without entropy=     -997.32776173  energy(sigma->0) =     -997.32776173
```

It has 3 holes more than the nominal charges would give. It started from the perfect crystal's positions, with the bonds round one or two ions bent to hold the extra charge, slightly shaken. In 20 steps F fell by 4.61 eV, E0 ended at −997.3278 eV, and the largest force ended at 0.070 eV/Å. The cell's moment is 25.00 μB, against 22.00 without the defect. The relaxation and the second sampling of k took 96 min of wall time on 16 CPU cores.

Its atoms are F 1 to 88, Ti 89 to 91, Mn 92 to 97, Fe 98 to 102, Zr 103 to 106 and Sn 107 to 112. These are the relaxed atoms nearest to the defect, and any others that moved far, with the moments that VASP found in their spheres.

| Atom | From the defect (Å) | Offset x, y, z (Å) | Moved (Å) | Moment (μB) |
|---|---|---|---|---|
| Fe100 (the defect's) | 0.00 | 0.00 0.00 0.00 | 0.05 | 4.47 |
| F68 | 1.77 | 0.03 −0.02 1.77 | 0.06 | 0.20 |
| F37 | 1.91 | 1.88 −0.11 −0.30 | 0.10 | 0.07 |
| F53 | 1.94 | −0.26 −0.36 −1.89 | 0.05 | 0.04 |
| F61 | 1.98 | −0.09 1.95 −0.29 | 0.14 | 0.04 |
| F59 | 2.01 | −2.01 0.05 −0.06 | 0.16 | 0.01 |
| F50 | 2.06 | −0.01 −2.06 0.00 | 0.08 | 0.03 |
| F80 | 3.21 | 1.32 1.44 −2.54 | 0.03 | 0.00 |
| F78 | 3.40 | 1.85 1.96 2.08 | 0.07 | 0.00 |
| F56 | 3.54 | −1.91 1.92 2.27 | 0.07 | −0.01 |
| F23 | 3.54 | 2.05 −2.09 2.00 | 0.06 | 0.00 |
| F45 | 3.78 | −2.02 −2.22 2.29 | 0.03 | 0.01 |
| Mn94 | 3.78 | 3.78 −0.08 −0.11 | 0.05 | 3.88 |
| Zr105 | 3.80 | 0.38 0.26 −3.77 | 0.02 | 0.00 |

VASP's levels round the last filled one were these, in eV.

```
 spin component 1
 k-point     1 :       0.2300    0.2700   -0.2080
  band No.  band energies     occupation
    455      -1.1348      1.00000
    456      -1.1291      1.00000
    457      -1.1002      1.00000
    458      -1.0580      1.00000
    459      -0.9922      1.00000
    460      -0.8977      1.00000
    461       0.6872      0.00000
    462       0.7280      0.00000
    463       0.7440      0.00000
    464       0.8365      0.00000
    465       1.3836      0.00000
    466       1.4269      0.00000
 spin component 2
 k-point     1 :       0.2300    0.2700   -0.2080
  band No.  band energies     occupation
    430      -1.3032      1.00000
    431      -1.2317      1.00000
    432      -1.1804      1.00000
    433      -1.1524      1.00000
    434      -1.1040      1.00000
    435      -1.0556      1.00000
    436       2.3733      0.00000
    437       2.5337      0.00000
    438       2.6422      0.00000
    439       2.6861      0.00000
    440       2.6905      0.00000
    441       2.7229      0.00000
```

The mean potential at the atoms differs from the perfect cell's so that +0.107 eV is added to each, and the perfect cell's highest filled level, −0.296 eV, is taken away. The shares are from VASP's projections on the atoms.

| Spin | Band | Level (eV) | Filling | Atoms spanned | Largest shares |
|---|---|---|---|---|---|
| up | 460 | −0.49 | 1.00 | 3.4 | F2 48%, F12 22%, Mn94 9% |
| up | 461 | 1.09 | 0.00 | 4.3 | Mn97 44%, Mn93 15%, F72 6% |
| down | 435 | −0.65 | 1.00 | 3.6 | F56 38%, F68 36%, F2 4% |
| down | 436 | 2.78 | 0.00 | 4.9 | Ti89 35%, Ti90 22%, Ti91 15% |

VASP's potentials at the atoms were these, in eV.

```
       1 -82.2026       2 -81.1676       3 -82.5099       4 -83.3247       5 -82.8571
       6 -82.9108       7 -82.2568       8 -83.1690       9 -82.4984      10 -82.6915
      11 -82.2951      12 -80.8882      13 -82.5649      14 -82.2097      15 -83.0204
      16 -81.8564      17 -82.9427      18 -82.2859      19 -83.0002      20 -82.2235
      21 -82.2061      22 -83.5580      23 -81.5616      24 -82.5321      25 -81.9605
      26 -83.3698      27 -82.4071      28 -82.6058      29 -82.7872      30 -82.8067
      31 -82.2259      32 -82.2695      33 -82.1271      34 -81.3696      35 -82.0350
      36 -80.9798      37 -82.2597      38 -82.8913      39 -82.8271      40 -82.2963
      41 -82.8942      42 -82.3732      43 -82.1547      44 -83.6891      45 -82.1966
      46 -82.0588      47 -82.5147      48 -83.1906      49 -82.6944      50 -82.9011
      51 -82.2429      52 -83.1635      53 -82.0931      54 -82.6281      55 -82.3139
      56 -80.8554      57 -82.4710      58 -82.2368      59 -82.8756      60 -81.9492
      61 -82.6661      62 -82.3549      63 -83.0254      64 -82.2799      65 -82.1717
      66 -83.5343      67 -81.6166      68 -80.9463      69 -81.9554      70 -83.1055
      71 -82.3844      72 -82.8181      73 -82.7566      74 -82.8309      75 -82.2649
      76 -82.2681      77 -82.1219      78 -81.2221      79 -81.4460      80 -80.8581
      81 -83.1819      82 -82.9643      83 -83.0764      84 -82.3660      85 -82.9564
      86 -82.6832      87 -82.2073      88 -83.6967      89 -62.8329      90 -62.7518
      91 -62.6907      92 -82.3616      93 -82.0954      94 -79.9936      95 -82.3719
      96 -80.2297      97 -82.1725      98 -56.8033      99 -56.7958     100 -56.4052
     101 -56.8114     102 -56.8257     103 -88.2280     104 -88.5054     105 -88.1376
     106 -88.5289     107-111.6685     108-111.3897     109-111.2600     110-111.7022
     111-111.3418     112-111.2689
```

Mn97, 3.8 Å away, lies 2.4 V from the far atoms' median, and its moment has gone from 3.87 to 3.08 μB, so it holds a carrier. So the alignment leaves out F81. Mn93, 3.8 Å away, lies 2.3 V from the far atoms' median, and its moment has gone from 3.89 to 3.08 μB, so it holds a carrier. So the alignment leaves out F28. F68, 1.8 Å away, lies 1.8 V from the far atoms' median. So the alignment leaves out F8 and F71.

The point-charge model gives +0.200 eV for the images. Beyond 4.36 Å the 75 remaining far atoms' potentials differ from the model's by +0.091 V, with a scatter of 0.176 V. So E_corr = 0.200 − (+1)(0.091) = +0.108 eV.

E_defect − E_perfect = −997.3278 − (−1004.5352) = 7.207 eV.

With the second sampling of k the same atoms gave this.

```
   1 F= -.99733354E+03 E0= -.99733354E+03  d E =-.162819E-26  mag=    25.0000
```

There the difference is −997.3335 − (−1004.5480) = 7.215 eV. The error bar is √(0.007² + 0.176² + 0.001²), which is rounded to 0.18 eV.

Against the pure elements, with E_F = 0, E_f = 7.207 + (0.108) + (−12.696) − (−11.381) + (+1)(−0.301) = 5.70 ± 0.18 eV. It becomes 5.70 + (−16.51) − (−10.96) = 0.15 eV when fixed by the rival phases.

##### Charge 0

VASP printed this energy after each step of the relaxation, in eV, and then these last iterations.

```
   1 F= -.99500477E+03 E0= -.99500477E+03  d E =-.233909E-16  mag=    26.0008
   1 F= -.99664318E+03 E0= -.99664310E+03  d E =-.161029E-03  mag=    26.0000
   1 F= -.99689998E+03 E0= -.99689737E+03  d E =-.522840E-02  mag=    25.9993
   1 F= -.99705966E+03 E0= -.99705966E+03  d E =-.589856E-05  mag=    26.0000
   1 F= -.99720146E+03 E0= -.99720146E+03  d E =-.324533E-23  mag=    26.0000
   1 F= -.99727808E+03 E0= -.99727808E+03  d E =-.922547E-18  mag=    26.0005
   1 F= -.99740659E+03 E0= -.99740659E+03  d E =-.156049E-46  mag=    26.0000
   1 F= -.99741881E+03 E0= -.99741881E+03  d E =-.147438E-28  mag=    26.0000
   1 F= -.99742800E+03 E0= -.99742800E+03  d E =-.348448E-32  mag=    26.0000
   1 F= -.99743637E+03 E0= -.99743637E+03  d E =-.870046E-49  mag=    26.0000

       N       E                     dE             d eps       ncg     rms          rms(c)
...
DAV:  10    -0.997460821100E+03    0.16035E-01   -0.25010E-02  2504   0.771E-01    0.373E-01
DAV:  11    -0.997451549743E+03    0.92714E-02   -0.20742E-02  2664   0.632E-01    0.349E-01
DAV:  12    -0.997440289926E+03    0.11260E-01   -0.64178E-03  2912   0.855E-01    0.200E-01
DAV:  13    -0.997434234048E+03    0.60559E-02   -0.18751E-02  3080   0.968E-01    0.270E-01
DAV:  14    -0.997436257320E+03   -0.20233E-02   -0.23704E-02  1992   0.312E-01    0.362E-01
DAV:  15    -0.997436369476E+03   -0.11216E-03   -0.14569E-03  1768   0.898E-02
   1 F= -.99743637E+03 E0= -.99743637E+03  d E =-.870046E-49  mag=    26.0000

  free  energy   TOTEN  =      -997.43636948 eV
  energy  without entropy=     -997.43636948  energy(sigma->0) =     -997.43636948
```

It has 2 holes more than the nominal charges would give. It started from PET-MAD's structure, with the bonds round one or two ions bent to hold the extra charge, slightly shaken. In 10 steps F fell by 2.43 eV, E0 ended at −997.4364 eV, and the largest force ended at 0.183 eV/Å. The cell's moment is 26.00 μB, against 22.00 without the defect. The relaxation and the second sampling of k took 383 min of wall time on 16 CPU cores.

Its atoms are F 1 to 88, Ti 89 to 91, Mn 92 to 97, Fe 98 to 102, Zr 103 to 106 and Sn 107 to 112. These are the relaxed atoms nearest to the defect, and any others that moved far, with the moments that VASP found in their spheres.

| Atom | From the defect (Å) | Offset x, y, z (Å) | Moved (Å) | Moment (μB) |
|---|---|---|---|---|
| Fe100 (the defect's) | 0.00 | 0.00 0.00 0.00 | 0.07 | 4.49 |
| F68 | 1.78 | 0.18 0.03 1.78 | 0.15 | 0.18 |
| F59 | 1.89 | −1.88 0.02 −0.04 | 0.05 | 0.09 |
| F37 | 1.93 | 1.89 −0.08 −0.38 | 0.13 | 0.05 |
| F53 | 2.00 | −0.23 −0.32 −1.96 | 0.08 | 0.04 |
| F50 | 2.01 | 0.05 −2.01 −0.05 | 0.11 | 0.04 |
| F61 | 2.01 | −0.06 1.98 −0.36 | 0.16 | 0.03 |
| F80 | 3.31 | 1.37 1.46 −2.64 | 0.09 | 0.00 |
| F78 | 3.43 | 1.88 2.02 2.03 | 0.14 | 0.00 |
| F56 | 3.52 | −1.90 1.94 2.24 | 0.03 | −0.01 |
| F23 | 3.55 | 2.08 −2.10 1.96 | 0.12 | 0.00 |
| F45 | 3.72 | −2.02 −2.20 2.23 | 0.03 | 0.01 |
| Mn94 | 3.76 | 3.76 −0.04 −0.17 | 0.04 | 3.87 |
| Mn97 | 3.82 | −3.82 −0.01 −0.19 | 0.08 | 3.89 |

VASP's levels round the last filled one were these, in eV.

```
 spin component 1
 k-point     1 :       0.2300    0.2700   -0.2080
  band No.  band energies     occupation
    456      -0.9580      1.00000
    457      -0.9277      1.00000
    458      -0.8639      1.00000
    459      -0.8358      1.00000
    460      -0.8267      1.00000
    461      -0.4091      1.00000
    462       0.6103      0.00000
    463       0.6480      0.00000
    464       1.0268      0.00000
    465       1.3161      0.00000
    466       1.3478      0.00000
    467       1.7011      0.00000
 spin component 2
 k-point     1 :       0.2300    0.2700   -0.2080
  band No.  band energies     occupation
    430      -1.2058      1.00000
    431      -1.1648      1.00000
    432      -1.1399      1.00000
    433      -1.1073      1.00000
    434      -0.9938      1.00000
    435      -0.9338      1.00000
    436       2.5383      0.00000
    437       2.6144      0.00000
    438       2.6446      0.00000
    439       2.6498      0.00000
    440       2.6850      0.00000
    441       2.6975      0.00000
```

The mean potential at the atoms differs from the perfect cell's so that +0.052 eV is added to each, and the perfect cell's highest filled level, −0.296 eV, is taken away. The shares are from VASP's projections on the atoms.

| Spin | Band | Level (eV) | Filling | Atoms spanned | Largest shares |
|---|---|---|---|---|---|
| up | 461 | −0.06 | 1.00 | 7.2 | Mn97 27%, Mn96 15%, F72 14% |
| up | 462 | 0.96 | 0.00 | 2.3 | Mn95 64%, F66 7%, F88 6% |
| down | 435 | −0.59 | 1.00 | 2.9 | F68 57%, F78 12%, F59 7% |
| down | 436 | 2.89 | 0.00 | 4.9 | Mn95 35%, Mn92 27%, Sn110 5% |

E_defect − E_perfect = −997.4364 − (−1004.5352) = 7.099 eV.

With the second sampling of k the same atoms gave this.

```
   1 F= -.99742990E+03 E0= -.99742990E+03  d E =-.124894E-16  mag=    25.9998
```

There the difference is −997.4299 − (−1004.5480) = 7.118 eV. The error bar is √(0.019² + 0.030²), which is rounded to 0.04 eV.

Against the pure elements, with E_F = 0, E_f = 7.099 + (−12.696) − (−11.381) = 5.78 ± 0.04 eV. It becomes 5.78 + (−16.51) − (−10.96) = 0.23 eV when fixed by the rival phases.

##### Charge −1

VASP printed this energy after each step of the relaxation, in eV, and then these last iterations.

```
   1 F= -.99476785E+03 E0= -.99476394E+03  d E =-.781402E-02  mag=    27.0000
   1 F= -.99669441E+03 E0= -.99669121E+03  d E =-.996694E+03  mag=    27.0000
   2 F= -.99296368E+03 E0= -.99295874E+03  d E =-.992964E+03  mag=    27.0000
   3 F= -.99683823E+03 E0= -.99683364E+03  d E =-.996838E+03  mag=    27.0000
   4 F= -.99684656E+03 E0= -.99684160E+03  d E =-.996847E+03  mag=    27.0000
   5 F= -.99179573E+03 E0= -.99179046E+03  d E =-.991796E+03  mag=    27.0000
   6 F= -.99664727E+03 E0= -.99664201E+03  d E =-.996647E+03  mag=    27.0000
   7 F= -.99700907E+03 E0= -.99700389E+03  d E =-.997009E+03  mag=    27.0000
   8 F= -.99700895E+03 E0= -.99700373E+03  d E =-.997009E+03  mag=    27.0000
   9 F= -.99709008E+03 E0= -.99708477E+03  d E =-.997090E+03  mag=    27.0000
  10 F= -.99653629E+03 E0= -.99653155E+03  d E =-.996536E+03  mag=    27.0000
  11 F= -.99709361E+03 E0= -.99708839E+03  d E =-.997094E+03  mag=    27.0000
  12 F= -.99686144E+03 E0= -.99685970E+03  d E =-.996861E+03  mag=    27.0000
  13 F= -.99717460E+03 E0= -.99717074E+03  d E =-.997175E+03  mag=    27.0000
  14 F= -.99722224E+03 E0= -.99722224E+03  d E =-.997222E+03  mag=    27.0000
  15 F= -.99731995E+03 E0= -.99731995E+03  d E =-.997320E+03  mag=    27.0000
  16 F= -.99733107E+03 E0= -.99733107E+03  d E =-.997331E+03  mag=    27.0000
  17 F= -.99735641E+03 E0= -.99735641E+03  d E =-.997356E+03  mag=    27.0000
  18 F= -.99736122E+03 E0= -.99736122E+03  d E =-.997361E+03  mag=    27.0000
  19 F= -.99736923E+03 E0= -.99736923E+03  d E =-.997369E+03  mag=    27.0000
  20 F= -.99573712E+03 E0= -.99573712E+03  d E =-.995737E+03  mag=    27.0000
  21 F= -.99736208E+03 E0= -.99736208E+03  d E =-.997362E+03  mag=    27.0000
  22 F= -.99660975E+03 E0= -.99660975E+03  d E =-.996610E+03  mag=    27.0000
  23 F= -.99732297E+03 E0= -.99732297E+03  d E =-.997323E+03  mag=    27.0000
  24 F= -.99734584E+03 E0= -.99734584E+03  d E =-.997346E+03  mag=    27.0000
  25 F= -.99743194E+03 E0= -.99743194E+03  d E =-.997432E+03  mag=    27.0000
  26 F= -.99757123E+03 E0= -.99757123E+03  d E =-.997571E+03  mag=    27.0000
  27 F= -.99743127E+03 E0= -.99743127E+03  d E =-.997431E+03  mag=    27.0000
  28 F= -.99763577E+03 E0= -.99763577E+03  d E =-.997636E+03  mag=    27.0000
  29 F= -.99757115E+03 E0= -.99757115E+03  d E =-.997571E+03  mag=    27.0000
  30 F= -.99766117E+03 E0= -.99766117E+03  d E =-.997661E+03  mag=    27.0000
  31 F= -.99762980E+03 E0= -.99762980E+03  d E =-.997630E+03  mag=    27.0000
  32 F= -.99766585E+03 E0= -.99766585E+03  d E =-.997666E+03  mag=    27.0000
  33 F= -.99765880E+03 E0= -.99765880E+03  d E =-.997659E+03  mag=    27.0000
  34 F= -.99766887E+03 E0= -.99766887E+03  d E =-.997669E+03  mag=    27.0000
  35 F= -.99767199E+03 E0= -.99767199E+03  d E =-.997672E+03  mag=    27.0000
  36 F= -.99765582E+03 E0= -.99765582E+03  d E =-.997656E+03  mag=    27.0000
  37 F= -.99767489E+03 E0= -.99767489E+03  d E =-.997675E+03  mag=    27.0000
  38 F= -.99767479E+03 E0= -.99767479E+03  d E =-.997675E+03  mag=    27.0000
  39 F= -.99767585E+03 E0= -.99767585E+03  d E =-.997676E+03  mag=    27.0000
  40 F= -.99743940E+03 E0= -.99743940E+03  d E =-.997439E+03  mag=    27.0000
  41 F= -.99767356E+03 E0= -.99767356E+03  d E =-.997674E+03  mag=    27.0000
  42 F= -.99765286E+03 E0= -.99765286E+03  d E =-.997653E+03  mag=    27.0000
   1 F= -.99767442E+03 E0= -.99767442E+03  d E =-.711055E-52  mag=    27.0000

       N       E                     dE             d eps       ncg     rms          rms(c)
DAV:   1    -0.997674409380E+03   -0.99767E+03   -0.37531E-04  1016   0.421E-02    0.185E-02
DAV:   2    -0.997674414916E+03   -0.55360E-05   -0.70974E-05   992   0.220E-02    0.143E-02
DAV:   3    -0.997674418146E+03   -0.32307E-05   -0.28550E-05   992   0.148E-02
   1 F= -.99767442E+03 E0= -.99767442E+03  d E =-.711055E-52  mag=    27.0000

  free  energy   TOTEN  =      -997.67441815 eV
  energy  without entropy=     -997.67441815  energy(sigma->0) =     -997.67441815
```

It has 1 hole more than the nominal charges would give. It started from the perfect crystal's positions, with the bonds round one or two ions bent to hold the extra charge, slightly shaken. In 44 steps F fell by 2.91 eV, E0 ended at −997.6744 eV, and the largest force ended at 0.118 eV/Å. The cell's moment is 27.00 μB, against 22.00 without the defect. The relaxation and the second sampling of k took 362 min of wall time on 16 CPU cores.

Its atoms are F 1 to 88, Ti 89 to 91, Mn 92 to 97, Fe 98 to 102, Zr 103 to 106 and Sn 107 to 112. These are the relaxed atoms nearest to the defect, and any others that moved far, with the moments that VASP found in their spheres.

| Atom | From the defect (Å) | Offset x, y, z (Å) | Moved (Å) | Moment (μB) |
|---|---|---|---|---|
| Fe100 (the defect's) | 0.00 | 0.00 0.00 0.00 | 0.05 | 4.49 |
| F68 | 1.78 | 0.12 0.04 1.78 | 0.11 | 0.19 |
| F59 | 1.89 | −1.89 0.02 −0.05 | 0.05 | 0.08 |
| F37 | 1.93 | 1.89 −0.08 −0.37 | 0.11 | 0.05 |
| F53 | 1.99 | −0.23 −0.31 −1.95 | 0.08 | 0.04 |
| F50 | 2.01 | 0.05 −2.01 −0.05 | 0.11 | 0.04 |
| F61 | 2.01 | −0.06 1.98 −0.36 | 0.17 | 0.03 |
| F80 | 3.31 | 1.38 1.46 −2.63 | 0.10 | 0.00 |
| F78 | 3.39 | 1.84 1.99 2.03 | 0.09 | 0.00 |
| F23 | 3.52 | 2.02 −2.08 1.98 | 0.06 | 0.00 |
| F56 | 3.55 | −1.95 1.94 2.25 | 0.08 | −0.01 |
| F45 | 3.72 | −2.02 −2.17 2.24 | 0.03 | 0.01 |
| Mn94 | 3.77 | 3.76 −0.05 −0.17 | 0.04 | 3.88 |
| Mn97 | 3.81 | −3.81 −0.02 −0.17 | 0.07 | 3.89 |

VASP's levels round the last filled one were these, in eV.

```
 spin component 1
 k-point     1 :       0.2300    0.2700   -0.2080
  band No.  band energies     occupation
    457      -0.8914      1.00000
    458      -0.8624      1.00000
    459      -0.8481      1.00000
    460      -0.8257      1.00000
    461      -0.6833      1.00000
    462      -0.4998      1.00000
    463       0.7189      0.00000
    464       0.9453      0.00000
    465       1.3270      0.00000
    466       1.6372      0.00000
    467       2.0677      0.00000
    468       2.1473      0.00000
 spin component 2
 k-point     1 :       0.2300    0.2700   -0.2080
  band No.  band energies     occupation
    430      -1.1969      1.00000
    431      -1.1820      1.00000
    432      -1.1198      1.00000
    433      -1.0062      1.00000
    434      -0.9772      1.00000
    435      -0.9369      1.00000
    436       2.5680      0.00000
    437       2.5860      0.00000
    438       2.6182      0.00000
    439       2.6969      0.00000
    440       2.7032      0.00000
    441       2.7277      0.00000
```

The mean potential at the atoms differs from the perfect cell's so that −0.013 eV is added to each, and the perfect cell's highest filled level, −0.296 eV, is taken away. The shares are from VASP's projections on the atoms.

| Spin | Band | Level (eV) | Filling | Atoms spanned | Largest shares |
|---|---|---|---|---|---|
| up | 462 | −0.22 | 1.00 | 7.7 | Mn97 26%, Mn96 15%, F72 14% |
| up | 463 | 1.00 | 0.00 | 2.2 | Mn95 66%, F66 7%, F88 7% |
| down | 435 | −0.65 | 1.00 | 3.8 | F68 46%, F78 19%, F12 8% |
| down | 436 | 2.85 | 0.00 | 3.1 | Ti90 44%, Ti91 34%, Mn93 4% |

VASP's potentials at the atoms were these, in eV.

```
       1 -81.0516       2 -81.1590       3 -82.4197       4 -83.3752       5 -82.9917
       6 -82.9776       7 -82.3674       8 -83.1036       9 -82.5536      10 -82.7063
      11 -82.1670      12 -80.6833      13 -82.3611      14 -82.3815      15 -82.9492
      16 -81.9678      17 -83.0010      18 -82.3199      19 -82.2900      20 -82.3936
      21 -82.3904      22 -82.4713      23 -81.4478      24 -82.5722      25 -82.1495
      26 -83.2978      27 -82.4622      28 -82.5932      29 -82.4107      30 -81.9625
      31 -82.3049      32 -82.3734      33 -82.0798      34 -81.4318      35 -82.0119
      36 -81.1862      37 -82.2375      38 -82.8236      39 -82.8006      40 -82.2136
      41 -82.8787      42 -82.4250      43 -82.3040      44 -82.6751      45 -82.3262
      46 -81.1332      47 -82.5216      48 -82.9342      49 -82.6885      50 -82.5602
      51 -82.3963      52 -83.0876      53 -82.0101      54 -82.6612      55 -82.5021
      56 -80.9163      57 -82.4892      58 -82.3903      59 -81.9096      60 -82.1512
      61 -82.5974      62 -82.4437      63 -83.0740      64 -82.4550      65 -82.3443
      66 -83.7083      67 -81.4394      68 -80.7340      69 -82.0713      70 -82.9976
      71 -82.4120      72 -81.6829      73 -82.9237      74 -82.9038      75 -82.4512
      76 -82.4267      77 -82.1710      78 -81.1523      79 -81.1599      80 -80.9495
      81 -82.9124      82 -82.8613      83 -82.5233      84 -82.4768      85 -82.7750
      86 -82.4597      87 -82.4026      88 -83.8806      89 -62.4661      90 -62.6897
      91 -62.6068      92 -79.5912      93 -82.0412      94 -79.9696      95 -82.4398
      96 -79.7394      97 -79.7284      98 -56.8474      99 -56.8327     100 -56.1036
     101 -56.9039     102 -56.9315     103 -88.4007     104 -88.5814     105 -88.2138
     106 -88.6675     107-111.4624     108-111.4997     109-111.1619     110-111.4509
     111-111.2532     112-111.3856
```

Mn92, 7.2 Å away, lies 2.9 V from the far atoms' median, and its moment has gone from 3.00 to 3.88 μB, so it holds a carrier. So the alignment leaves out F1, F19, F22, F29, F30, F44 and Mn92. Mn93, 3.8 Å away, lies 2.7 V from the far atoms' median, and its moment has gone from 3.89 to 3.08 μB, so it holds a carrier. So the alignment leaves out F10 and F28.

The point-charge model gives +0.200 eV for the images. Beyond 4.36 Å the 71 remaining far atoms' potentials differ from the model's by −0.041 V, with a scatter of 0.205 V. So E_corr = 0.200 − (−1)(−0.041) = +0.158 eV.

E_defect − E_perfect = −997.6744 − (−1004.5352) = 6.861 eV.

With the second sampling of k the same atoms gave this.

```
   1 F= -.99767231E+03 E0= -.99767231E+03  d E =-.288533E-42  mag=    27.0000
```

There the difference is −997.6723 − (−1004.5480) = 6.876 eV. The error bar is √(0.015² + 0.205² + 0.004²), which is rounded to 0.21 eV.

Against the pure elements, with E_F = 0, E_f = 6.861 + (0.158) + (−12.696) − (−11.381) + (−1)(−0.301) = 6.01 ± 0.21 eV. It becomes 6.01 + (−16.51) − (−10.96) = 0.45 eV when fixed by the rival phases.

##### Charge −2

VASP printed this energy after each step of the relaxation, in eV, and then these last iterations.

```
   1 F= -.99603624E+03 E0= -.99603128E+03  d E =-.991822E-02  mag=    27.9995
   1 F= -.99685804E+03 E0= -.99685298E+03  d E =-.996858E+03  mag=    27.9950
   2 F= -.99726325E+03 E0= -.99725845E+03  d E =-.997263E+03  mag=    28.0007
   3 F= -.99739857E+03 E0= -.99739378E+03  d E =-.997399E+03  mag=    28.0016
   4 F= -.99745164E+03 E0= -.99744696E+03  d E =-.997452E+03  mag=    28.0032
   5 F= -.99748628E+03 E0= -.99748284E+03  d E =-.997486E+03  mag=    28.0001
   6 F= -.99750005E+03 E0= -.99750005E+03  d E =-.997500E+03  mag=    28.0006
   7 F= -.99756330E+03 E0= -.99756330E+03  d E =-.997563E+03  mag=    28.0004
   8 F= -.99760927E+03 E0= -.99760927E+03  d E =-.997609E+03  mag=    27.9999
   9 F= -.99750593E+03 E0= -.99750593E+03  d E =-.997506E+03  mag=    27.9999
  10 F= -.99770517E+03 E0= -.99770517E+03  d E =-.997705E+03  mag=    28.0003
  11 F= -.99738051E+03 E0= -.99738051E+03  d E =-.997381E+03  mag=    28.0002
  12 F= -.99781047E+03 E0= -.99781047E+03  d E =-.997810E+03  mag=    27.9998
  13 F= -.99781565E+03 E0= -.99781565E+03  d E =-.997816E+03  mag=    28.0000
  14 F= -.99784743E+03 E0= -.99784743E+03  d E =-.997847E+03  mag=    28.0000
  15 F= -.99785075E+03 E0= -.99785075E+03  d E =-.997851E+03  mag=    27.9999
  16 F= -.99785386E+03 E0= -.99785386E+03  d E =-.997854E+03  mag=    27.9999
  17 F= -.99785365E+03 E0= -.99785365E+03  d E =-.997854E+03  mag=    28.0000
  18 F= -.99785457E+03 E0= -.99785457E+03  d E =-.997855E+03  mag=    28.0000
  19 F= -.99785012E+03 E0= -.99785012E+03  d E =-.997850E+03  mag=    27.9999
  20 F= -.99785400E+03 E0= -.99785400E+03  d E =-.997854E+03  mag=    28.0000
  21 F= -.99785058E+03 E0= -.99785058E+03  d E =-.997851E+03  mag=    28.0001
  22 F= -.99785509E+03 E0= -.99785509E+03  d E =-.997855E+03  mag=    28.0000
   1 F= -.99785547E+03 E0= -.99785547E+03  d E =-.694969E-16  mag=    28.0000

       N       E                     dE             d eps       ncg     rms          rms(c)
...
DAV:   5    -0.997857769075E+03    0.81045E-02   -0.54324E-02  2352   0.755E-01    0.368E-01
DAV:   6    -0.997858311367E+03   -0.54229E-03   -0.12265E-02  2128   0.264E-01    0.327E-01
DAV:   7    -0.997857075316E+03    0.12361E-02   -0.20706E-03  1888   0.158E-01    0.206E-01
DAV:   8    -0.997856075471E+03    0.99985E-03   -0.29565E-03  2224   0.209E-01    0.117E-01
DAV:   9    -0.997855664678E+03    0.41079E-03   -0.92915E-04  1440   0.141E-01    0.975E-02
DAV:  10    -0.997855471191E+03    0.19349E-03   -0.86182E-04  1464   0.101E-01
   1 F= -.99785547E+03 E0= -.99785547E+03  d E =-.694969E-16  mag=    28.0000

  free  energy   TOTEN  =      -997.85547119 eV
  energy  without entropy=     -997.85547119  energy(sigma->0) =     -997.85547119
```

At this charge every ion could keep its nominal one. It started from the perfect crystal's positions, slightly shaken. In 24 steps F fell by 1.82 eV, E0 ended at −997.8555 eV, and the largest force ended at 0.060 eV/Å. The cell's moment is 28.00 μB, against 22.00 without the defect. The relaxation and the second sampling of k took 96 min of wall time on 16 CPU cores.

Its atoms are F 1 to 88, Ti 89 to 91, Mn 92 to 97, Fe 98 to 102, Zr 103 to 106 and Sn 107 to 112. These are the relaxed atoms nearest to the defect, and any others that moved far, with the moments that VASP found in their spheres.

| Atom | From the defect (Å) | Offset x, y, z (Å) | Moved (Å) | Moment (μB) |
|---|---|---|---|---|
| Fe100 (the defect's) | 0.00 | 0.00 0.00 0.00 | 0.05 | 4.48 |
| F68 | 1.77 | 0.14 0.06 1.77 | 0.14 | 0.20 |
| F59 | 1.89 | −1.88 0.03 −0.09 | 0.08 | 0.08 |
| F37 | 1.93 | 1.89 −0.08 −0.37 | 0.11 | 0.05 |
| F53 | 1.99 | −0.20 −0.35 −1.95 | 0.08 | 0.04 |
| F50 | 2.01 | 0.07 −2.01 −0.04 | 0.12 | 0.04 |
| F61 | 2.01 | −0.05 1.98 −0.38 | 0.19 | 0.03 |
| F80 | 3.29 | 1.38 1.46 −2.62 | 0.09 | 0.00 |
| F78 | 3.41 | 1.90 1.97 2.04 | 0.12 | 0.00 |
| F56 | 3.53 | −1.90 2.03 2.17 | 0.17 | 0.00 |
| F23 | 3.63 | 2.17 −2.13 1.98 | 0.19 | 0.00 |
| F45 | 3.67 | −2.02 −2.15 2.18 | 0.10 | −0.04 |
| Mn94 | 3.77 | 3.76 −0.05 −0.17 | 0.02 | 3.88 |
| Mn97 | 3.82 | −3.81 −0.02 −0.20 | 0.07 | 3.89 |

VASP's levels round the last filled one were these, in eV.

```
 spin component 1
 k-point     1 :       0.2300    0.2700   -0.2080
  band No.  band energies     occupation
    458      -0.8202      1.00000
    459      -0.7858      1.00000
    460      -0.7063      1.00000
    461      -0.6383      1.00000
    462      -0.6045      1.00000
    463      -0.5322      1.00000
    464       0.8126      0.00000
    465       1.5407      0.00000
    466       2.0038      0.00000
    467       2.0652      0.00000
    468       2.3143      0.00000
    469       2.3292      0.00000
 spin component 2
 k-point     1 :       0.2300    0.2700   -0.2080
  band No.  band energies     occupation
    430      -1.2009      1.00000
    431      -1.1486      1.00000
    432      -1.0028      1.00000
    433      -0.9442      1.00000
    434      -0.9201      1.00000
    435      -0.8786      1.00000
    436       2.4447      0.00000
    437       2.6000      0.00000
    438       2.6406      0.00000
    439       2.6751      0.00000
    440       2.6876      0.00000
    441       2.7199      0.00000
```

The mean potential at the atoms differs from the perfect cell's so that −0.078 eV is added to each, and the perfect cell's highest filled level, −0.296 eV, is taken away. The shares are from VASP's projections on the atoms.

| Spin | Band | Level (eV) | Filling | Atoms spanned | Largest shares |
|---|---|---|---|---|---|
| up | 463 | −0.31 | 1.00 | 10.1 | Mn97 20%, F79 13%, Mn96 12% |
| up | 464 | 1.03 | 0.00 | 2.5 | Mn93 62%, F26 7%, F28 7% |
| down | 435 | −0.66 | 1.00 | 3.2 | F56 54%, F68 9%, F46 7% |
| down | 436 | 2.66 | 0.00 | 2.9 | Ti90 42%, Ti91 40%, Mn93 5% |

VASP's potentials at the atoms were these, in eV.

```
       1 -81.1694       2 -81.2698       3 -82.4706       4 -83.5371       5 -82.9073
       6 -83.1314       7 -82.4556       8 -82.9019       9 -82.6405      10 -82.8540
      11 -82.1978      12 -80.6858      13 -82.4418      14 -82.4751      15 -83.0936
      16 -82.0891      17 -83.1053      18 -82.3432      19 -82.2269      20 -82.5043
      21 -82.5000      22 -82.5109      23 -81.2261      24 -82.6725      25 -82.2012
      26 -83.4069      27 -82.3435      28 -82.7453      29 -82.5595      30 -81.9535
      31 -82.4430      32 -82.4670      33 -82.0262      34 -81.2748      35 -82.1411
      36 -81.2187      37 -82.3979      38 -82.6755      39 -82.9722      40 -82.2906
      41 -82.5997      42 -82.5608      43 -82.4397      44 -82.7132      45 -81.0206
      46 -81.1296      47 -82.6232      48 -83.0130      49 -82.7539      50 -82.6719
      51 -82.3829      52 -82.8593      53 -82.1370      54 -82.6251      55 -82.1650
      56 -80.5546      57 -82.6354      58 -82.4136      59 -81.9826      60 -82.1420
      61 -82.7299      62 -82.3063      63 -82.2248      64 -82.4828      65 -82.4134
      66 -82.4577      67 -81.2427      68 -80.8279      69 -82.1460      70 -83.1602
      71 -82.2996      72 -81.7691      73 -82.4512      74 -81.8771      75 -82.4455
      76 -82.4423      77 -82.0337      78 -81.1524      79 -81.1860      80 -81.0738
      81 -83.0441      82 -82.7322      83 -82.6476      84 -82.2264      85 -82.6609
      86 -82.4632      87 -82.4416      88 -82.7396      89 -62.5515      90 -62.7844
      91 -62.7405      92 -79.6613      93 -82.1551      94 -80.0879      95 -79.5470
      96 -79.7892      97 -79.7483      98 -56.8529      99 -56.9299     100 -56.1821
     101 -56.9311     102 -56.8840     103 -88.4364     104 -88.6695     105 -88.3224
     106 -88.6199     107-111.1187     108-111.2560     109-111.1772     110-111.1550
     111-111.2396     112-111.1149
```

Mn93, 3.8 Å away, lies 3.1 V from the far atoms' median, and its moment has gone from 3.89 to 3.08 μB, so it holds a carrier. So the alignment leaves out F10 and F28. Mn95, 4.7 Å away, lies 2.9 V from the far atoms' median, and its moment has gone from 3.00 to 3.88 μB, so it holds a carrier. So the alignment leaves out F63, F73, F88 and Mn95. Mn92, 7.2 Å away, lies 2.9 V from the far atoms' median, and its moment has gone from 3.00 to 3.87 μB, so it holds a carrier. So the alignment leaves out F1, F19, F22, F29, F30, F44 and Mn92.

The point-charge model gives +0.799 eV for the images. Beyond 4.36 Å the 67 remaining far atoms' potentials differ from the model's by −0.131 V, with a scatter of 0.328 V. So E_corr = 0.799 − (−2)(−0.131) = +0.536 eV.

E_defect − E_perfect = −997.8555 − (−1004.5352) = 6.680 eV.

With the second sampling of k the same atoms gave this.

```
   1 F= -.99786073E+03 E0= -.99786073E+03  d E =-.233858E-13  mag=    28.0003
```

There the difference is −997.8607 − (−1004.5480) = 6.687 eV. The error bar is √(0.008² + 0.656² + 0.001²), which is rounded to 0.66 eV.

Against the pure elements, with E_F = 0, E_f = 6.680 + (0.536) + (−12.696) − (−11.381) + (−2)(−0.301) = 6.50 ± 0.66 eV. It becomes 6.50 + (−16.51) − (−10.96) = 0.95 eV when fixed by the rival phases.

##### Its transition levels

Its lowest states cross where E_F = (5.78 − (5.70))/1 = 0.08 eV, from +1 to 0, E_F = (6.01 − (5.78))/1 = 0.22 eV, from 0 to −1 and E_F = (6.50 − (6.01))/1 = 0.50 eV, from −1 to −2.

#### The Fe-on-Mn antisite, on site Mn1

##### Charge +1

VASP printed this energy after each step of the relaxation, in eV, and then these last iterations.

```
   1 F= -.99920163E+03 E0= -.99920163E+03  d E =-.589688E-11  mag=    22.0002
   1 F= -.10021449E+04 E0= -.10021439E+04  d E =-.100214E+04  mag=    22.0031
   2 F= -.10022325E+04 E0= -.10022316E+04  d E =-.100223E+04  mag=    22.0000
   3 F= -.10025041E+04 E0= -.10025034E+04  d E =-.100250E+04  mag=    22.0001
   4 F= -.10025684E+04 E0= -.10025683E+04  d E =-.100257E+04  mag=    21.9992
   5 F= -.10026332E+04 E0= -.10026332E+04  d E =-.100263E+04  mag=    22.0000
   6 F= -.10026533E+04 E0= -.10026533E+04  d E =-.100265E+04  mag=    22.0004
   7 F= -.10026655E+04 E0= -.10026655E+04  d E =-.100267E+04  mag=    22.0002
   8 F= -.10026790E+04 E0= -.10026790E+04  d E =-.100268E+04  mag=    22.0006
   9 F= -.10026906E+04 E0= -.10026906E+04  d E =-.100269E+04  mag=    22.0002
  10 F= -.10027588E+04 E0= -.10027588E+04  d E =-.100276E+04  mag=    22.0005
  11 F= -.10028576E+04 E0= -.10028576E+04  d E =-.100286E+04  mag=    22.0000
  12 F= -.10028258E+04 E0= -.10028258E+04  d E =-.100283E+04  mag=    21.9999
  13 F= -.10029176E+04 E0= -.10029176E+04  d E =-.100292E+04  mag=    22.0000
  14 F= -.10029320E+04 E0= -.10029320E+04  d E =-.100293E+04  mag=    21.9999
  15 F= -.10029455E+04 E0= -.10029455E+04  d E =-.100295E+04  mag=    22.0002
  16 F= -.10029488E+04 E0= -.10029488E+04  d E =-.100295E+04  mag=    22.0002
  17 F= -.10029506E+04 E0= -.10029506E+04  d E =-.100295E+04  mag=    22.0002
  18 F= -.10029496E+04 E0= -.10029496E+04  d E =-.100295E+04  mag=    22.0001
  19 F= -.10029531E+04 E0= -.10029531E+04  d E =-.100295E+04  mag=    22.0001
  20 F= -.10029401E+04 E0= -.10029401E+04  d E =-.100294E+04  mag=    22.0000
  21 F= -.10029530E+04 E0= -.10029530E+04  d E =-.100295E+04  mag=    22.0000
  22 F= -.10029450E+04 E0= -.10029450E+04  d E =-.100294E+04  mag=    22.0000
  23 F= -.10029552E+04 E0= -.10029552E+04  d E =-.100296E+04  mag=    21.9999
  24 F= -.10029541E+04 E0= -.10029541E+04  d E =-.100295E+04  mag=    22.0000
   1 F= -.10029559E+04 E0= -.10029559E+04  d E =-.101855E-17  mag=    22.0000

       N       E                     dE             d eps       ncg     rms          rms(c)
...
DAV:   6    -0.100296269562E+04   -0.26037E-02   -0.44706E-02  2056   0.490E-01    0.550E-01
DAV:   7    -0.100296033884E+04    0.23568E-02   -0.57206E-03  2224   0.198E-01    0.349E-01
DAV:   8    -0.100295791874E+04    0.24201E-02   -0.41083E-03  2336   0.220E-01    0.174E-01
DAV:   9    -0.100295679015E+04    0.11286E-02   -0.17440E-03  1896   0.183E-01    0.127E-01
DAV:  10    -0.100295601729E+04    0.77286E-03   -0.12017E-03  1784   0.201E-01    0.750E-02
DAV:  11    -0.100295587407E+04    0.14323E-03   -0.16144E-03  1960   0.141E-01
   1 F= -.10029559E+04 E0= -.10029559E+04  d E =-.101855E-17  mag=    22.0000

  free  energy   TOTEN  =     -1002.95587407 eV
  energy  without entropy=    -1002.95587407  energy(sigma->0) =    -1002.95587407
```

It has 3 holes more than the nominal charges would give. It started from the perfect crystal's positions, with the bonds round one or two ions bent to hold the extra charge, slightly shaken. In 26 steps F fell by 3.75 eV, E0 ended at −1002.9559 eV, and the largest force ended at 0.087 eV/Å. The cell's moment is 22.00 μB, against 22.00 without the defect. The relaxation and the second sampling of k took 108 min of wall time on 16 CPU cores.

Its atoms are F 1 to 88, Ti 89 to 92, Mn 93 to 97, Fe 98 to 102, Zr 103 to 106 and Sn 107 to 112. These are the relaxed atoms nearest to the defect, and any others that moved far, with the moments that VASP found in their spheres.

| Atom | From the defect (Å) | Offset x, y, z (Å) | Moved (Å) | Moment (μB) |
|---|---|---|---|---|
| Fe100 (the defect's) | 0.00 | 0.00 0.00 0.00 | 0.06 | 4.52 |
| F74 | 1.87 | −0.35 1.80 −0.35 | 0.09 | 0.08 |
| F63 | 1.91 | 0.41 −1.85 0.25 | 0.13 | 0.07 |
| F73 | 1.91 | 0.30 0.34 1.86 | 0.05 | 0.14 |
| F66 | 1.92 | 1.88 0.24 −0.30 | 0.18 | 0.05 |
| F88 | 1.95 | −1.89 −0.24 0.40 | 0.13 | 0.05 |
| F45 | 1.96 | −0.34 −0.33 −1.90 | 0.34 | −0.41 |
| F33 | 3.33 | −1.87 −2.75 −0.23 | 0.07 | −0.01 |
| F71 | 3.39 | 1.86 2.80 0.44 | 0.05 | 0.00 |
| F79 | 3.42 | −1.56 −1.76 −2.48 | 0.25 | −0.42 |
| F84 | 3.52 | −0.56 2.89 1.92 | 0.06 | 0.00 |
| F68 | 3.59 | 2.00 1.93 −2.27 | 0.06 | 0.00 |
| F13 | 3.62 | 1.91 −1.96 −2.37 | 0.11 | 0.00 |
| F46 | 3.71 | −2.03 1.93 −2.43 | 0.05 | −0.04 |

These pairs are much closer than any of their kind in the perfect crystal: F–F at 1.97 Å.

VASP's levels round the last filled one were these, in eV.

```
 spin component 1
 k-point     1 :       0.2300    0.2700   -0.2080
  band No.  band energies     occupation
    452      -1.1993      1.00000
    453      -1.1391      1.00000
    454      -1.1082      1.00000
    455      -1.0820      1.00000
    456      -1.0072      1.00000
    457      -0.8932      1.00000
    458      -0.2172      0.00000
    459       0.5915      0.00000
    460       0.8209      0.00000
    461       1.2106      0.00000
    462       1.3837      0.00000
    463       1.4812      0.00000
 spin component 2
 k-point     1 :       0.2300    0.2700   -0.2080
  band No.  band energies     occupation
    430      -1.3574      1.00000
    431      -1.2839      1.00000
    432      -1.2380      1.00000
    433      -1.2125      1.00000
    434      -1.1577      1.00000
    435      -0.9803      1.00000
    436       2.3523      0.00000
    437       2.5359      0.00000
    438       2.5820      0.00000
    439       2.6626      0.00000
    440       2.6755      0.00000
    441       2.7040      0.00000
```

The mean potential at the atoms differs from the perfect cell's so that +0.078 eV is added to each, and the perfect cell's highest filled level, −0.296 eV, is taken away. The shares are from VASP's projections on the atoms.

| Spin | Band | Level (eV) | Filling | Atoms spanned | Largest shares |
|---|---|---|---|---|---|
| up | 457 | −0.52 | 1.00 | 2.6 | F56 56%, F46 25%, Mn97 4% |
| up | 458 | 0.16 | 0.00 | 2.7 | F45 47%, F79 38%, Mn96 5% |
| down | 435 | −0.61 | 1.00 | 1.6 | F56 78%, F46 6%, F77 6% |
| down | 436 | 2.73 | 0.00 | 4 | Ti92 42%, Ti89 23%, Mn94 12% |

VASP's potentials at the atoms were these, in eV.

```
       1 -82.1737       2 -81.3598       3 -82.4771       4 -83.3924       5 -82.6880
       6 -82.9040       7 -82.2027       8 -82.9389       9 -82.4225      10 -82.8231
      11 -82.3023      12 -80.9332      13 -82.4611      14 -82.2104      15 -83.0505
      16 -81.9243      17 -83.0497      18 -82.2500      19 -82.8941      20 -82.2341
      21 -82.1731      22 -83.4731      23 -81.4004      24 -82.5086      25 -81.9250
      26 -83.4487      27 -82.3122      28 -82.9190      29 -82.7982      30 -82.7556
      31 -82.2326      32 -82.2179      33 -82.0363      34 -81.2330      35 -82.1948
      36 -80.9019      37 -83.1537      38 -82.8043      39 -82.8115      40 -82.3086
      41 -82.6781      42 -82.4864      43 -82.1921      44 -83.5757      45 -82.9295
      46 -81.3069      47 -82.4786      48 -83.0734      49 -82.7976      50 -83.0238
      51 -82.1477      52 -83.0311      53 -82.4902      54 -82.7396      55 -82.1097
      56 -80.6392      57 -82.4665      58 -82.1423      59 -83.0075      60 -81.8720
      61 -83.2661      62 -82.1532      63 -82.5005      64 -82.2063      65 -82.1713
      66 -82.8750      67 -81.4468      68 -82.5973      69 -81.9354      70 -83.0454
      71 -82.2970      72 -82.3735      73 -82.3141      74 -82.1875      75 -82.2090
      76 -82.1859      77 -81.9358      78 -81.2716      79 -83.2756      80 -80.9541
      81 -83.0269      82 -82.8386      83 -82.9377      84 -82.1106      85 -82.8571
      86 -82.3801      87 -82.1395      88 -83.0490      89 -62.6874      90 -62.7446
      91 -62.6468      92 -62.8309      93 -82.3059      94 -82.2920      95 -80.2347
      96 -80.6705      97 -80.0506      98 -56.7588      99 -56.8035     100 -56.8754
     101 -56.7773     102 -56.7564     103 -88.1610     104 -88.5129     105 -88.1932
     106 -88.4416     107-111.4156     108-111.1839     109-111.2459     110-111.4560
     111-111.2921     112-111.0579
```

Mn94, 7.5 Å away, lies 2.8 V from the far atoms' median, and its moment has gone from 3.89 to 3.07 μB, so it holds a carrier. So the alignment leaves out F4, F10, F26, F28, F35, Mn94 and F61. F79, 3.4 Å away, lies 2.1 V from the far atoms' median, and its moment has gone from −0.04 to −0.42 μB, so it holds a carrier. So the alignment leaves out Mn96.

The point-charge model gives +0.200 eV for the images. Beyond 4.36 Å the 75 remaining far atoms' potentials differ from the model's by +0.126 V, with a scatter of 0.283 V. So E_corr = 0.200 − (+1)(0.126) = +0.073 eV.

E_defect − E_perfect = −1002.9559 − (−1004.5352) = 1.579 eV.

With the second sampling of k the same atoms gave this.

```
   1 F= -.10029706E+04 E0= -.10029706E+04  d E =-.372283E-24  mag=    21.9998
```

There the difference is −1002.9706 − (−1004.5480) = 1.577 eV. The error bar is √(0.002² + 0.283² + 0.003²), which is rounded to 0.28 eV.

Against the pure elements, with E_F = 0, E_f = 1.579 + (0.073) + (−11.880) − (−11.381) + (+1)(−0.301) = 0.85 ± 0.28 eV. It becomes 0.85 + (−11.29) − (−10.96) = 0.52 eV when fixed by the rival phases.

##### Charge 0

VASP printed this energy after each step of the relaxation, in eV, and then these last iterations.

```
   1 F= -.10001499E+04 E0= -.10001499E+04  d E =-.723634E-61  mag=    23.0020
   1 F= -.10026587E+04 E0= -.10026562E+04  d E =-.100266E+04  mag=    23.0014
   2 F= -.10030200E+04 E0= -.10030183E+04  d E =-.100302E+04  mag=    23.0002
   3 F= -.10031733E+04 E0= -.10031733E+04  d E =-.100317E+04  mag=    22.9995
   4 F= -.10033142E+04 E0= -.10033142E+04  d E =-.100331E+04  mag=    23.0002
   5 F= -.10033550E+04 E0= -.10033550E+04  d E =-.100335E+04  mag=    23.0004
   6 F= -.10033882E+04 E0= -.10033882E+04  d E =-.100339E+04  mag=    23.0000
   7 F= -.10033929E+04 E0= -.10033929E+04  d E =-.100339E+04  mag=    23.0003
   8 F= -.10034006E+04 E0= -.10034006E+04  d E =-.100340E+04  mag=    22.9998
   9 F= -.10034075E+04 E0= -.10034075E+04  d E =-.100341E+04  mag=    23.0001
  10 F= -.10034246E+04 E0= -.10034246E+04  d E =-.100342E+04  mag=    23.0001
  11 F= -.10032273E+04 E0= -.10032273E+04  d E =-.100323E+04  mag=    22.9998
  12 F= -.10034369E+04 E0= -.10034369E+04  d E =-.100344E+04  mag=    23.0003
  13 F= -.10032737E+04 E0= -.10032737E+04  d E =-.100327E+04  mag=    23.0003
  14 F= -.10034621E+04 E0= -.10034621E+04  d E =-.100346E+04  mag=    23.0000
  15 F= -.10033876E+04 E0= -.10033876E+04  d E =-.100339E+04  mag=    23.0000
  16 F= -.10034943E+04 E0= -.10034943E+04  d E =-.100349E+04  mag=    23.0000
  17 F= -.10034725E+04 E0= -.10034725E+04  d E =-.100347E+04  mag=    23.0000
  18 F= -.10035339E+04 E0= -.10035339E+04  d E =-.100353E+04  mag=    23.0000
  19 F= -.10035057E+04 E0= -.10035057E+04  d E =-.100351E+04  mag=    23.0002
  20 F= -.10035581E+04 E0= -.10035581E+04  d E =-.100356E+04  mag=    23.0000
  21 F= -.10035645E+04 E0= -.10035645E+04  d E =-.100356E+04  mag=    23.0001
  22 F= -.10035707E+04 E0= -.10035707E+04  d E =-.100357E+04  mag=    23.0000
  23 F= -.10035729E+04 E0= -.10035729E+04  d E =-.100357E+04  mag=    23.0000
  24 F= -.10035726E+04 E0= -.10035726E+04  d E =-.100357E+04  mag=    23.0000
   1 F= -.10035743E+04 E0= -.10035743E+04  d E =-.923160E-56  mag=    23.0000
   1 F= -.10035567E+04 E0= -.10035567E+04  d E =-.509899E-66  mag=    23.0000
   1 F= -.10035753E+04 E0= -.10035753E+04  d E =-.584054E-67  mag=    23.0000
   1 F= -.10035716E+04 E0= -.10035716E+04  d E =-.387231E-57  mag=    23.0000

       N       E                     dE             d eps       ncg     rms          rms(c)
...
DAV:  10    -0.100358957677E+04    0.12714E-01   -0.43320E-02  2648   0.841E-01    0.404E-01
DAV:  11    -0.100358156993E+04    0.80068E-02   -0.13414E-02  2904   0.654E-01    0.306E-01
DAV:  12    -0.100357254299E+04    0.90269E-02   -0.97434E-03  3280   0.958E-01    0.283E-01
DAV:  13    -0.100357101595E+04    0.15270E-02   -0.17696E-02  2696   0.579E-01    0.208E-01
DAV:  14    -0.100357155050E+04   -0.53455E-03   -0.80297E-03  2184   0.219E-01    0.280E-01
DAV:  15    -0.100357156628E+04   -0.15776E-04   -0.74524E-04  1264   0.707E-02
   1 F= -.10035716E+04 E0= -.10035716E+04  d E =-.387231E-57  mag=    23.0000

  free  energy   TOTEN  =     -1003.57156628 eV
  energy  without entropy=    -1003.57156628  energy(sigma->0) =    -1003.57156628
```

It has 2 holes more than the nominal charges would give. It started from PET-MAD's structure, with the bonds round one or two ions bent to hold the extra charge, slightly shaken. In 29 steps F fell by 3.42 eV, E0 ended at −1003.5716 eV, and the largest force ended at 0.122 eV/Å. The cell's moment is 23.00 μB, against 22.00 without the defect. The relaxation and the second sampling of k took 126 min of wall time on 16 CPU cores.

Its atoms are F 1 to 88, Ti 89 to 92, Mn 93 to 97, Fe 98 to 102, Zr 103 to 106 and Sn 107 to 112. These are the relaxed atoms nearest to the defect, and any others that moved far, with the moments that VASP found in their spheres.

| Atom | From the defect (Å) | Offset x, y, z (Å) | Moved (Å) | Moment (μB) |
|---|---|---|---|---|
| Fe100 (the defect's) | 0.00 | 0.00 0.00 0.00 | 0.16 | 4.50 |
| F45 | 1.78 | −0.13 −0.22 −1.76 | 0.22 | 0.20 |
| F74 | 1.90 | −0.40 1.85 −0.15 | 0.13 | 0.07 |
| F66 | 1.94 | 1.92 0.28 0.03 | 0.09 | 0.04 |
| F63 | 1.95 | 0.37 −1.87 0.40 | 0.11 | 0.05 |
| F88 | 1.98 | −1.90 −0.26 0.47 | 0.09 | 0.04 |
| F73 | 2.00 | 0.19 0.31 1.97 | 0.04 | 0.13 |
| F33 | 3.36 | −1.90 −2.77 −0.12 | 0.09 | 0.00 |
| F71 | 3.40 | 1.85 2.79 0.62 | 0.02 | 0.00 |
| F68 | 3.41 | 1.93 1.89 −2.08 | 0.04 | 0.00 |
| F13 | 3.49 | 1.77 −2.07 −2.18 | 0.04 | 0.00 |
| F46 | 3.62 | −2.11 1.90 −2.25 | 0.05 | −0.04 |
| F84 | 3.62 | −0.59 2.89 2.11 | 0.05 | 0.00 |
| F79 | 3.68 | −1.84 −2.01 −2.46 | 0.10 | 0.00 |

VASP's levels round the last filled one were these, in eV.

```
 spin component 1
 k-point     1 :       0.2300    0.2700   -0.2080
  band No.  band energies     occupation
    453      -0.9827      1.00000
    454      -0.9483      1.00000
    455      -0.9153      1.00000
    456      -0.8628      1.00000
    457      -0.8374      1.00000
    458      -0.7072      1.00000
    459       0.5412      0.00000
    460       0.7775      0.00000
    461       1.3493      0.00000
    462       1.4088      0.00000
    463       1.8159      0.00000
    464       1.9535      0.00000
 spin component 2
 k-point     1 :       0.2300    0.2700   -0.2080
  band No.  band energies     occupation
    430      -1.2453      1.00000
    431      -1.1784      1.00000
    432      -1.0956      1.00000
    433      -0.9999      1.00000
    434      -0.9105      1.00000
    435      -0.8289      1.00000
    436       2.3027      0.00000
    437       2.6003      0.00000
    438       2.6702      0.00000
    439       2.6741      0.00000
    440       2.7030      0.00000
    441       2.7362      0.00000
```

The mean potential at the atoms differs from the perfect cell's so that +0.046 eV is added to each, and the perfect cell's highest filled level, −0.296 eV, is taken away. The shares are from VASP's projections on the atoms.

| Spin | Band | Level (eV) | Filling | Atoms spanned | Largest shares |
|---|---|---|---|---|---|
| up | 458 | −0.36 | 1.00 | 4 | F56 41%, F35 26%, Mn94 6% |
| up | 459 | 0.88 | 0.00 | 2.5 | Mn96 61%, F72 11%, F48 5% |
| down | 435 | −0.49 | 1.00 | 3.3 | F56 47%, F45 27%, F74 9% |
| down | 436 | 2.65 | 0.00 | 3.2 | Ti90 44%, Ti91 32%, Mn96 11% |

E_defect − E_perfect = −1003.5716 − (−1004.5352) = 0.964 eV.

With the second sampling of k the same atoms gave this.

```
   1 F= -.10035882E+04 E0= -.10035882E+04  d E =-.171051E-18  mag=    22.9995
```

There the difference is −1003.5882 − (−1004.5480) = 0.960 eV. The error bar is √(0.004² + 0.006²), which is rounded to 0.01 eV.

Against the pure elements, with E_F = 0, E_f = 0.964 + (−11.880) − (−11.381) = 0.46 ± 0.01 eV. It becomes 0.46 + (−11.29) − (−10.96) = 0.13 eV when fixed by the rival phases.

##### Charge −1

VASP printed this energy after each step of the relaxation, in eV, and then these last iterations.

```
   1 F= -.10011559E+04 E0= -.10011512E+04  d E =-.940293E-02  mag=    24.0000
   1 F= -.10027286E+04 E0= -.10027246E+04  d E =-.100273E+04  mag=    24.0000
   2 F= -.10013869E+04 E0= -.10013821E+04  d E =-.100139E+04  mag=    24.0000
   3 F= -.99730480E+03 E0= -.99729976E+03  d E =-.997305E+03  mag=    24.0000
   4 F= -.10018161E+04 E0= -.10018128E+04  d E =-.100182E+04  mag=    24.0000
   5 F= -.10026667E+04 E0= -.10026667E+04  d E =-.100267E+04  mag=    24.0000
   6 F= -.10032594E+04 E0= -.10032594E+04  d E =-.100326E+04  mag=    24.0000
   7 F= -.10034661E+04 E0= -.10034661E+04  d E =-.100347E+04  mag=    24.0000
   8 F= -.10035404E+04 E0= -.10035404E+04  d E =-.100354E+04  mag=    24.0000
   9 F= -.10035900E+04 E0= -.10035900E+04  d E =-.100359E+04  mag=    24.0000
  10 F= -.10036515E+04 E0= -.10036515E+04  d E =-.100365E+04  mag=    24.0000
  11 F= -.10037285E+04 E0= -.10037285E+04  d E =-.100373E+04  mag=    24.0000
  12 F= -.10037614E+04 E0= -.10037614E+04  d E =-.100376E+04  mag=    24.0000
  13 F= -.10037866E+04 E0= -.10037866E+04  d E =-.100379E+04  mag=    24.0000
  14 F= -.10038010E+04 E0= -.10038010E+04  d E =-.100380E+04  mag=    24.0000
  15 F= -.10038082E+04 E0= -.10038082E+04  d E =-.100381E+04  mag=    24.0000
  16 F= -.10038138E+04 E0= -.10038138E+04  d E =-.100381E+04  mag=    24.0000
  17 F= -.10038098E+04 E0= -.10038098E+04  d E =-.100381E+04  mag=    24.0000
  18 F= -.10038209E+04 E0= -.10038209E+04  d E =-.100382E+04  mag=    24.0000
  19 F= -.10038231E+04 E0= -.10038231E+04  d E =-.100382E+04  mag=    24.0000
  20 F= -.10038260E+04 E0= -.10038260E+04  d E =-.100383E+04  mag=    24.0000
  21 F= -.10029512E+04 E0= -.10029512E+04  d E =-.100295E+04  mag=    24.0000
  22 F= -.10038229E+04 E0= -.10038229E+04  d E =-.100382E+04  mag=    24.0000
  23 F= -.10038292E+04 E0= -.10038292E+04  d E =-.100383E+04  mag=    24.0000
  24 F= -.10038219E+04 E0= -.10038219E+04  d E =-.100382E+04  mag=    24.0000
  25 F= -.10038354E+04 E0= -.10038354E+04  d E =-.100384E+04  mag=    24.0000
  26 F= -.10038367E+04 E0= -.10038367E+04  d E =-.100384E+04  mag=    24.0000
  27 F= -.10038387E+04 E0= -.10038387E+04  d E =-.100384E+04  mag=    24.0000
  28 F= -.10029245E+04 E0= -.10029245E+04  d E =-.100292E+04  mag=    24.0000
  29 F= -.10038319E+04 E0= -.10038319E+04  d E =-.100383E+04  mag=    24.0000
  30 F= -.10038389E+04 E0= -.10038389E+04  d E =-.100384E+04  mag=    24.0000
  31 F= -.10038296E+04 E0= -.10038296E+04  d E =-.100383E+04  mag=    24.0000
  32 F= -.10038409E+04 E0= -.10038409E+04  d E =-.100384E+04  mag=    24.0000
   1 F= -.10038415E+04 E0= -.10038415E+04  d E =-.721428E-23  mag=    24.0000

       N       E                     dE             d eps       ncg     rms          rms(c)
DAV:   1    -0.100384151889E+04   -0.10038E+04   -0.25944E-05   992   0.118E-02    0.101E-02
DAV:   2    -0.100384151934E+04   -0.45419E-06   -0.42449E-06   992   0.560E-03    0.758E-03
DAV:   3    -0.100384151954E+04   -0.19459E-06   -0.13398E-06   992   0.296E-03
   1 F= -.10038415E+04 E0= -.10038415E+04  d E =-.721428E-23  mag=    24.0000

  free  energy   TOTEN  =     -1003.84151954 eV
  energy  without entropy=    -1003.84151954  energy(sigma->0) =    -1003.84151954
```

It has 1 hole more than the nominal charges would give. It started from the perfect crystal's positions, with the bonds round one or two ions bent to hold the extra charge, slightly shaken. In 34 steps F fell by 2.69 eV, E0 ended at −1003.8415 eV, and the largest force ended at 0.135 eV/Å. The cell's moment is 24.00 μB, against 22.00 without the defect. The relaxation and the second sampling of k took 236 min of wall time on 16 CPU cores.

Its atoms are F 1 to 88, Ti 89 to 92, Mn 93 to 97, Fe 98 to 102, Zr 103 to 106 and Sn 107 to 112. These are the relaxed atoms nearest to the defect, and any others that moved far, with the moments that VASP found in their spheres.

| Atom | From the defect (Å) | Offset x, y, z (Å) | Moved (Å) | Moment (μB) |
|---|---|---|---|---|
| Fe100 (the defect's) | 0.00 | 0.00 0.00 0.00 | 0.14 | 4.49 |
| F45 | 1.77 | −0.05 −0.19 −1.76 | 0.24 | 0.21 |
| F74 | 1.90 | −0.41 1.85 −0.14 | 0.13 | 0.07 |
| F66 | 1.94 | 1.92 0.28 0.04 | 0.12 | 0.04 |
| F63 | 1.95 | 0.36 −1.88 0.39 | 0.11 | 0.05 |
| F88 | 1.98 | −1.91 −0.26 0.44 | 0.09 | 0.04 |
| F73 | 2.00 | 0.20 0.30 1.97 | 0.02 | 0.12 |
| F33 | 3.38 | −1.92 −2.78 −0.11 | 0.08 | 0.00 |
| F71 | 3.40 | 1.84 2.79 0.61 | 0.02 | 0.00 |
| F68 | 3.43 | 1.99 1.87 −2.07 | 0.04 | 0.00 |
| F13 | 3.51 | 1.80 −2.09 −2.17 | 0.05 | 0.00 |
| F46 | 3.61 | −2.10 1.86 −2.28 | 0.03 | −0.04 |
| F84 | 3.62 | −0.62 2.89 2.09 | 0.07 | 0.00 |
| F79 | 3.63 | −1.82 −1.97 −2.45 | 0.04 | −0.04 |

VASP's levels round the last filled one were these, in eV.

```
 spin component 1
 k-point     1 :       0.2300    0.2700   -0.2080
  band No.  band energies     occupation
    454      -0.9087      1.00000
    455      -0.8313      1.00000
    456      -0.8147      1.00000
    457      -0.7205      1.00000
    458      -0.6287      1.00000
    459      -0.4258      1.00000
    460       0.6803      0.00000
    461       1.3375      0.00000
    462       2.0164      0.00000
    463       2.1175      0.00000
    464       2.3957      0.00000
    465       2.4574      0.00000
 spin component 2
 k-point     1 :       0.2300    0.2700   -0.2080
  band No.  band energies     occupation
    430      -1.2356      1.00000
    431      -1.2225      1.00000
    432      -1.2089      1.00000
    433      -1.0186      1.00000
    434      -0.9549      1.00000
    435      -0.8369      1.00000
    436       2.6280      0.00000
    437       2.6489      0.00000
    438       2.6942      0.00000
    439       2.7563      0.00000
    440       2.7909      0.00000
    441       2.8060      0.00000
```

The mean potential at the atoms differs from the perfect cell's so that −0.014 eV is added to each, and the perfect cell's highest filled level, −0.296 eV, is taken away. The shares are from VASP's projections on the atoms.

| Spin | Band | Level (eV) | Filling | Atoms spanned | Largest shares |
|---|---|---|---|---|---|
| up | 459 | −0.14 | 1.00 | 11.8 | Mn94 14%, Mn95 13%, Mn96 13% |
| up | 460 | 0.96 | 0.00 | 2.2 | Mn93 66%, F22 7%, F44 7% |
| down | 435 | −0.55 | 1.00 | 2.8 | F45 56%, F79 22%, F74 5% |
| down | 436 | 2.91 | 0.00 | 1.5 | Fe99 82%, Mn93 11% |

VASP's potentials at the atoms were these, in eV.

```
       1 -82.3349       2 -81.2134       3 -82.3095       4 -82.7531       5 -82.8513
       6 -82.8356       7 -82.3722       8 -83.1297       9 -82.4182      10 -82.6518
      11 -82.5603      12 -81.0255      13 -82.3453      14 -82.3959      15 -82.8071
      16 -82.1156      17 -82.7872      18 -82.4943      19 -83.1141      20 -82.4030
      21 -82.4116      22 -83.6843      23 -81.5267      24 -82.4031      25 -82.0885
      26 -82.7193      27 -82.4494      28 -81.6361      29 -82.9649      30 -82.9603
      31 -82.4054      32 -82.3682      33 -82.2211      34 -81.3190      35 -81.1406
      36 -81.0545      37 -82.7842      38 -82.9174      39 -82.7354      40 -82.5199
      41 -82.8766      42 -82.5675      43 -82.3998      44 -83.8442      45 -80.5827
      46 -81.1558      47 -82.3483      48 -82.7412      49 -82.9987      50 -82.8216
      51 -82.2405      52 -83.1227      53 -82.3607      54 -82.3446      55 -82.2532
      56 -80.7242      57 -82.3567      58 -82.3046      59 -82.8112      60 -82.0315
      61 -82.7189      62 -82.3779      63 -82.3684      64 -82.3262      65 -82.3626
      66 -82.7731      67 -81.5312      68 -82.4054      69 -82.1036      70 -82.7787
      71 -82.4926      72 -81.6819      73 -81.9193      74 -82.0171      75 -82.2844
      76 -82.2733      77 -82.0882      78 -81.4540      79 -81.0420      80 -81.1357
      81 -82.8518      82 -82.9013      83 -82.6877      84 -82.2618      85 -82.9767
      86 -82.4408      87 -82.3281      88 -83.0175      89 -62.3907      90 -62.4529
      91 -62.4072      92 -62.4422      93 -82.4561      94 -79.6625      95 -79.8017
      96 -79.6248      97 -79.7640      98 -56.7917      99 -56.8816     100 -55.9510
     101 -56.8152     102 -56.6546     103 -88.2997     104 -88.6597     105 -88.3428
     106 -88.5635     107-111.5575     108-111.3324     109-111.4377     110-111.5944
     111-111.5276     112-111.2082
```

The point-charge model gives +0.200 eV for the images. Beyond 4.36 Å the 83 far atoms' potentials differ from the model's by +0.001 V, with a scatter of 0.055 V. So E_corr = 0.200 − (−1)(0.001) = +0.200 eV.

E_defect − E_perfect = −1003.8415 − (−1004.5352) = 0.694 eV.

With the second sampling of k the same atoms gave this.

```
   1 F= -.10038639E+04 E0= -.10038639E+04  d E =-.337496E-22  mag=    24.0000
```

There the difference is −1003.8639 − (−1004.5480) = 0.684 eV. The error bar is √(0.010² + 0.055² + 0.006²), which is rounded to 0.06 eV.

Against the pure elements, with E_F = 0, E_f = 0.694 + (0.200) + (−11.880) − (−11.381) + (−1)(−0.301) = 0.70 ± 0.06 eV. It becomes 0.70 + (−11.29) − (−10.96) = 0.36 eV when fixed by the rival phases.

##### Charge −2

VASP printed this energy after each step of the relaxation, in eV, and then these last iterations.

```
   1 F= -.10018869E+04 E0= -.10018869E+04  d E =-.507359E-13  mag=    25.0001
   1 F= -.10035211E+04 E0= -.10035211E+04  d E =-.100352E+04  mag=    24.9995
   2 F= -.10039527E+04 E0= -.10039527E+04  d E =-.100395E+04  mag=    24.9991
   3 F= -.10040065E+04 E0= -.10040065E+04  d E =-.100401E+04  mag=    25.0001
   4 F= -.10040551E+04 E0= -.10040551E+04  d E =-.100406E+04  mag=    24.9992
   5 F= -.10040643E+04 E0= -.10040643E+04  d E =-.100406E+04  mag=    24.9998
   6 F= -.10040665E+04 E0= -.10040665E+04  d E =-.100407E+04  mag=    25.0001
   7 F= -.10040674E+04 E0= -.10040674E+04  d E =-.100407E+04  mag=    24.9997
   8 F= -.10040675E+04 E0= -.10040675E+04  d E =-.100407E+04  mag=    25.0003
   9 F= -.10040691E+04 E0= -.10040691E+04  d E =-.100407E+04  mag=    25.0001
  10 F= -.10040681E+04 E0= -.10040681E+04  d E =-.100407E+04  mag=    25.0000
  11 F= -.10040694E+04 E0= -.10040694E+04  d E =-.100407E+04  mag=    25.0001
  12 F= -.10040689E+04 E0= -.10040689E+04  d E =-.100407E+04  mag=    24.9998
   1 F= -.10040698E+04 E0= -.10040698E+04  d E =-.276396E-11  mag=    25.0000

       N       E                     dE             d eps       ncg     rms          rms(c)
...
DAV:   6    -0.100407196596E+04   -0.32753E-05   -0.40156E-03  2352   0.140E-01    0.288E-01
DAV:   7    -0.100407071931E+04    0.12466E-02   -0.31688E-03  2160   0.170E-01    0.146E-01
DAV:   8    -0.100407040413E+04    0.31518E-03   -0.15853E-03  1952   0.113E-01    0.995E-02
DAV:   9    -0.100407012323E+04    0.28090E-03   -0.20813E-04  1040   0.917E-02    0.564E-02
DAV:  10    -0.100406985778E+04    0.26545E-03   -0.49502E-04  1208   0.127E-01    0.450E-02
DAV:  11    -0.100406980940E+04    0.48379E-04   -0.67918E-04  1256   0.810E-02
   1 F= -.10040698E+04 E0= -.10040698E+04  d E =-.276396E-11  mag=    25.0000

  free  energy   TOTEN  =     -1004.06980940 eV
  energy  without entropy=    -1004.06980940  energy(sigma->0) =    -1004.06980940
```

At this charge every ion could keep its nominal one. It started from the perfect crystal's positions, slightly shaken. In 14 steps F fell by 2.18 eV, E0 ended at −1004.0698 eV, and the largest force ended at 0.043 eV/Å. The cell's moment is 25.00 μB, against 22.00 without the defect. The relaxation and the second sampling of k took 53 min of wall time on 16 CPU cores.

Its atoms are F 1 to 88, Ti 89 to 92, Mn 93 to 97, Fe 98 to 102, Zr 103 to 106 and Sn 107 to 112. These are the relaxed atoms nearest to the defect, and any others that moved far, with the moments that VASP found in their spheres.

| Atom | From the defect (Å) | Offset x, y, z (Å) | Moved (Å) | Moment (μB) |
|---|---|---|---|---|
| Fe100 (the defect's) | 0.00 | 0.00 0.00 0.00 | 0.11 | 4.49 |
| F45 | 1.78 | −0.08 −0.18 −1.77 | 0.21 | 0.20 |
| F74 | 1.91 | −0.41 1.86 −0.14 | 0.13 | 0.07 |
| F66 | 1.92 | 1.90 0.31 0.00 | 0.09 | 0.05 |
| F63 | 1.96 | 0.37 −1.88 0.38 | 0.10 | 0.05 |
| F88 | 1.96 | −1.88 −0.28 0.47 | 0.07 | 0.04 |
| F73 | 2.01 | 0.23 0.31 1.97 | 0.04 | 0.12 |
| F33 | 3.37 | −1.88 −2.79 −0.14 | 0.06 | 0.00 |
| F71 | 3.41 | 1.83 2.81 0.62 | 0.04 | 0.00 |
| F68 | 3.44 | 1.94 1.90 −2.11 | 0.02 | 0.00 |
| F13 | 3.52 | 1.79 −2.05 −2.22 | 0.02 | 0.00 |
| F84 | 3.61 | −0.59 2.89 2.08 | 0.06 | 0.00 |
| F79 | 3.63 | −1.77 −1.98 −2.47 | 0.04 | −0.04 |
| F46 | 3.64 | −2.07 1.90 −2.30 | 0.04 | −0.04 |

VASP's levels round the last filled one were these, in eV.

```
 spin component 1
 k-point     1 :       0.2300    0.2700   -0.2080
  band No.  band energies     occupation
    455      -0.8597      1.00000
    456      -0.8006      1.00000
    457      -0.7256      1.00000
    458      -0.6629      1.00000
    459      -0.6040      1.00000
    460      -0.5070      1.00000
    461       1.9489      0.00000
    462       2.0459      0.00000
    463       2.3314      0.00000
    464       2.3605      0.00000
    465       2.3819      0.00000
    466       2.7097      0.00000
 spin component 2
 k-point     1 :       0.2300    0.2700   -0.2080
  band No.  band energies     occupation
    430      -1.2132      1.00000
    431      -1.1829      1.00000
    432      -1.0700      1.00000
    433      -0.9890      1.00000
    434      -0.9449      1.00000
    435      -0.8209      1.00000
    436       2.6880      0.00000
    437       2.6900      0.00000
    438       2.7348      0.00000
    439       2.7392      0.00000
    440       2.7717      0.00000
    441       2.8284      0.00000
```

The mean potential at the atoms differs from the perfect cell's so that −0.079 eV is added to each, and the perfect cell's highest filled level, −0.296 eV, is taken away. The shares are from VASP's projections on the atoms.

| Spin | Band | Level (eV) | Filling | Atoms spanned | Largest shares |
|---|---|---|---|---|---|
| up | 460 | −0.29 | 1.00 | 13.7 | Mn96 13%, Mn97 12%, Mn94 11% |
| up | 461 | 2.17 | 0.00 | 6.9 | Mn95 27%, Mn97 21%, Mn94 12% |
| down | 435 | −0.60 | 1.00 | 3.7 | F45 45%, F79 22%, F12 13% |
| down | 436 | 2.91 | 0.00 | 2.6 | Fe99 60%, Ti90 9%, Ti91 8% |

VASP's potentials at the atoms were these, in eV.

```
       1 -81.1015       2 -81.2558       3 -82.3701       4 -82.8943       5 -82.8985
       6 -82.9574       7 -82.3889       8 -82.9278       9 -82.4882      10 -82.5851
      11 -82.2684      12 -80.6928      13 -82.4529      14 -82.4206      15 -82.9244
      16 -82.1715      17 -82.8713      18 -82.3840      19 -82.3064      20 -82.4774
      21 -82.4794      22 -82.5016      23 -81.2986      24 -82.5320      25 -82.1619
      26 -82.8747      27 -82.3649      28 -81.7953      29 -82.4700      30 -81.9722
      31 -82.4450      32 -82.4025      33 -82.0685      34 -81.3087      35 -81.1627
      36 -81.1701      37 -82.9350      38 -82.7250      39 -82.8509      40 -82.3042
      41 -82.7030      42 -82.5863      43 -82.4706      44 -82.7487      45 -80.6053
      46 -81.2460      47 -82.3883      48 -82.8840      49 -82.8964      50 -82.9543
      51 -82.3392      52 -82.9040      53 -82.4711      54 -82.4784      55 -82.2723
      56 -80.6881      57 -82.4761      58 -82.4026      59 -82.9277      60 -82.1450
      61 -82.8607      62 -82.3754      63 -82.3195      64 -82.4203      65 -82.4739
      66 -82.7985      67 -81.2985      68 -82.5268      69 -82.1636      70 -82.8987
      71 -82.3557      72 -81.7614      73 -82.0050      74 -81.9902      75 -82.3736
      76 -82.3711      77 -82.0348      78 -81.3001      79 -81.1310      80 -81.1895
      81 -82.9459      82 -82.7415      83 -82.8212      84 -82.2806      85 -82.7138
      86 -82.5706      87 -82.4394      88 -83.0508      89 -62.4926      90 -62.5495
      91 -62.5171      92 -62.5408      93 -79.6247      94 -79.7282      95 -79.8616
      96 -79.7081      97 -79.8510      98 -56.8223      99 -56.8697     100 -55.9432
     101 -56.8432     102 -56.7188     103 -88.3937     104 -88.6593     105 -88.4078
     106 -88.6338     107-111.2365     108-111.3089     109-111.2059     110-111.2463
     111-111.2976     112-111.1880
```

Mn93, 7.6 Å away, lies 2.9 V from the far atoms' median, and its moment has gone from 3.00 to 3.88 μB, so it holds a carrier. So the alignment leaves out F1, F19, F22, F29, F30, F44 and Mn93.

The point-charge model gives +0.799 eV for the images. Beyond 4.36 Å the 76 remaining far atoms' potentials differ from the model's by −0.033 V, with a scatter of 0.125 V. So E_corr = 0.799 − (−2)(−0.033) = +0.732 eV.

E_defect − E_perfect = −1004.0698 − (−1004.5352) = 0.465 eV.

With the second sampling of k the same atoms gave this.

```
   1 F= -.10040986E+04 E0= -.10040986E+04  d E =-.218566E-34  mag=    25.0000
```

There the difference is −1004.0987 − (−1004.5480) = 0.449 eV. The error bar is √(0.016² + 0.250² + 0.002²), which is rounded to 0.25 eV.

Against the pure elements, with E_F = 0, E_f = 0.465 + (0.732) + (−11.880) − (−11.381) + (−2)(−0.301) = 1.30 ± 0.25 eV. It becomes 1.30 + (−11.29) − (−10.96) = 0.97 eV when fixed by the rival phases.

##### Its transition levels

Its lowest states cross where E_F = (0.70 − (0.46))/1 = 0.23 eV, from 0 to −1 and E_F = (1.30 − (0.70))/1 = 0.60 eV, from −1 to −2.

#### The Fe-on-Sn antisite, on site Sn1

##### Charge +1

VASP printed this energy after each step of the relaxation, in eV, and then these last iterations.

```
   1 F= -.98688127E+03 E0= -.98688027E+03  d E =-.200278E-02  mag=    17.0497
   1 F= -.98914915E+03 E0= -.98914880E+03  d E =-.989149E+03  mag=    16.9816
   2 F= -.98928484E+03 E0= -.98928484E+03  d E =-.989285E+03  mag=    17.0000
   3 F= -.98958562E+03 E0= -.98958562E+03  d E =-.989586E+03  mag=    17.0000
   4 F= -.98964444E+03 E0= -.98964444E+03  d E =-.989644E+03  mag=    17.0000
   5 F= -.98968056E+03 E0= -.98968056E+03  d E =-.989681E+03  mag=    17.0000
   6 F= -.98969723E+03 E0= -.98969723E+03  d E =-.989697E+03  mag=    17.0000
   7 F= -.98971232E+03 E0= -.98971232E+03  d E =-.989712E+03  mag=    17.0000
   8 F= -.98972846E+03 E0= -.98972846E+03  d E =-.989728E+03  mag=    17.0000
   9 F= -.98974037E+03 E0= -.98974037E+03  d E =-.989740E+03  mag=    17.0000
  10 F= -.98973212E+03 E0= -.98973212E+03  d E =-.989732E+03  mag=    17.0000
  11 F= -.98978877E+03 E0= -.98978877E+03  d E =-.989789E+03  mag=    17.0000
  12 F= -.98968133E+03 E0= -.98968133E+03  d E =-.989681E+03  mag=    17.0000
  13 F= -.98981965E+03 E0= -.98981965E+03  d E =-.989820E+03  mag=    17.0000
  14 F= -.98969175E+03 E0= -.98969175E+03  d E =-.989692E+03  mag=    17.0000
  15 F= -.98982423E+03 E0= -.98982423E+03  d E =-.989824E+03  mag=    17.0000
  16 F= -.98978386E+03 E0= -.98978386E+03  d E =-.989784E+03  mag=    17.0000
  17 F= -.98982587E+03 E0= -.98982587E+03  d E =-.989826E+03  mag=    17.0000
  18 F= -.98982459E+03 E0= -.98982459E+03  d E =-.989825E+03  mag=    17.0000
  19 F= -.98983065E+03 E0= -.98983065E+03  d E =-.989831E+03  mag=    17.0000
  20 F= -.98982563E+03 E0= -.98982563E+03  d E =-.989826E+03  mag=    17.0000
  21 F= -.98983711E+03 E0= -.98983711E+03  d E =-.989837E+03  mag=    17.0000
  22 F= -.98962143E+03 E0= -.98962143E+03  d E =-.989621E+03  mag=    17.0000
  23 F= -.98983301E+03 E0= -.98983301E+03  d E =-.989833E+03  mag=    17.0000
  24 F= -.98964936E+03 E0= -.98964936E+03  d E =-.989649E+03  mag=    17.0000
  25 F= -.98982437E+03 E0= -.98982437E+03  d E =-.989824E+03  mag=    17.0000
  26 F= -.98968377E+03 E0= -.98968377E+03  d E =-.989684E+03  mag=    17.0000
  27 F= -.98981438E+03 E0= -.98981438E+03  d E =-.989814E+03  mag=    17.0000
  28 F= -.98970547E+03 E0= -.98970547E+03  d E =-.989705E+03  mag=    17.0000
   1 F= -.98981567E+03 E0= -.98981567E+03  d E =-.928993E-42  mag=    17.0000
   1 F= -.98983824E+03 E0= -.98983824E+03  d E =-.390492E-40  mag=    17.0000

       N       E                     dE             d eps       ncg     rms          rms(c)
DAV:   1    -0.989838225911E+03   -0.98984E+03   -0.46487E-04  1056   0.487E-02    0.319E-02
DAV:   2    -0.989838238003E+03   -0.12093E-04   -0.12066E-04  1024   0.287E-02    0.283E-02
DAV:   3    -0.989838243126E+03   -0.51225E-05   -0.49288E-05   960   0.194E-02
   1 F= -.98983824E+03 E0= -.98983824E+03  d E =-.390492E-40  mag=    17.0000

  free  energy   TOTEN  =      -989.83824313 eV
  energy  without entropy=     -989.83824313  energy(sigma->0) =     -989.83824313
```

It has 3 holes more than the nominal charges would give. It started from the perfect crystal's positions, with the bonds round one or two ions bent to hold the extra charge, slightly shaken. In 31 steps F fell by 2.96 eV, E0 ended at −989.8382 eV, and the largest force ended at 0.061 eV/Å. The cell's moment is 17.00 μB, against 22.00 without the defect. The relaxation and the second sampling of k took 176 min of wall time on 16 CPU cores.

Its atoms are F 1 to 88, Ti 89 to 92, Mn 93 to 98, Fe 99 to 103, Zr 104 to 107 and Sn 108 to 112. These are the relaxed atoms nearest to the defect, and any others that moved far, with the moments that VASP found in their spheres.

| Atom | From the defect (Å) | Offset x, y, z (Å) | Moved (Å) | Moment (μB) |
|---|---|---|---|---|
| Fe103 (the defect's) | 0.00 | 0.00 0.00 0.00 | 0.16 | −4.53 |
| F85 | 1.87 | −0.36 −1.81 −0.25 | 0.30 | −0.08 |
| F82 | 1.89 | −0.21 −0.08 1.88 | 0.05 | −0.14 |
| F52 | 1.89 | 0.23 1.88 0.07 | 0.05 | −0.07 |
| F67 | 1.98 | 0.30 0.16 −1.95 | 0.41 | 0.46 |
| F88 | 2.00 | 1.96 −0.27 0.29 | 0.03 | −0.06 |
| F22 | 2.00 | −1.97 0.25 −0.22 | 0.07 | −0.05 |
| F46 | 3.26 | 1.56 1.61 −2.37 | 0.27 | 0.35 |
| F33 | 3.43 | 1.99 −2.78 −0.28 | 0.08 | 0.00 |
| F18 | 3.44 | 0.64 −2.83 1.86 | 0.13 | 0.00 |
| F27 | 3.51 | −2.06 2.81 0.45 | 0.05 | 0.00 |
| F24 | 3.52 | −1.92 1.86 −2.29 | 0.04 | 0.00 |
| Mn96 | 3.77 | 3.77 −0.05 −0.02 | 0.03 | 2.99 |
| F57 | 3.79 | −2.08 −2.05 −2.41 | 0.06 | 0.00 |

These pairs are much closer than any of their kind in the perfect crystal: F–F at 1.97 Å.

VASP's levels round the last filled one were these, in eV.

```
 spin component 1
 k-point     1 :       0.2300    0.2700   -0.2080
  band No.  band energies     occupation
    449      -1.3393      1.00000
    450      -1.3073      1.00000
    451      -1.2334      1.00000
    452      -1.1779      1.00000
    453      -1.1522      1.00000
    454      -0.9659      1.00000
    455       0.4242      0.00000
    456       0.7153      0.00000
    457       0.9656      0.00000
    458       0.9977      0.00000
    459       1.2352      0.00000
    460       1.4732      0.00000
 spin component 2
 k-point     1 :       0.2300    0.2700   -0.2080
  band No.  band energies     occupation
    432      -1.5034      1.00000
    433      -1.4575      1.00000
    434      -1.4281      1.00000
    435      -1.3618      1.00000
    436      -1.3273      1.00000
    437      -1.1719      1.00000
    438      -0.3593      0.00000
    439       2.1606      0.00000
    440       2.4904      0.00000
    441       2.5661      0.00000
    442       2.6010      0.00000
    443       2.6209      0.00000
```

The mean potential at the atoms differs from the perfect cell's so that +0.190 eV is added to each, and the perfect cell's highest filled level, −0.296 eV, is taken away. The shares are from VASP's projections on the atoms.

| Spin | Band | Level (eV) | Filling | Atoms spanned | Largest shares |
|---|---|---|---|---|---|
| up | 454 | −0.48 | 1.00 | 3.9 | F79 38%, F12 31%, F2 10% |
| up | 455 | 0.91 | 0.00 | 2.5 | Mn94 61%, F28 11%, F4 6% |
| down | 437 | −0.69 | 1.00 | 2.1 | F12 67%, F79 12%, F2 7% |
| down | 438 | 0.13 | 0.00 | 2.3 | F67 54%, F46 38% |

VASP's potentials at the atoms were these, in eV.

```
       1 -82.1214       2 -81.4259       3 -82.6862       4 -83.5499       5 -82.8225
       6 -83.0024       7 -82.2559       8 -83.1651       9 -82.4613      10 -82.8568
      11 -82.4318      12 -80.9090      13 -82.7183      14 -82.2383      15 -83.1148
      16 -81.9937      17 -82.9922      18 -82.3220      19 -82.9495      20 -82.3505
      21 -82.2835      22 -82.9765      23 -81.6353      24 -82.4885      25 -81.9704
      26 -83.6026      27 -82.2702      28 -83.0367      29 -82.7465      30 -82.5775
      31 -82.2756      32 -82.3612      33 -82.1372      34 -81.3831      35 -82.3109
      36 -80.9763      37 -83.2369      38 -83.0044      39 -82.9290      40 -82.2831
      41 -82.9110      42 -82.5046      43 -82.2957      44 -83.4566      45 -82.1213
      46 -83.2408      47 -82.5042      48 -83.3280      49 -82.9460      50 -83.1877
      51 -82.3132      52 -82.6853      53 -82.6226      54 -82.6154      55 -82.3992
      56 -81.0985      57 -82.5042      58 -82.3441      59 -83.1333      60 -82.0436
      61 -83.3581      62 -82.4565      63 -82.8304      64 -82.2950      65 -82.3934
      66 -83.3326      67 -83.2978      68 -82.7097      69 -82.0762      70 -83.1534
      71 -82.4533      72 -82.3721      73 -82.7469      74 -82.7494      75 -82.3178
      76 -82.2469      77 -82.2065      78 -81.4409      79 -81.3475      80 -81.1063
      81 -83.0213      82 -82.4818      83 -83.2024      84 -82.4658      85 -82.4602
      86 -82.9573      87 -82.2874      88 -83.0672      89 -62.9945      90 -62.6450
      91 -62.7080      92 -62.9658      93 -82.2290      94 -82.4244      95 -80.3210
      96 -82.2492      97 -80.0047      98 -80.8519      99 -56.9353     100 -56.8693
     101 -56.7503     102 -56.8254     103 -57.2490     104 -88.2740     105 -88.5717
     106 -88.3274     107 -88.6671     108-111.7067     109-111.3164     110-111.2369
     111-111.4765     112-111.3820
```

Mn94, 7.5 Å away, lies 2.8 V from the far atoms' median, and its moment has gone from 3.89 to 3.08 μB, so it holds a carrier. So the alignment leaves out F4, F10, F26, F28, F35, Mn94 and F61. F46, 3.3 Å away, lies 1.8 V from the far atoms' median, and its moment has gone from −0.04 to 0.35 μB, so it holds a carrier. So the alignment leaves out Mn98.

The point-charge model gives +0.200 eV for the images. Beyond 4.36 Å the 73 remaining far atoms' potentials differ from the model's by +0.238 V, with a scatter of 0.306 V. So E_corr = 0.200 − (+1)(0.238) = −0.038 eV.

E_defect − E_perfect = −989.8382 − (−1004.5352) = 14.697 eV.

With the second sampling of k the same atoms gave this.

```
   1 F= -.98984507E+03 E0= -.98984507E+03  d E =-.173022E-11  mag=    17.0000
```

There the difference is −989.8451 − (−1004.5480) = 14.703 eV. The error bar is √(0.006² + 0.306² + 0.002²), which is rounded to 0.31 eV.

Against the pure elements, with E_F = 0, E_f = 14.697 + (−0.038) − (−11.381) + (−24.338) + (+1)(−0.301) = 1.40 ± 0.31 eV. It becomes 1.40 − (−10.96) + (−11.72) = 0.64 eV when fixed by the rival phases.

##### Charge 0

VASP printed this energy after each step of the relaxation, in eV, and then these last iterations.

```
   1 F= -.98827030E+03 E0= -.98826483E+03  d E =-.109487E-01  mag=    17.1741
   1 F= -.99009421E+03 E0= -.99008928E+03  d E =-.990094E+03  mag=    16.6028
   2 F= -.99041819E+03 E0= -.99041815E+03  d E =-.990418E+03  mag=    16.0000
   3 F= -.99056766E+03 E0= -.99056766E+03  d E =-.990568E+03  mag=    16.0000
   4 F= -.99059316E+03 E0= -.99059316E+03  d E =-.990593E+03  mag=    16.0000
   5 F= -.99062539E+03 E0= -.99062539E+03  d E =-.990625E+03  mag=    16.0000
   6 F= -.99063214E+03 E0= -.99063214E+03  d E =-.990632E+03  mag=    16.0000
   7 F= -.99063529E+03 E0= -.99063529E+03  d E =-.990635E+03  mag=    16.0000
   8 F= -.99039811E+03 E0= -.99039811E+03  d E =-.990398E+03  mag=    16.0000
   9 F= -.99063898E+03 E0= -.99063898E+03  d E =-.990639E+03  mag=    16.0000
  10 F= -.99050868E+03 E0= -.99050868E+03  d E =-.990509E+03  mag=    16.0000
  11 F= -.99063793E+03 E0= -.99063793E+03  d E =-.990638E+03  mag=    16.0000
  12 F= -.99054402E+03 E0= -.99054402E+03  d E =-.990544E+03  mag=    16.0000
  13 F= -.99064992E+03 E0= -.99064992E+03  d E =-.990650E+03  mag=    16.0000
  14 F= -.99058200E+03 E0= -.99058200E+03  d E =-.990582E+03  mag=    16.0000
  15 F= -.99067823E+03 E0= -.99067823E+03  d E =-.990678E+03  mag=    16.0000
  16 F= -.99058337E+03 E0= -.99058337E+03  d E =-.990583E+03  mag=    16.0000
  17 F= -.99070614E+03 E0= -.99070614E+03  d E =-.990706E+03  mag=    16.0000
  18 F= -.99066532E+03 E0= -.99066532E+03  d E =-.990665E+03  mag=    16.0000
  19 F= -.99073437E+03 E0= -.99073437E+03  d E =-.990734E+03  mag=    16.0000
  20 F= -.99073809E+03 E0= -.99073809E+03  d E =-.990738E+03  mag=    16.0000
  21 F= -.99076140E+03 E0= -.99076140E+03  d E =-.990761E+03  mag=    16.0000
  22 F= -.99077557E+03 E0= -.99077557E+03  d E =-.990776E+03  mag=    16.0000
  23 F= -.99079437E+03 E0= -.99079437E+03  d E =-.990794E+03  mag=    16.0000
  24 F= -.99080509E+03 E0= -.99080509E+03  d E =-.990805E+03  mag=    16.0000
  25 F= -.99080808E+03 E0= -.99080808E+03  d E =-.990808E+03  mag=    16.0000
  26 F= -.99073681E+03 E0= -.99073681E+03  d E =-.990737E+03  mag=    16.0000
  27 F= -.99081095E+03 E0= -.99081095E+03  d E =-.990811E+03  mag=    16.0000
  28 F= -.99077942E+03 E0= -.99077942E+03  d E =-.990779E+03  mag=    16.0000
   1 F= -.99081173E+03 E0= -.99081173E+03  d E =-.474453E-18  mag=    16.0000

       N       E                     dE             d eps       ncg     rms          rms(c)
DAV:   1    -0.990811720320E+03   -0.99081E+03   -0.36604E-04  1056   0.429E-02    0.395E-02
DAV:   2    -0.990811727902E+03   -0.75826E-05   -0.94179E-05   984   0.254E-02    0.244E-02
DAV:   3    -0.990811732889E+03   -0.49870E-05   -0.38013E-05   948   0.174E-02
   1 F= -.99081173E+03 E0= -.99081173E+03  d E =-.474453E-18  mag=    16.0000

  free  energy   TOTEN  =      -990.81173289 eV
  energy  without entropy=     -990.81173289  energy(sigma->0) =     -990.81173289
```

It has 2 holes more than the nominal charges would give. It started from PET-MAD's structure, with the bonds round one or two ions bent to hold the extra charge, slightly shaken. In 30 steps F fell by 2.54 eV, E0 ended at −990.8117 eV, and the largest force ended at 0.108 eV/Å. The cell's moment is 16.00 μB, against 22.00 without the defect. The relaxation and the second sampling of k took 394 min of wall time on 16 CPU cores.

Its atoms are F 1 to 88, Ti 89 to 92, Mn 93 to 98, Fe 99 to 103, Zr 104 to 107 and Sn 108 to 112. These are the relaxed atoms nearest to the defect, and any others that moved far, with the moments that VASP found in their spheres.

| Atom | From the defect (Å) | Offset x, y, z (Å) | Moved (Å) | Moment (μB) |
|---|---|---|---|---|
| Fe103 (the defect's) | 0.00 | 0.00 0.00 0.00 | 0.07 | −4.50 |
| F67 | 1.77 | 0.07 −0.08 −1.77 | 0.18 | −0.21 |
| F85 | 1.93 | −0.43 −1.87 0.16 | 0.13 | −0.06 |
| F52 | 1.94 | 0.23 1.92 0.12 | 0.08 | −0.06 |
| F82 | 1.97 | −0.11 0.03 1.97 | 0.10 | −0.12 |
| F88 | 2.03 | 1.98 −0.25 0.34 | 0.05 | −0.04 |
| F22 | 2.03 | −2.01 0.31 −0.02 | 0.09 | −0.03 |
| F33 | 3.41 | 1.99 −2.76 −0.21 | 0.07 | −0.01 |
| F24 | 3.45 | −1.81 1.98 −2.18 | 0.08 | 0.00 |
| F46 | 3.49 | 1.74 1.92 −2.34 | 0.02 | −0.04 |
| F27 | 3.56 | −2.06 2.84 0.56 | 0.08 | 0.00 |
| F57 | 3.59 | −1.83 −2.04 −2.33 | 0.22 | 0.00 |
| F18 | 3.64 | 0.85 −2.91 2.02 | 0.14 | 0.00 |
| F79 | 3.71 | 1.88 −1.97 −2.51 | 0.16 | 0.00 |

VASP's levels round the last filled one were these, in eV.

```
 spin component 1
 k-point     1 :       0.2300    0.2700   -0.2080
  band No.  band energies     occupation
    449      -1.1709      1.00000
    450      -1.1344      1.00000
    451      -1.0828      1.00000
    452      -1.0353      1.00000
    453      -0.9644      1.00000
    454      -0.9099      1.00000
    455       0.4506      0.00000
    456       0.8815      0.00000
    457       1.0633      0.00000
    458       1.2260      0.00000
    459       1.4774      0.00000
    460       1.5208      0.00000
 spin component 2
 k-point     1 :       0.2300    0.2700   -0.2080
  band No.  band energies     occupation
    433      -1.3728      1.00000
    434      -1.3165      1.00000
    435      -1.2869      1.00000
    436      -1.1981      1.00000
    437      -1.1745      1.00000
    438      -1.0938      1.00000
    439       2.2025      0.00000
    440       2.4583      0.00000
    441       2.5412      0.00000
    442       2.5660      0.00000
    443       2.5850      0.00000
    444       2.6186      0.00000
```

The mean potential at the atoms differs from the perfect cell's so that +0.162 eV is added to each, and the perfect cell's highest filled level, −0.296 eV, is taken away. The shares are from VASP's projections on the atoms.

| Spin | Band | Level (eV) | Filling | Atoms spanned | Largest shares |
|---|---|---|---|---|---|
| up | 454 | −0.45 | 1.00 | 4.7 | F67 35%, F46 27%, F56 10% |
| up | 455 | 0.91 | 0.00 | 2.5 | Mn97 62%, F72 11%, F70 5% |
| down | 438 | −0.64 | 1.00 | 3.2 | F67 51%, F46 16%, F56 10% |
| down | 439 | 2.66 | 0.00 | 3.6 | Ti90 41%, Ti91 31%, Mn97 12% |

E_defect − E_perfect = −990.8117 − (−1004.5352) = 13.723 eV.

With the second sampling of k the same atoms gave this.

```
   1 F= -.99081893E+03 E0= -.99081893E+03  d E =-.388801E-16  mag=    16.0000
```

There the difference is −990.8189 − (−1004.5480) = 13.729 eV. The error bar is √(0.006² + 0.004²), which is rounded to 0.01 eV.

Against the pure elements, with E_F = 0, E_f = 13.723 − (−11.381) + (−24.338) = 0.77 ± 0.01 eV. It becomes 0.77 − (−10.96) + (−11.72) = 0.00 eV when fixed by the rival phases.

##### Charge −1

VASP printed this energy after each step of the relaxation, in eV, and then these last iterations.

```
   1 F= -.98977553E+03 E0= -.98977552E+03  d E =-.646948E-05  mag=    17.0003
   1 F= -.99097423E+03 E0= -.99097423E+03  d E =-.990974E+03  mag=    17.0000
   2 F= -.99108532E+03 E0= -.99108532E+03  d E =-.991085E+03  mag=    17.0000
   3 F= -.99113177E+03 E0= -.99113177E+03  d E =-.991132E+03  mag=    17.0000
   4 F= -.99117570E+03 E0= -.99117570E+03  d E =-.991176E+03  mag=    17.0000
   5 F= -.99118556E+03 E0= -.99118556E+03  d E =-.991186E+03  mag=    17.0000
   6 F= -.99119033E+03 E0= -.99119033E+03  d E =-.991190E+03  mag=    17.0000
   7 F= -.99118993E+03 E0= -.99118993E+03  d E =-.991190E+03  mag=    17.0000
   8 F= -.99119116E+03 E0= -.99119116E+03  d E =-.991191E+03  mag=    17.0000
   9 F= -.99119191E+03 E0= -.99119191E+03  d E =-.991192E+03  mag=    17.0000
  10 F= -.99119056E+03 E0= -.99119056E+03  d E =-.991191E+03  mag=    17.0000
  11 F= -.99119196E+03 E0= -.99119196E+03  d E =-.991192E+03  mag=    17.0000
  12 F= -.99119109E+03 E0= -.99119109E+03  d E =-.991191E+03  mag=    17.0000
  13 F= -.99119345E+03 E0= -.99119345E+03  d E =-.991193E+03  mag=    17.0000
   1 F= -.99119355E+03 E0= -.99119355E+03  d E =-.580890E-17  mag=    17.0000

       N       E                     dE             d eps       ncg     rms          rms(c)
...
DAV:   7    -0.991197536068E+03    0.45116E-02   -0.10789E-02  2336   0.328E-01    0.255E-01
DAV:   8    -0.991196022804E+03    0.15133E-02   -0.56200E-03  2576   0.224E-01    0.184E-01
DAV:   9    -0.991194839662E+03    0.11831E-02   -0.19292E-03  1872   0.211E-01    0.144E-01
DAV:  10    -0.991194482602E+03    0.35706E-03   -0.11901E-03  1632   0.115E-01    0.843E-02
DAV:  11    -0.991193746989E+03    0.73561E-03   -0.40378E-04  1208   0.183E-01    0.554E-02
DAV:  12    -0.991193547281E+03    0.19971E-03   -0.15364E-03  1696   0.127E-01
   1 F= -.99119355E+03 E0= -.99119355E+03  d E =-.580890E-17  mag=    17.0000

  free  energy   TOTEN  =      -991.19354728 eV
  energy  without entropy=     -991.19354728  energy(sigma->0) =     -991.19354728
```

It has 1 hole more than the nominal charges would give. It started from the perfect crystal's positions, with the bonds round one or two ions bent to hold the extra charge, slightly shaken. In 15 steps F fell by 1.42 eV, E0 ended at −991.1935 eV, and the largest force ended at 0.103 eV/Å. The cell's moment is 17.00 μB, against 22.00 without the defect. The relaxation and the second sampling of k took 72 min of wall time on 16 CPU cores.

Its atoms are F 1 to 88, Ti 89 to 92, Mn 93 to 98, Fe 99 to 103, Zr 104 to 107 and Sn 108 to 112. These are the relaxed atoms nearest to the defect, and any others that moved far, with the moments that VASP found in their spheres.

| Atom | From the defect (Å) | Offset x, y, z (Å) | Moved (Å) | Moment (μB) |
|---|---|---|---|---|
| Fe103 (the defect's) | 0.00 | 0.00 0.00 0.00 | 0.07 | −4.49 |
| F67 | 1.77 | 0.06 −0.04 −1.76 | 0.19 | −0.22 |
| F85 | 1.92 | −0.45 −1.86 0.10 | 0.09 | −0.06 |
| F52 | 1.94 | 0.23 1.92 0.17 | 0.08 | −0.05 |
| F82 | 1.98 | −0.17 0.00 1.97 | 0.07 | −0.12 |
| F22 | 2.04 | −2.01 0.32 −0.05 | 0.05 | −0.03 |
| F88 | 2.04 | 1.99 −0.24 0.38 | 0.01 | −0.04 |
| F33 | 3.40 | 1.99 −2.75 −0.19 | 0.06 | 0.00 |
| F24 | 3.46 | −1.88 1.94 −2.16 | 0.04 | 0.00 |
| F46 | 3.50 | 1.74 1.91 −2.36 | 0.01 | −0.04 |
| F27 | 3.56 | −2.07 2.85 0.57 | 0.08 | 0.00 |
| F18 | 3.58 | 0.78 −2.86 2.01 | 0.08 | 0.00 |
| F57 | 3.70 | −2.06 −2.02 −2.32 | 0.05 | 0.00 |
| F79 | 3.74 | 2.01 −1.92 −2.51 | 0.02 | −0.04 |

VASP's levels round the last filled one were these, in eV.

```
 spin component 1
 k-point     1 :       0.2300    0.2700   -0.2080
  band No.  band energies     occupation
    450      -1.0634      1.00000
    451      -0.9556      1.00000
    452      -0.9051      1.00000
    453      -0.8619      1.00000
    454      -0.7895      1.00000
    455      -0.5285      1.00000
    456       0.7700      0.00000
    457       0.9373      0.00000
    458       1.3865      0.00000
    459       1.4373      0.00000
    460       1.9156      0.00000
    461       2.0217      0.00000
 spin component 2
 k-point     1 :       0.2300    0.2700   -0.2080
  band No.  band energies     occupation
    433      -1.4125      1.00000
    434      -1.3611      1.00000
    435      -1.2760      1.00000
    436      -1.2037      1.00000
    437      -1.1618      1.00000
    438      -1.0805      1.00000
    439       2.5616      0.00000
    440       2.5738      0.00000
    441       2.6011      0.00000
    442       2.6106      0.00000
    443       2.6606      0.00000
    444       2.6747      0.00000
```

The mean potential at the atoms differs from the perfect cell's so that +0.102 eV is added to each, and the perfect cell's highest filled level, −0.296 eV, is taken away. The shares are from VASP's projections on the atoms.

| Spin | Band | Level (eV) | Filling | Atoms spanned | Largest shares |
|---|---|---|---|---|---|
| up | 455 | −0.13 | 1.00 | 11.6 | Mn97 15%, Mn98 14%, Mn94 11% |
| up | 456 | 1.17 | 0.00 | 4.6 | Mn96 36%, Mn93 28%, Fe103 6% |
| down | 438 | −0.68 | 1.00 | 3.3 | F67 48%, F46 24%, Fe103 8% |
| down | 439 | 2.96 | 0.00 | 1.4 | Fe100 84%, Fe102 5%, Mn93 4% |

VASP's potentials at the atoms were these, in eV.

```
       1 -82.2225       2 -81.2914       3 -82.4902       4 -82.8649       5 -82.9657
       6 -82.9330       7 -82.3909       8 -83.3451       9 -82.4495      10 -82.6748
      11 -82.5051      12 -80.9913      13 -82.4969      14 -82.3902      15 -82.8699
      16 -82.1646      17 -82.8436      18 -82.4426      19 -83.1170      20 -82.5310
      21 -82.4584      22 -82.9989      23 -81.7649      24 -82.4783      25 -82.1440
      26 -82.9022      27 -82.4316      28 -81.7932      29 -82.8892      30 -82.7387
      31 -82.5043      32 -82.5115      33 -82.2373      34 -81.4072      35 -81.2813
      36 -81.1848      37 -82.9416      38 -83.1513      39 -82.8048      40 -82.4961
      41 -83.1153      42 -82.6213      43 -82.4990      44 -83.6281      45 -82.2293
      46 -81.2443      47 -82.2786      48 -82.9177      49 -83.1219      50 -82.9509
      51 -82.5075      52 -82.5016      53 -82.5291      54 -82.6691      55 -82.5643
      56 -81.1558      57 -82.3741      58 -82.5180      59 -82.9246      60 -82.2420
      61 -82.8863      62 -82.6204      63 -82.9278      64 -82.4999      65 -82.5502
      66 -83.4907      67 -80.8492      68 -82.5313      69 -82.2509      70 -82.8933
      71 -82.6699      72 -81.7833      73 -82.8977      74 -82.9024      75 -82.5052
      76 -82.4080      77 -82.3881      78 -81.5727      79 -81.1771      80 -81.2529
      81 -82.9448      82 -82.0914      83 -82.8485      84 -82.6123      85 -82.3343
      86 -82.6780      87 -82.4980      88 -83.1014      89 -62.5361      90 -62.5230
      91 -62.4811      92 -62.5696      93 -82.2875      94 -79.8107      95 -79.8883
      96 -82.3228      97 -79.7243      98 -79.8592      99 -56.9977     100 -56.9698
     101 -56.7486     102 -56.9565     103 -56.3546     104 -88.4263     105 -88.7093
     106 -88.4778     107 -88.7904     108-111.8853     109-111.4666     110-111.3541
     111-111.6604     112-111.5815
```

The point-charge model gives +0.200 eV for the images. Beyond 4.36 Å the 82 far atoms' potentials differ from the model's by +0.115 V, with a scatter of 0.084 V. So E_corr = 0.200 − (−1)(0.115) = +0.315 eV.

E_defect − E_perfect = −991.1935 − (−1004.5352) = 13.342 eV.

With the second sampling of k the same atoms gave this.

```
   1 F= -.99120593E+03 E0= -.99120593E+03  d E =-.492131E-37  mag=    17.0002
```

There the difference is −991.2059 − (−1004.5480) = 13.342 eV. The error bar is √(0.000² + 0.084² + 0.001²), which is rounded to 0.09 eV.

Against the pure elements, with E_F = 0, E_f = 13.342 + (0.315) − (−11.381) + (−24.338) + (−1)(−0.301) = 1.00 ± 0.09 eV. It becomes 1.00 − (−10.96) + (−11.72) = 0.24 eV when fixed by the rival phases.

##### Charge −2

VASP printed this energy after each step of the relaxation, in eV, and then these last iterations.

```
   1 F= -.98953526E+03 E0= -.98953526E+03  d E =-.305459E-11  mag=    18.0013
   1 F= -.99064335E+03 E0= -.99064335E+03  d E =-.990643E+03  mag=    18.0000
   2 F= -.99088302E+03 E0= -.99088302E+03  d E =-.990883E+03  mag=    18.0000
   3 F= -.99093565E+03 E0= -.99093565E+03  d E =-.990936E+03  mag=    18.0000
   4 F= -.99096789E+03 E0= -.99096789E+03  d E =-.990968E+03  mag=    18.0000
   5 F= -.99098084E+03 E0= -.99098084E+03  d E =-.990981E+03  mag=    18.0000
   6 F= -.99108582E+03 E0= -.99108582E+03  d E =-.991086E+03  mag=    18.0000
   7 F= -.98902074E+03 E0= -.98902074E+03  d E =-.989021E+03  mag=    17.8919
   8 F= -.99121326E+03 E0= -.99121326E+03  d E =-.991213E+03  mag=    18.0010
   9 F= -.99125862E+03 E0= -.99125862E+03  d E =-.991259E+03  mag=    18.0020
  10 F= -.99129429E+03 E0= -.99129429E+03  d E =-.991294E+03  mag=    17.9996
  11 F= -.99130166E+03 E0= -.99130166E+03  d E =-.991302E+03  mag=    18.0006
  12 F= -.99130727E+03 E0= -.99130727E+03  d E =-.991307E+03  mag=    18.0003
  13 F= -.99130710E+03 E0= -.99130710E+03  d E =-.991307E+03  mag=    18.0003
  14 F= -.99130855E+03 E0= -.99130855E+03  d E =-.991309E+03  mag=    18.0001
  15 F= -.99130999E+03 E0= -.99130999E+03  d E =-.991310E+03  mag=    18.0004
  16 F= -.99131050E+03 E0= -.99131050E+03  d E =-.991310E+03  mag=    17.9998
  17 F= -.99130975E+03 E0= -.99130975E+03  d E =-.991310E+03  mag=    18.0006
  18 F= -.99131034E+03 E0= -.99131034E+03  d E =-.991310E+03  mag=    18.0003
  19 F= -.99131079E+03 E0= -.99131079E+03  d E =-.991311E+03  mag=    17.9999
   1 F= -.99131202E+03 E0= -.99131202E+03  d E =-.658788E-11  mag=    18.0000

       N       E                     dE             d eps       ncg     rms          rms(c)
...
DAV:   8    -0.991314676508E+03    0.17650E-02   -0.92713E-03  2496   0.289E-01    0.260E-01
DAV:   9    -0.991313539795E+03    0.11367E-02   -0.18329E-03  1904   0.224E-01    0.151E-01
DAV:  10    -0.991313052921E+03    0.48687E-03   -0.15673E-03  1824   0.138E-01    0.110E-01
DAV:  11    -0.991312490158E+03    0.56276E-03   -0.14585E-04  1040   0.137E-01    0.846E-02
DAV:  12    -0.991312007629E+03    0.48253E-03   -0.97698E-04  1480   0.155E-01    0.837E-02
DAV:  13    -0.991312023700E+03   -0.16071E-04   -0.15162E-03  1768   0.101E-01
   1 F= -.99131202E+03 E0= -.99131202E+03  d E =-.658788E-11  mag=    18.0000

  free  energy   TOTEN  =      -991.31202370 eV
  energy  without entropy=     -991.31202370  energy(sigma->0) =     -991.31202370
```

At this charge every ion could keep its nominal one. It started from the perfect crystal's positions, slightly shaken. In 21 steps F fell by 1.78 eV, E0 ended at −991.3120 eV, and the largest force ended at 0.123 eV/Å. The cell's moment is 18.00 μB, against 22.00 without the defect. The relaxation and the second sampling of k took 140 min of wall time on 16 CPU cores.

Its atoms are F 1 to 88, Ti 89 to 92, Mn 93 to 98, Fe 99 to 103, Zr 104 to 107 and Sn 108 to 112. These are the relaxed atoms nearest to the defect, and any others that moved far, with the moments that VASP found in their spheres.

| Atom | From the defect (Å) | Offset x, y, z (Å) | Moved (Å) | Moment (μB) |
|---|---|---|---|---|
| Fe103 (the defect's) | 0.00 | 0.00 0.00 0.00 | 0.06 | −4.47 |
| F67 | 1.78 | 0.12 −0.07 −1.77 | 0.18 | −0.20 |
| F22 | 1.87 | −1.84 0.30 0.04 | 0.24 | −0.06 |
| F85 | 1.94 | −0.41 −1.89 0.16 | 0.15 | −0.06 |
| F52 | 1.97 | 0.29 1.94 0.18 | 0.06 | −0.05 |
| F82 | 2.02 | −0.07 0.01 2.02 | 0.17 | −0.12 |
| F88 | 2.05 | 2.00 −0.23 0.40 | 0.06 | −0.03 |
| F33 | 3.41 | 2.01 −2.76 −0.17 | 0.12 | 0.00 |
| F24 | 3.46 | −1.88 1.98 −2.12 | 0.05 | 0.00 |
| F46 | 3.50 | 1.75 1.94 −2.33 | 0.05 | −0.04 |
| F27 | 3.56 | −2.07 2.84 0.58 | 0.07 | 0.00 |
| F18 | 3.65 | 0.82 −2.92 2.02 | 0.16 | 0.00 |
| F57 | 3.69 | −2.08 −2.02 −2.28 | 0.07 | 0.00 |
| F79 | 3.74 | 2.08 −1.88 −2.49 | 0.08 | −0.04 |

VASP's levels round the last filled one were these, in eV.

```
 spin component 1
 k-point     1 :       0.2300    0.2700   -0.2080
  band No.  band energies     occupation
    451      -0.8454      1.00000
    452      -0.8172      1.00000
    453      -0.7786      1.00000
    454      -0.7387      1.00000
    455      -0.6331      1.00000
    456      -0.6015      1.00000
    457       0.9626      0.00000
    458       1.4068      0.00000
    459       1.8275      0.00000
    460       1.9254      0.00000
    461       2.2031      0.00000
    462       2.2600      0.00000
 spin component 2
 k-point     1 :       0.2300    0.2700   -0.2080
  band No.  band energies     occupation
    433      -1.2428      1.00000
    434      -1.1613      1.00000
    435      -1.0609      1.00000
    436      -0.9477      1.00000
    437      -0.9318      1.00000
    438      -0.8308      1.00000
    439       2.4989      0.00000
    440       2.5384      0.00000
    441       2.5588      0.00000
    442       2.5953      0.00000
    443       2.6166      0.00000
    444       2.6524      0.00000
```

The mean potential at the atoms differs from the perfect cell's so that +0.043 eV is added to each, and the perfect cell's highest filled level, −0.296 eV, is taken away. The shares are from VASP's projections on the atoms.

| Spin | Band | Level (eV) | Filling | Atoms spanned | Largest shares |
|---|---|---|---|---|---|
| up | 456 | −0.26 | 1.00 | 5.5 | Mn93 38%, F30 11%, F12 10% |
| up | 457 | 1.30 | 0.00 | 2.3 | Mn96 65%, F88 9%, F63 5% |
| down | 438 | −0.49 | 1.00 | 2.9 | F67 55%, Fe103 18%, F46 6% |
| down | 439 | 2.84 | 0.00 | 1.2 | Fe102 90%, Mn96 4% |

VASP's potentials at the atoms were these, in eV.

```
       1 -81.0580       2 -81.3373       3 -82.5929       4 -82.9552       5 -82.9931
       6 -83.0634       7 -82.3961       8 -83.1372       9 -82.4990      10 -82.6890
      11 -82.2162      12 -80.6143      13 -82.6283      14 -82.4176      15 -82.9968
      16 -82.2035      17 -82.9335      18 -82.2651      19 -82.2446      20 -82.5643
      21 -82.4926      22 -81.7007      23 -81.6016      24 -82.5994      25 -82.2268
      26 -83.0703      27 -82.3093      28 -81.9406      29 -82.4660      30 -81.8285
      31 -82.5504      32 -82.5693      33 -82.0553      34 -81.3879      35 -81.3386
      36 -81.2922      37 -83.1120      38 -83.0318      39 -82.9052      40 -82.2717
      41 -83.0071      42 -82.6087      43 -82.5555      44 -82.7165      45 -82.2239
      46 -81.3703      47 -82.2947      48 -83.0594      49 -83.0275      50 -83.0889
      51 -82.6272      52 -82.3292      53 -82.6313      54 -82.7752      55 -82.6104
      56 -81.1562      57 -82.4400      58 -82.6373      59 -83.0975      60 -82.3468
      61 -83.0358      62 -82.6762      63 -82.8056      64 -82.5800      65 -82.6737
      66 -83.5263      67 -80.5063      68 -82.6631      69 -82.3412      70 -82.9760
      71 -82.5844      72 -81.9010      73 -82.9894      74 -82.8540      75 -82.6154
      76 -82.4924      77 -82.3085      78 -81.4132      79 -81.2546      80 -81.3187
      81 -83.0510      82 -81.9226      83 -82.9794      84 -82.6668      85 -82.0498
      86 -82.7971      87 -82.6016      88 -83.0383      89 -62.6646      90 -62.6298
      91 -62.5553      92 -62.7062      93 -79.5499      94 -79.9063      95 -79.9462
      96 -82.2710      97 -79.8062      98 -79.9776      99 -57.0588     100 -56.9472
     101 -56.7300     102 -57.0266     103 -55.8156     104 -88.5134     105 -88.6733
     106 -88.5498     107 -88.8863     108-111.5956     109-111.4208     110-111.0839
     111-111.4135     112-111.5925
```

Mn93, 3.8 Å away, lies 2.8 V from the far atoms' median, and its moment has gone from 3.00 to 3.86 μB, so it holds a carrier. So the alignment leaves out F30 and F44.

The point-charge model gives +0.799 eV for the images. Beyond 4.36 Å the 79 remaining far atoms' potentials differ from the model's by +0.089 V, with a scatter of 0.133 V. So E_corr = 0.799 − (−2)(0.089) = +0.977 eV.

E_defect − E_perfect = −991.3120 − (−1004.5352) = 13.223 eV.

With the second sampling of k the same atoms gave this.

```
   1 F= -.99133191E+03 E0= -.99133191E+03  d E =-.440565E-13  mag=    17.9999
```

There the difference is −991.3319 − (−1004.5480) = 13.216 eV. The error bar is √(0.007² + 0.267² + 0.003²), which is rounded to 0.27 eV.

Against the pure elements, with E_F = 0, E_f = 13.223 + (0.977) − (−11.381) + (−24.338) + (−2)(−0.301) = 1.85 ± 0.27 eV. It becomes 1.85 − (−10.96) + (−11.72) = 1.08 eV when fixed by the rival phases.

##### Its transition levels

Its lowest states cross where E_F = (1.00 − (0.77))/1 = 0.23 eV, from 0 to −1 and E_F = (1.85 − (1.00))/1 = 0.84 eV, from −1 to −2.

#### The Sn vacancy, on site Sn2

##### Charge −1

VASP printed this energy after each step of the relaxation, in eV, and then these last iterations.

```
   1 F= -.96401258E+03 E0= -.96401257E+03  d E =-.338979E-04  mag=    25.0000
   1 F= -.96463518E+03 E0= -.96463031E+03  d E =-.964635E+03  mag=    24.4122
   2 F= -.96504434E+03 E0= -.96503938E+03  d E =-.965044E+03  mag=    24.3879
   3 F= -.96501659E+03 E0= -.96501188E+03  d E =-.965017E+03  mag=    24.4519
   4 F= -.96519322E+03 E0= -.96518824E+03  d E =-.965193E+03  mag=    24.3820
   5 F= -.96496485E+03 E0= -.96495966E+03  d E =-.964965E+03  mag=    24.3150
   6 F= -.96537683E+03 E0= -.96537163E+03  d E =-.965377E+03  mag=    24.3150
   7 F= -.96538494E+03 E0= -.96537945E+03  d E =-.965385E+03  mag=    24.1851
   8 F= -.96520749E+03 E0= -.96520207E+03  d E =-.965207E+03  mag=    24.2218
   9 F= -.96428387E+03 E0= -.96427831E+03  d E =-.964284E+03  mag=    24.1328
  10 F= -.96524210E+03 E0= -.96523652E+03  d E =-.965242E+03  mag=    24.1184
  11 F= -.96414544E+03 E0= -.96413986E+03  d E =-.964145E+03  mag=    23.8841
  12 F= -.96504449E+03 E0= -.96503888E+03  d E =-.965044E+03  mag=    24.0903
  13 F= -.96443835E+03 E0= -.96443277E+03  d E =-.964438E+03  mag=    24.1151
  14 F= -.96507908E+03 E0= -.96507344E+03  d E =-.965079E+03  mag=    24.0113
   1 F= -.96508690E+03 E0= -.96508127E+03  d E =-.112749E-01  mag=    24.0352
   1 F= -.96541334E+03 E0= -.96540783E+03  d E =-.110176E-01  mag=    24.1860

       N       E                     dE             d eps       ncg     rms          rms(c)
DAV:   1    -0.965413801159E+03   -0.96541E+03   -0.21730E-02  1352   0.331E-01    0.106E+00
DAV:   2    -0.965413276768E+03    0.52439E-03   -0.24393E-03  1064   0.108E-01    0.663E-01
DAV:   3    -0.965413337050E+03   -0.60282E-04   -0.55376E-04   984   0.632E-02
   1 F= -.96541334E+03 E0= -.96540783E+03  d E =-.110176E-01  mag=    24.1860

  free  energy   TOTEN  =      -965.41333705 eV
  energy  without entropy=     -965.40231942  energy(sigma->0) =     -965.40782824
```

It started from the perfect crystal's positions, with the bonds round one or two ions bent to hold the extra charge, slightly shaken. In 17 steps F fell by 1.40 eV, E0 ended at −965.4078 eV, and the largest force ended at 1.150 eV/Å. The relaxation hadn't ended, with about 0.08 eV still to gain, so the energy is an upper bound. The cell's moment is 24.17 μB, against 22.00 without the defect. The relaxation and the second sampling of k took 313 min of wall time on 16 CPU cores.

Its atoms are F 1 to 88, Ti 89 to 92, Mn 93 to 98, Fe 99 to 102, Zr 103 to 106 and Sn 107 to 111. These are the relaxed atoms nearest to the defect, and any others that moved far, with the moments that VASP found in their spheres.

| Atom | From the defect (Å) | Offset x, y, z (Å) | Moved (Å) | Moment (μB) |
|---|---|---|---|---|
| F77 | 1.84 | −1.66 0.78 −0.16 | 0.30 | 0.55 |
| F78 | 2.03 | 0.02 −0.26 −2.02 | 0.22 | 0.81 |
| F49 | 2.05 | 0.35 −0.08 2.02 | 0.29 | 0.19 |
| F11 | 2.13 | 2.12 −0.05 0.23 | 0.10 | 0.26 |
| F8 | 2.17 | 0.59 −2.08 0.17 | 0.06 | −0.01 |
| F71 | 2.18 | −1.82 −1.03 0.61 | 0.17 | 0.38 |
| F19 | 2.25 | 0.58 2.13 0.43 | 0.11 | 0.00 |
| F68 | 3.29 | −1.46 −1.90 −2.25 | 0.23 | 0.06 |
| F57 | 3.44 | 1.88 1.71 −2.32 | 0.12 | 0.01 |
| F35 | 3.51 | −1.64 1.85 −2.49 | 0.04 | −0.03 |
| Sn111 | 3.56 | −3.55 −0.06 0.23 | 0.07 | −0.02 |
| F62 | 3.74 | −3.03 0.96 1.97 | 0.10 | 0.00 |
| F2 | 3.76 | 2.01 −2.10 −2.38 | 0.04 | −0.04 |
| Mn93 | 3.79 | 0.19 3.78 0.07 | 0.06 | 2.98 |

VASP's levels round the last filled one were these, in eV.

```
 spin component 1
 k-point     1 :       0.2300    0.2700   -0.2080
  band No.  band energies     occupation
    450      -1.3231      1.00000
    451      -1.2590      1.00000
    452      -1.2343      1.00000
    453      -1.1790      1.00000
    454      -1.1164      1.00000
    455      -0.7986      0.58648
    456       0.4216      0.00000
    457       1.0255      0.00000
    458       1.1730      0.00000
    459       1.4935      0.00000
    460       1.6263      0.00000
    461       1.8549      0.00000
 spin component 2
 k-point     1 :       0.2300    0.2700   -0.2080
  band No.  band energies     occupation
    425      -1.4119      1.00000
    426      -1.3590      1.00000
    427      -1.3364      1.00000
    428      -1.2755      1.00000
    429      -1.1987      1.00000
    430      -1.1237      1.00000
    431      -0.7924      0.41352
    432       0.4051      0.00000
    433       0.8734      0.00000
    434       2.2940      0.00000
    435       2.3125      0.00000
    436       2.3430      0.00000
```

The mean potential at the atoms differs from the perfect cell's so that +0.277 eV is added to each, and the perfect cell's highest filled level, −0.296 eV, is taken away. The shares are from VASP's projections on the atoms.

| Spin | Band | Level (eV) | Filling | Atoms spanned | Largest shares |
|---|---|---|---|---|---|
| up | 455 | −0.23 | 0.59 | 9.8 | Mn95 18%, Mn94 18%, F28 11% |
| up | 456 | 1.00 | 0.00 | 2.3 | Mn96 65%, F66 8%, F88 6% |
| down | 430 | −0.55 | 1.00 | 3.7 | F80 47%, F16 15%, F49 13% |
| down | 431 | −0.22 | 0.41 | 2.9 | F11 48%, F49 34%, F12 9% |

The orbital that holds the hole, or part of it, spans 9.8 atoms and lies near the valence band's edge, so the hole has gone to the band. From this start the defect doesn't localise that carrier, so this isn't counted as a charge state of its own. The carrier is taken as free, which leaves out any weaker binding.

##### Charge −2

VASP printed this energy after each step of the relaxation, in eV, and then these last iterations.

```
   1 F= -.96378976E+03 E0= -.96378448E+03  d E =-.105617E-01  mag=    24.2923
   1 F= -.96477841E+03 E0= -.96477396E+03  d E =-.964778E+03  mag=    23.6570
   2 F= -.96503988E+03 E0= -.96503701E+03  d E =-.965040E+03  mag=    24.0000
   3 F= -.96512030E+03 E0= -.96512030E+03  d E =-.965120E+03  mag=    24.0000
   4 F= -.96607019E+03 E0= -.96607019E+03  d E =-.966070E+03  mag=    24.0000
   5 F= -.96618382E+03 E0= -.96618382E+03  d E =-.966184E+03  mag=    24.0000
   6 F= -.96629171E+03 E0= -.96629171E+03  d E =-.966292E+03  mag=    24.0000
   7 F= -.96631325E+03 E0= -.96631325E+03  d E =-.966313E+03  mag=    24.0000
   8 F= -.96634242E+03 E0= -.96634242E+03  d E =-.966342E+03  mag=    24.0000
   9 F= -.96635058E+03 E0= -.96635058E+03  d E =-.966351E+03  mag=    24.0000
  10 F= -.96635563E+03 E0= -.96635563E+03  d E =-.966356E+03  mag=    24.0000
  11 F= -.96635368E+03 E0= -.96635368E+03  d E =-.966354E+03  mag=    24.0000
  12 F= -.96636196E+03 E0= -.96636196E+03  d E =-.966362E+03  mag=    24.0000
  13 F= -.96636632E+03 E0= -.96636632E+03  d E =-.966366E+03  mag=    24.0000
  14 F= -.96636862E+03 E0= -.96636862E+03  d E =-.966369E+03  mag=    24.0000
  15 F= -.96636777E+03 E0= -.96636777E+03  d E =-.966368E+03  mag=    24.0000
  16 F= -.96637081E+03 E0= -.96637081E+03  d E =-.966371E+03  mag=    24.0000
  17 F= -.96636297E+03 E0= -.96636297E+03  d E =-.966363E+03  mag=    24.0000
  18 F= -.96637355E+03 E0= -.96637355E+03  d E =-.966374E+03  mag=    24.0000
  19 F= -.96632934E+03 E0= -.96632934E+03  d E =-.966329E+03  mag=    24.0000
  20 F= -.96637446E+03 E0= -.96637446E+03  d E =-.966374E+03  mag=    24.0000
  21 F= -.96637358E+03 E0= -.96637358E+03  d E =-.966374E+03  mag=    24.0000
   1 F= -.96637446E+03 E0= -.96637446E+03  d E =-.359030E-69  mag=    24.0000

       N       E                     dE             d eps       ncg     rms          rms(c)
DAV:   1    -0.966374460263E+03   -0.96637E+03   -0.25018E-05   976   0.113E-02    0.137E-02
DAV:   2    -0.966374460582E+03   -0.31915E-06   -0.44083E-06   952   0.601E-03    0.123E-02
DAV:   3    -0.966374460761E+03   -0.17951E-06   -0.16723E-06   928   0.328E-03
   1 F= -.96637446E+03 E0= -.96637446E+03  d E =-.359030E-69  mag=    24.0000

  free  energy   TOTEN  =      -966.37446076 eV
  energy  without entropy=     -966.37446076  energy(sigma->0) =     -966.37446076
```

It has 2 holes more than the nominal charges would give. It started from the perfect crystal's positions, with the bonds round one or two ions bent to hold the extra charge, slightly shaken. In 23 steps F fell by 2.58 eV, E0 ended at −966.3745 eV, and the largest force ended at 0.108 eV/Å. The cell's moment is 24.00 μB, against 22.00 without the defect. The relaxation and the second sampling of k took 336 min of wall time on 16 CPU cores.

Its atoms are F 1 to 88, Ti 89 to 92, Mn 93 to 98, Fe 99 to 102, Zr 103 to 106 and Sn 107 to 111. These are the relaxed atoms nearest to the defect, and any others that moved far, with the moments that VASP found in their spheres.

| Atom | From the defect (Å) | Offset x, y, z (Å) | Moved (Å) | Moment (μB) |
|---|---|---|---|---|
| F77 | 1.74 | −1.61 0.64 −0.17 | 0.46 | 0.54 |
| F49 | 2.07 | 0.16 −0.03 2.07 | 0.13 | 0.00 |
| F78 | 2.16 | 0.10 −0.27 −2.14 | 0.30 | 0.81 |
| F8 | 2.16 | 0.65 −2.05 0.25 | 0.14 | −0.01 |
| F11 | 2.18 | 2.17 −0.05 0.15 | 0.13 | 0.00 |
| F19 | 2.23 | 0.59 2.11 0.41 | 0.09 | 0.01 |
| F71 | 2.31 | −1.89 −1.09 0.75 | 0.28 | 0.39 |
| F68 | 3.30 | −1.47 −1.92 −2.25 | 0.22 | 0.06 |
| F57 | 3.38 | 1.86 1.64 −2.30 | 0.19 | 0.01 |
| F35 | 3.49 | −1.64 1.83 −2.47 | 0.07 | −0.03 |
| Sn111 | 3.56 | −3.55 −0.06 0.24 | 0.07 | −0.02 |
| F2 | 3.76 | 2.03 −2.08 −2.38 | 0.05 | −0.04 |
| F62 | 3.76 | −3.05 0.99 1.96 | 0.13 | 0.00 |
| Mn93 | 3.76 | 0.20 3.76 0.07 | 0.09 | 2.98 |

VASP's levels round the last filled one were these, in eV.

```
 spin component 1
 k-point     1 :       0.2300    0.2700   -0.2080
  band No.  band energies     occupation
    450      -1.0865      1.00000
    451      -1.0479      1.00000
    452      -0.9694      1.00000
    453      -0.8563      1.00000
    454      -0.7160      1.00000
    455      -0.6263      1.00000
    456       0.3476      0.00000
    457       0.9834      0.00000
    458       1.1280      0.00000
    459       1.5878      0.00000
    460       1.7160      0.00000
    461       1.9444      0.00000
 spin component 2
 k-point     1 :       0.2300    0.2700   -0.2080
  band No.  band energies     occupation
    426      -1.2079      1.00000
    427      -1.1820      1.00000
    428      -1.0562      1.00000
    429      -0.9702      1.00000
    430      -0.7257      1.00000
    431      -0.6411      1.00000
    432       0.3395      0.00000
    433       0.7403      0.00000
    434       2.2523      0.00000
    435       2.2753      0.00000
    436       2.3771      0.00000
    437       2.3821      0.00000
```

The mean potential at the atoms differs from the perfect cell's so that +0.232 eV is added to each, and the perfect cell's highest filled level, −0.296 eV, is taken away. The shares are from VASP's projections on the atoms.

| Spin | Band | Level (eV) | Filling | Atoms spanned | Largest shares |
|---|---|---|---|---|---|
| up | 455 | −0.10 | 1.00 | 1.5 | F11 80%, F8 4%, F85 3% |
| up | 456 | 0.88 | 0.00 | 2.3 | Mn96 65%, F66 8%, F88 7% |
| down | 431 | −0.11 | 1.00 | 1.5 | F11 80%, F8 4%, F85 3% |
| down | 432 | 0.87 | 0.00 | 2.1 | F77 57%, F71 40% |

VASP's potentials at the atoms were these, in eV.

```
       1 -81.9699       2 -81.4587       3 -82.6581       4 -83.1993       5 -83.3475
       6 -83.2651       7 -82.6384       8 -81.3389       9 -82.8034      10 -82.7804
      11 -80.2950      12 -80.7898      13 -82.7434      14 -82.5499      15 -83.2406
      16 -81.9518      17 -83.2098      18 -82.3733      19 -81.8143      20 -82.3027
      21 -82.6962      22 -83.6594      23 -81.5176      24 -82.8434      25 -82.4739
      26 -83.2283      27 -82.8084      28 -82.1341      29 -82.7709      30 -82.3710
      31 -82.3739      32 -82.5553      33 -82.1800      34 -81.8284      35 -81.4717
      36 -81.5450      37 -83.1848      38 -82.9062      39 -83.1465      40 -82.2465
      41 -83.1648      42 -82.7133      43 -82.3190      44 -83.5963      45 -82.6961
      46 -81.6470      47 -82.7537      48 -83.2191      49 -80.5461      50 -83.2289
      51 -82.6985      52 -83.6080      53 -82.4711      54 -83.0483      55 -83.0434
      56 -81.2401      57 -82.7744      58 -82.6921      59 -83.1549      60 -82.4939
      61 -83.2093      62 -82.7152      63 -83.4533      64 -82.7883      65 -82.5542
      66 -83.8119      67 -81.9399      68 -82.6544      69 -82.2043      70 -83.2145
      71 -82.6760      72 -82.1282      73 -83.3411      74 -83.3236      75 -82.7739
      76 -82.7663      77 -82.7576      78 -82.3466      79 -81.6283      80 -80.5004
      81 -83.2546      82 -83.3320      83 -83.1344      84 -82.7214      85 -82.8748
      86 -82.8814      87 -82.7721      88 -84.1113      89 -62.8364      90 -62.8733
      91 -62.8176      92 -62.8320      93 -81.8442      94 -80.0895      95 -80.0806
      96 -82.7741      97 -80.1486      98 -80.2451      99 -57.0288     100 -56.9972
     101 -57.1878     102 -57.2560     103 -88.7227     104 -88.6169     105 -87.6996
     106 -88.9476     107-111.4588     108-111.8691     109-110.8890     110-112.0264
     111-111.6416
```

The point-charge model gives +0.799 eV for the images. Beyond 4.36 Å the 83 far atoms' potentials differ from the model's by +0.246 V, with a scatter of 0.185 V. So E_corr = 0.799 − (−2)(0.246) = +1.290 eV.

E_defect − E_perfect = −966.3745 − (−1004.5352) = 38.161 eV.

With the second sampling of k the same atoms gave this.

```
   1 F= -.96639214E+03 E0= -.96639214E+03  d E =-.303924E-28  mag=    24.0000
```

There the difference is −966.3921 − (−1004.5480) = 38.156 eV. The error bar is √(0.005² + 0.370² + 0.006²), which is rounded to 0.37 eV.

Against the pure elements, with E_F = 0, E_f = 38.161 + (1.290) + (−24.338) + (−2)(−0.301) = 15.72 ± 0.37 eV. It becomes 15.72 + (−11.72) = 3.99 eV when fixed by the rival phases.

##### Charge −3

VASP printed this energy after each step of the relaxation, in eV, and then these last iterations.

```
   1 F= -.96355440E+03 E0= -.96355186E+03  d E =-.507692E-02  mag=    24.6690
   1 F= -.96491815E+03 E0= -.96491194E+03  d E =-.964918E+03  mag=    24.4562
   2 F= -.96502312E+03 E0= -.96501988E+03  d E =-.965023E+03  mag=    24.7153
   3 F= -.96151812E+03 E0= -.96151811E+03  d E =-.961518E+03  mag=    25.0000
   4 F= -.96547463E+03 E0= -.96547463E+03  d E =-.965475E+03  mag=    25.0000
   5 F= -.96585703E+03 E0= -.96585703E+03  d E =-.965857E+03  mag=    25.0000
   6 F= -.96629366E+03 E0= -.96629366E+03  d E =-.966294E+03  mag=    25.0000
   7 F= -.96576460E+03 E0= -.96576307E+03  d E =-.965765E+03  mag=    24.9421
   8 F= -.96659696E+03 E0= -.96659696E+03  d E =-.966597E+03  mag=    25.0000
   9 F= -.96657419E+03 E0= -.96657419E+03  d E =-.966574E+03  mag=    25.0000
  10 F= -.96678724E+03 E0= -.96678724E+03  d E =-.966787E+03  mag=    25.0000
  11 F= -.96685232E+03 E0= -.96685232E+03  d E =-.966852E+03  mag=    25.0000
  12 F= -.96688900E+03 E0= -.96688900E+03  d E =-.966889E+03  mag=    25.0000
  13 F= -.96690305E+03 E0= -.96690305E+03  d E =-.966903E+03  mag=    25.0000
  14 F= -.96691222E+03 E0= -.96691222E+03  d E =-.966912E+03  mag=    25.0000
  15 F= -.96691638E+03 E0= -.96691638E+03  d E =-.966916E+03  mag=    25.0000
  16 F= -.96691659E+03 E0= -.96691659E+03  d E =-.966917E+03  mag=    25.0000
  17 F= -.96692076E+03 E0= -.96692076E+03  d E =-.966921E+03  mag=    25.0000
  18 F= -.96692329E+03 E0= -.96692329E+03  d E =-.966923E+03  mag=    25.0000
  19 F= -.96692521E+03 E0= -.96692521E+03  d E =-.966925E+03  mag=    25.0000
  20 F= -.96692651E+03 E0= -.96692651E+03  d E =-.966927E+03  mag=    25.0000
  21 F= -.96582473E+03 E0= -.96582473E+03  d E =-.965825E+03  mag=    25.0000
  22 F= -.96691885E+03 E0= -.96691885E+03  d E =-.966919E+03  mag=    25.0000
  23 F= -.96692381E+03 E0= -.96692381E+03  d E =-.966924E+03  mag=    25.0000
  24 F= -.96692641E+03 E0= -.96692641E+03  d E =-.966926E+03  mag=    25.0000
   1 F= -.96692843E+03 E0= -.96692843E+03  d E =-.329564E-51  mag=    25.0000

       N       E                     dE             d eps       ncg     rms          rms(c)
DAV:   1    -0.966928419527E+03   -0.96693E+03   -0.51654E-04  1016   0.475E-02    0.451E-02
DAV:   2    -0.966928425270E+03   -0.57424E-05   -0.71105E-05   952   0.231E-02    0.430E-02
DAV:   3    -0.966928427185E+03   -0.19152E-05   -0.24192E-05   952   0.139E-02
   1 F= -.96692843E+03 E0= -.96692843E+03  d E =-.329564E-51  mag=    25.0000

  free  energy   TOTEN  =      -966.92842718 eV
  energy  without entropy=     -966.92842718  energy(sigma->0) =     -966.92842718
```

It has 1 hole more than the nominal charges would give. It started from the perfect crystal's positions, with the bonds round one or two ions bent to hold the extra charge, slightly shaken. In 26 steps F fell by 3.37 eV, E0 ended at −966.9284 eV, and the largest force ended at 0.079 eV/Å. The cell's moment is 25.00 μB, against 22.00 without the defect. The relaxation and the second sampling of k took 257 min of wall time on 16 CPU cores.

Its atoms are F 1 to 88, Ti 89 to 92, Mn 93 to 98, Fe 99 to 102, Zr 103 to 106 and Sn 107 to 111. These are the relaxed atoms nearest to the defect, and any others that moved far, with the moments that VASP found in their spheres.

| Atom | From the defect (Å) | Offset x, y, z (Å) | Moved (Å) | Moment (μB) |
|---|---|---|---|---|
| F77 | 1.69 | −1.59 0.57 −0.14 | 0.53 | 0.53 |
| F49 | 2.09 | 0.16 −0.02 2.08 | 0.15 | 0.00 |
| F78 | 2.13 | 0.13 −0.27 −2.11 | 0.27 | 0.81 |
| F11 | 2.20 | 2.19 −0.04 0.20 | 0.16 | 0.00 |
| F19 | 2.27 | 0.65 2.14 0.41 | 0.15 | 0.01 |
| F8 | 2.29 | 0.84 −2.11 0.34 | 0.36 | 0.00 |
| F71 | 2.34 | −1.89 −1.13 0.80 | 0.31 | 0.40 |
| F68 | 3.29 | −1.45 −1.91 −2.25 | 0.24 | 0.06 |
| F57 | 3.38 | 1.81 1.63 −2.34 | 0.22 | 0.02 |
| F35 | 3.45 | −1.55 1.81 −2.49 | 0.12 | −0.03 |
| Sn111 | 3.56 | −3.55 −0.11 0.19 | 0.08 | −0.01 |
| F44 | 3.71 | −1.58 3.34 0.34 | 0.26 | −0.01 |
| F62 | 3.74 | −3.05 0.94 1.95 | 0.10 | 0.00 |
| F2 | 3.76 | 2.05 −2.06 −2.39 | 0.08 | −0.04 |

VASP's levels round the last filled one were these, in eV.

```
 spin component 1
 k-point     1 :       0.2300    0.2700   -0.2080
  band No.  band energies     occupation
    451      -1.0803      1.00000
    452      -1.0569      1.00000
    453      -1.0071      1.00000
    454      -0.9574      1.00000
    455      -0.7375      1.00000
    456      -0.5623      1.00000
    457       1.2266      0.00000
    458       1.5050      0.00000
    459       1.6265      0.00000
    460       1.8706      0.00000
    461       1.9573      0.00000
    462       1.9892      0.00000
 spin component 2
 k-point     1 :       0.2300    0.2700   -0.2080
  band No.  band energies     occupation
    426      -1.2298      1.00000
    427      -1.1993      1.00000
    428      -1.1542      1.00000
    429      -1.0793      1.00000
    430      -0.7412      1.00000
    431      -0.5774      1.00000
    432       0.4935      0.00000
    433       0.6344      0.00000
    434       2.2478      0.00000
    435       2.3190      0.00000
    436       2.3289      0.00000
    437       2.3603      0.00000
```

The mean potential at the atoms differs from the perfect cell's so that +0.169 eV is added to each, and the perfect cell's highest filled level, −0.296 eV, is taken away. The shares are from VASP's projections on the atoms.

| Spin | Band | Level (eV) | Filling | Atoms spanned | Largest shares |
|---|---|---|---|---|---|
| up | 456 | −0.10 | 1.00 | 1.6 | F11 78%, F8 7%, F85 3% |
| up | 457 | 1.69 | 0.00 | 2.2 | Mn93 66%, F44 7%, F1 7% |
| down | 431 | −0.11 | 1.00 | 1.5 | F11 80%, F8 6%, F85 3% |
| down | 432 | 0.96 | 0.00 | 2.1 | F77 54%, F71 42% |

VASP's potentials at the atoms were these, in eV.

```
       1 -81.9941       2 -81.5765       3 -82.7197       4 -83.3080       5 -83.2961
       6 -83.3876       7 -82.6971       8 -81.0734       9 -82.9103      10 -82.8778
      11 -80.2871      12 -80.7919      13 -82.8394      14 -82.6244      15 -83.3844
      16 -82.0467      17 -83.3563      18 -82.3622      19 -81.8072      20 -82.4165
      21 -82.8117      22 -83.6404      23 -81.2821      24 -82.9642      25 -82.5493
      26 -83.3234      27 -82.7121      28 -82.2310      29 -82.8410      30 -82.3032
      31 -82.4452      32 -82.6193      33 -82.2223      34 -81.7371      35 -81.5650
      36 -81.5942      37 -83.3293      38 -82.7397      39 -83.2503      40 -82.2648
      41 -82.8671      42 -82.8299      43 -82.4474      44 -83.5180      45 -81.5115
      46 -81.6896      47 -82.8681      48 -83.3315      49 -80.6605      50 -83.3930
      51 -82.7106      52 -83.3802      53 -82.5815      54 -83.0207      55 -82.7575
      56 -80.8998      57 -82.8952      58 -82.6950      59 -83.3048      60 -82.5109
      61 -83.3468      62 -82.5828      63 -82.6892      64 -82.8200      65 -82.6192
      66 -82.6066      67 -81.7398      68 -82.7893      69 -82.2451      70 -83.3516
      71 -82.5470      72 -82.2698      73 -82.8663      74 -82.3601      75 -82.7994
      76 -82.7854      77 -82.6019      78 -82.4569      79 -81.6746      80 -80.6386
      81 -83.4077      82 -83.1580      83 -83.2760      84 -82.4612      85 -82.7041
      86 -82.9122      87 -82.8080      88 -83.0348      89 -62.9355      90 -62.9959
      91 -62.9352      92 -62.9559      93 -81.8240      94 -80.1814      95 -80.1984
      96 -80.0127      97 -80.2383      98 -80.3142      99 -57.0301     100 -57.0480
     101 -57.2152     102 -57.2308     103 -88.7704     104 -88.6695     105 -87.7917
     106 -88.9025     107-111.0635     108-111.6917     109-110.8978     110-111.6909
     111-111.3784
```

Mn96, 5.2 Å away, lies 2.6 V from the far atoms' median, and its moment has gone from 3.00 to 3.88 μB, so it holds a carrier. So the alignment leaves out F45, F63, F73, F74, F88 and Mn96.

The point-charge model gives +1.797 eV for the images. Beyond 4.36 Å the 77 remaining far atoms' potentials differ from the model's by +0.195 V, with a scatter of 0.217 V. So E_corr = 1.797 − (−3)(0.195) = +2.381 eV.

E_defect − E_perfect = −966.9284 − (−1004.5352) = 37.607 eV.

With the second sampling of k the same atoms gave this.

```
   1 F= -.96694646E+03 E0= -.96694646E+03  d E =-.134211E-44  mag=    25.0000
```

There the difference is −966.9465 − (−1004.5480) = 37.602 eV. The error bar is √(0.005² + 0.650² + 0.002²), which is rounded to 0.65 eV.

Against the pure elements, with E_F = 0, E_f = 37.607 + (2.381) + (−24.338) + (−3)(−0.301) = 16.55 ± 0.65 eV. It becomes 16.55 + (−11.72) = 4.83 eV when fixed by the rival phases.

##### Charge −4

VASP printed this energy after each step of the relaxation, in eV, and then these last iterations.

```
   1 F= -.96265710E+03 E0= -.96265653E+03  d E =-.113404E-02  mag=    22.0000
   1 F= -.96542412E+03 E0= -.96542412E+03  d E =-.965424E+03  mag=    22.0000
   2 F= -.96579773E+03 E0= -.96579773E+03  d E =-.965798E+03  mag=    22.0000
   3 F= -.96651911E+03 E0= -.96651911E+03  d E =-.966519E+03  mag=    22.0000
   4 F= -.96701454E+03 E0= -.96701454E+03  d E =-.967015E+03  mag=    22.0000
   5 F= -.96707880E+03 E0= -.96707880E+03  d E =-.967079E+03  mag=    22.0000
   6 F= -.96712711E+03 E0= -.96712711E+03  d E =-.967127E+03  mag=    22.0000
   7 F= -.96715364E+03 E0= -.96715364E+03  d E =-.967154E+03  mag=    22.0000
   8 F= -.96717655E+03 E0= -.96717655E+03  d E =-.967177E+03  mag=    22.0000
   9 F= -.96719055E+03 E0= -.96719055E+03  d E =-.967191E+03  mag=    22.0000
  10 F= -.96720619E+03 E0= -.96720619E+03  d E =-.967206E+03  mag=    22.0000
  11 F= -.96723492E+03 E0= -.96723492E+03  d E =-.967235E+03  mag=    22.0000
  12 F= -.96727479E+03 E0= -.96727479E+03  d E =-.967275E+03  mag=    22.0000
  13 F= -.96722389E+03 E0= -.96722389E+03  d E =-.967224E+03  mag=    22.0000
  14 F= -.96728459E+03 E0= -.96728459E+03  d E =-.967285E+03  mag=    22.0000
  15 F= -.96729071E+03 E0= -.96729071E+03  d E =-.967291E+03  mag=    22.0000
  16 F= -.96731216E+03 E0= -.96731216E+03  d E =-.967312E+03  mag=    22.0000
  17 F= -.96732682E+03 E0= -.96732682E+03  d E =-.967327E+03  mag=    22.0000
  18 F= -.96733289E+03 E0= -.96733289E+03  d E =-.967333E+03  mag=    22.0000
  19 F= -.96734342E+03 E0= -.96734342E+03  d E =-.967343E+03  mag=    22.0000
  20 F= -.96735327E+03 E0= -.96735327E+03  d E =-.967353E+03  mag=    22.0000
  21 F= -.96736687E+03 E0= -.96736687E+03  d E =-.967367E+03  mag=    22.0000
  22 F= -.96737516E+03 E0= -.96737516E+03  d E =-.967375E+03  mag=    22.0000
  23 F= -.96737607E+03 E0= -.96737607E+03  d E =-.967376E+03  mag=    22.0000
  24 F= -.96737739E+03 E0= -.96737739E+03  d E =-.967377E+03  mag=    22.0000
  25 F= -.96738233E+03 E0= -.96738233E+03  d E =-.967382E+03  mag=    22.0000
  26 F= -.96732926E+03 E0= -.96732926E+03  d E =-.967329E+03  mag=    22.0000
  27 F= -.96738441E+03 E0= -.96738441E+03  d E =-.967384E+03  mag=    22.0000
  28 F= -.96735283E+03 E0= -.96735283E+03  d E =-.967353E+03  mag=    22.0000
  29 F= -.96738315E+03 E0= -.96738315E+03  d E =-.967383E+03  mag=    22.0000
  30 F= -.96738311E+03 E0= -.96738311E+03  d E =-.967383E+03  mag=    22.0000
  31 F= -.96738769E+03 E0= -.96738769E+03  d E =-.967388E+03  mag=    22.0000
  32 F= -.96738687E+03 E0= -.96738687E+03  d E =-.967387E+03  mag=    22.0000
   1 F= -.96739078E+03 E0= -.96739078E+03  d E =-.142019E-14  mag=    22.0000

       N       E                     dE             d eps       ncg     rms          rms(c)
DAV:   1    -0.967390762985E+03   -0.96739E+03   -0.57412E-04  1008   0.422E-02    0.165E-02
DAV:   2    -0.967390777168E+03   -0.14183E-04   -0.79548E-05   952   0.221E-02    0.149E-02
DAV:   3    -0.967390778170E+03   -0.10017E-05   -0.29470E-05   952   0.145E-02
   1 F= -.96739078E+03 E0= -.96739078E+03  d E =-.142019E-14  mag=    22.0000

  free  energy   TOTEN  =      -967.39077817 eV
  energy  without entropy=     -967.39077817  energy(sigma->0) =     -967.39077817
```

At this charge every ion could keep its nominal one. It started from the perfect crystal's positions, slightly shaken. In 34 steps F fell by 4.73 eV, E0 ended at −967.3908 eV, and the largest force ended at 0.123 eV/Å. The cell's moment is 22.00 μB, against 22.00 without the defect. The relaxation and the second sampling of k took 286 min of wall time on 16 CPU cores.

Its atoms are F 1 to 88, Ti 89 to 92, Mn 93 to 98, Fe 99 to 102, Zr 103 to 106 and Sn 107 to 111. These are the relaxed atoms nearest to the defect, and any others that moved far, with the moments that VASP found in their spheres.

| Atom | From the defect (Å) | Offset x, y, z (Å) | Moved (Å) | Moment (μB) |
|---|---|---|---|---|
| F78 | 1.38 | −0.09 −0.18 −1.36 | 0.56 | −0.74 |
| F77 | 1.79 | −1.59 0.77 −0.29 | 0.37 | −0.16 |
| F49 | 2.03 | 0.18 −0.06 2.02 | 0.14 | 0.00 |
| F19 | 2.30 | 0.72 2.15 0.42 | 0.20 | 0.01 |
| F11 | 2.33 | 2.31 −0.03 0.26 | 0.29 | −0.01 |
| F8 | 2.39 | 0.94 −2.16 0.41 | 0.48 | 0.00 |
| F71 | 2.81 | −2.21 −1.38 1.05 | 0.74 | 0.00 |
| Sn111 | 3.31 | −3.30 −0.14 0.01 | 0.33 | 0.00 |
| F57 | 3.40 | 1.84 1.64 −2.34 | 0.20 | 0.00 |
| F35 | 3.48 | −1.51 1.85 −2.53 | 0.14 | −0.04 |
| F68 | 3.51 | −1.60 −2.10 −2.31 | 0.14 | 0.00 |
| F2 | 3.55 | 1.89 −1.79 −2.41 | 0.31 | −0.05 |
| F44 | 3.71 | −1.52 3.36 0.38 | 0.26 | −0.01 |
| Mn93 | 3.79 | 0.26 3.78 0.09 | 0.13 | 2.98 |
| F62 | 3.83 | −3.24 0.81 1.87 | 0.33 | 0.00 |
| F41 | 4.36 | −3.90 1.94 −0.21 | 0.36 | −0.01 |
| F84 | 5.27 | −4.56 −1.23 2.32 | 0.58 | 0.00 |

VASP's levels round the last filled one were these, in eV.

```
 spin component 1
 k-point     1 :       0.2300    0.2700   -0.2080
  band No.  band energies     occupation
    450      -0.9588      1.00000
    451      -0.8235      1.00000
    452      -0.6687      1.00000
    453      -0.6240      1.00000
    454      -0.4560      1.00000
    455      -0.3368      1.00000
    456       1.2160      0.00000
    457       1.4157      0.00000
    458       1.5279      0.00000
    459       1.8215      0.00000
    460       1.8737      0.00000
    461       2.0012      0.00000
 spin component 2
 k-point     1 :       0.2300    0.2700   -0.2080
  band No.  band energies     occupation
    428      -1.0967      1.00000
    429      -0.9967      1.00000
    430      -0.9703      1.00000
    431      -0.7829      1.00000
    432      -0.6470      1.00000
    433      -0.6236      1.00000
    434       2.1263      0.00000
    435       2.2569      0.00000
    436       2.3138      0.00000
    437       2.3620      0.00000
    438       2.3684      0.00000
    439       2.3881      0.00000
```

The mean potential at the atoms differs from the perfect cell's so that +0.131 eV is added to each, and the perfect cell's highest filled level, −0.296 eV, is taken away. The shares are from VASP's projections on the atoms.

| Spin | Band | Level (eV) | Filling | Atoms spanned | Largest shares |
|---|---|---|---|---|---|
| up | 455 | 0.09 | 1.00 | 2.3 | F78 60%, F77 25%, F71 5% |
| up | 456 | 1.64 | 0.00 | 2.2 | Mn93 66%, F44 8%, F1 7% |
| down | 433 | −0.20 | 1.00 | 3.9 | F71 37%, F77 32%, F11 10% |
| down | 434 | 2.55 | 0.00 | 2.9 | Ti90 51%, Ti91 29%, Ti89 5% |

VASP's potentials at the atoms were these, in eV.

```
       1 -82.0748       2 -81.8030       3 -82.8105       4 -83.4469       5 -83.2892
       6 -83.5728       7 -82.8016       8 -81.0030       9 -83.0159      10 -83.0356
      11 -80.3346      12 -80.9054      13 -82.9103      14 -82.7394      15 -83.5131
      16 -82.1170      17 -83.5537      18 -82.4322      19 -81.8220      20 -82.4797
      21 -82.9070      22 -83.6842      23 -81.2643      24 -83.0932      25 -82.6585
      26 -83.4155      27 -82.5627      28 -82.2855      29 -82.9607      30 -82.3235
      31 -82.4943      32 -82.6683      33 -82.2307      34 -81.7859      35 -81.6297
      36 -81.6191      37 -83.4376      38 -82.7295      39 -83.4244      40 -82.3552
      41 -82.4656      42 -82.9948      43 -82.5669      44 -83.4510      45 -81.4492
      46 -81.6978      47 -82.9630      48 -83.4209      49 -80.7434      50 -83.4402
      51 -82.7138      52 -83.4123      53 -82.5986      54 -83.0634      55 -82.3071
      56 -80.8446      57 -82.9904      58 -82.4139      59 -83.3574      60 -82.5118
      61 -83.4131      62 -82.5031      63 -82.5437      64 -82.7981      65 -82.5181
      66 -82.4708      67 -81.7967      68 -82.7366      69 -82.2134      70 -83.4761
      71 -80.5683      72 -82.4231      73 -82.7908      74 -82.0367      75 -82.7607
      76 -82.8502      77 -80.7564      78 -80.9095      79 -81.7903      80 -80.6834
      81 -83.5218      82 -83.2581      83 -83.3819      84 -81.4449      85 -82.6939
      86 -82.8110      87 -82.5879      88 -82.9869      89 -63.0071      90 -63.1365
      91 -63.0191      92 -62.9076      93 -81.8560      94 -80.1604      95 -80.4015
      96 -79.9746      97 -80.3567      98 -80.3188      99 -57.0241     100 -57.1413
     101 -57.3059     102 -57.2229     103 -88.7611     104 -88.7676     105 -87.8959
     106 -88.5859     107-110.9894     108-111.7049     109-110.9522     110-111.7683
     111-110.7551
```

Mn96, 5.1 Å away, lies 2.6 V from the far atoms' median, and its moment has gone from 3.00 to 3.89 μB, so it holds a carrier. So the alignment leaves out F45, F63, F73, F74, F88 and Mn96.

The point-charge model gives +3.194 eV for the images. Beyond 4.36 Å the 78 remaining far atoms' potentials differ from the model's by +0.142 V, with a scatter of 0.292 V. So E_corr = 3.194 − (−4)(0.142) = +3.760 eV.

E_defect − E_perfect = −967.3908 − (−1004.5352) = 37.144 eV.

With the second sampling of k the same atoms gave this.

```
   1 F= -.96740317E+03 E0= -.96740317E+03  d E =-.267422E-14  mag=    22.0000
```

There the difference is −967.4032 − (−1004.5480) = 37.145 eV. The error bar is √(0.000² + 1.168² + 0.006²), which is rounded to 1.17 eV.

Against the pure elements, with E_F = 0, E_f = 37.144 + (3.760) + (−24.338) + (−4)(−0.301) = 17.77 ± 1.17 eV. It becomes 17.77 + (−11.72) = 6.05 eV when fixed by the rival phases.

##### Its transition levels

Its lowest states cross where E_F = (16.55 − (15.72))/1 = 0.84 eV, from −2 to −3.

#### The Sn interstitial, from void 7

##### Charge +4

VASP printed this energy after each step of the relaxation, in eV, and then these last iterations.

```
   1 F= -.10323044E+04 E0= -.10322998E+04  d E =-.933224E-02  mag=    20.0000
   1 F= -.10314845E+04 E0= -.10314845E+04  d E =-.103148E+04  mag=    25.9662
   2 F= -.10315708E+04 E0= -.10315706E+04  d E =-.103157E+04  mag=    26.0005
   3 F= -.10326913E+04 E0= -.10326913E+04  d E =-.103269E+04  mag=    25.9987
   4 F= -.10327717E+04 E0= -.10327717E+04  d E =-.103277E+04  mag=    25.9999
   5 F= -.10328629E+04 E0= -.10328629E+04  d E =-.103286E+04  mag=    26.0016
   6 F= -.10329018E+04 E0= -.10329018E+04  d E =-.103290E+04  mag=    25.9995
   7 F= -.10329443E+04 E0= -.10329443E+04  d E =-.103294E+04  mag=    26.0002
   8 F= -.10329694E+04 E0= -.10329694E+04  d E =-.103297E+04  mag=    26.0010
   9 F= -.10329875E+04 E0= -.10329875E+04  d E =-.103299E+04  mag=    25.9998
  10 F= -.10329966E+04 E0= -.10329966E+04  d E =-.103300E+04  mag=    25.9995
  11 F= -.10330013E+04 E0= -.10330013E+04  d E =-.103300E+04  mag=    26.0003
  12 F= -.10330050E+04 E0= -.10330050E+04  d E =-.103301E+04  mag=    26.0003
  13 F= -.10330061E+04 E0= -.10330061E+04  d E =-.103301E+04  mag=    26.0000
  14 F= -.10330059E+04 E0= -.10330059E+04  d E =-.103301E+04  mag=    26.0001
  15 F= -.10330072E+04 E0= -.10330072E+04  d E =-.103301E+04  mag=    26.0000
  16 F= -.10330052E+04 E0= -.10330052E+04  d E =-.103301E+04  mag=    25.9997
  17 F= -.10330074E+04 E0= -.10330074E+04  d E =-.103301E+04  mag=    26.0001
  18 F= -.10330067E+04 E0= -.10330067E+04  d E =-.103301E+04  mag=    26.0003
  19 F= -.10330084E+04 E0= -.10330084E+04  d E =-.103301E+04  mag=    26.0001
   1 F= -.10330086E+04 E0= -.10330086E+04  d E =-.207723E-18  mag=    26.0000
   1 F= -.10344453E+04 E0= -.10344453E+04  d E =-.117212E-54  mag=    21.9997
   1 F= -.10344568E+04 E0= -.10344568E+04  d E =-.103446E+04  mag=    22.0000
   2 F= -.10344549E+04 E0= -.10344549E+04  d E =-.103445E+04  mag=    22.0000
   3 F= -.10344619E+04 E0= -.10344619E+04  d E =-.103446E+04  mag=    22.0000
   4 F= -.10344586E+04 E0= -.10344586E+04  d E =-.103446E+04  mag=    22.0000
   5 F= -.10344618E+04 E0= -.10344618E+04  d E =-.103446E+04  mag=    22.0000
   6 F= -.10344608E+04 E0= -.10344608E+04  d E =-.103446E+04  mag=    22.0000
   7 F= -.10344620E+04 E0= -.10344620E+04  d E =-.103446E+04  mag=    22.0000
   8 F= -.10344611E+04 E0= -.10344611E+04  d E =-.103446E+04  mag=    22.0000
   9 F= -.10344623E+04 E0= -.10344623E+04  d E =-.103446E+04  mag=    22.0000
  10 F= -.10344611E+04 E0= -.10344611E+04  d E =-.103446E+04  mag=    22.0000
  11 F= -.10344624E+04 E0= -.10344624E+04  d E =-.103446E+04  mag=    22.0000
  12 F= -.10344610E+04 E0= -.10344610E+04  d E =-.103446E+04  mag=    22.0000
   1 F= -.10344636E+04 E0= -.10344636E+04  d E =-.507226E-26  mag=    22.0000

       N       E                     dE             d eps       ncg     rms          rms(c)
...
DAV:   5    -0.103446756988E+04    0.11509E-01   -0.77078E-02  2416   0.875E-01    0.361E-01
DAV:   6    -0.103446774764E+04   -0.17776E-03   -0.17649E-02  2240   0.310E-01    0.337E-01
DAV:   7    -0.103446565179E+04    0.20959E-02   -0.45427E-03  2144   0.192E-01    0.191E-01
DAV:   8    -0.103446436839E+04    0.12834E-02   -0.45966E-03  2432   0.231E-01    0.127E-01
DAV:   9    -0.103446371557E+04    0.65282E-03   -0.16153E-03  1872   0.169E-01    0.130E-01
DAV:  10    -0.103446359738E+04    0.11819E-03   -0.13604E-03  1784   0.906E-02
   1 F= -.10344636E+04 E0= -.10344636E+04  d E =-.507226E-26  mag=    22.0000

  free  energy   TOTEN  =     -1034.46359738 eV
  energy  without entropy=    -1034.46359738  energy(sigma->0) =    -1034.46359738
```

At this charge every ion could keep its nominal one. It started from PET-MAD's structure, slightly shaken. In 35 steps F fell by 2.16 eV, E0 ended at −1034.4636 eV, and the largest force ended at 0.071 eV/Å. The cell's moment is 22.00 μB, against 22.00 without the defect. The last 14 of those steps, a run of their own, and the second sampling of k took 51 min of wall time on 16 CPU cores.

Its atoms are F 1 to 88, Ti 89 to 92, Mn 93 to 98, Fe 99 to 102, Zr 103 to 106 and Sn 107 to 113. These are the relaxed atoms nearest to the defect, and any others that moved far, with the moments that VASP found in their spheres.

| Atom | From the defect (Å) | Offset x, y, z (Å) | Moved (Å) | Moment (μB) |
|---|---|---|---|---|
| Sn113 (the defect's) | 0.00 | 0.00 0.00 0.00 |  | 0.48 |
| F75 | 2.14 | −1.60 0.03 −1.41 | 0.08 | 0.09 |
| F53 | 2.18 | 1.52 1.52 0.39 | 0.09 | 0.07 |
| F69 | 2.22 | 1.40 0.10 −1.72 | 0.26 | −0.02 |
| F3 | 2.32 | 1.83 −1.40 0.23 | 0.24 | 0.00 |
| F72 | 2.34 | −1.69 −0.08 1.62 | 0.49 | 0.12 |
| F51 | 2.35 | −0.07 −1.88 −1.40 | 0.28 | 0.02 |
| F65 | 2.46 | −0.07 2.02 −1.41 | 0.22 | 0.02 |
| F48 | 2.70 | 0.00 −1.98 1.83 | 0.11 | 0.02 |
| F50 | 2.85 | 1.60 0.03 2.35 | 0.09 | 0.01 |
| F86 | 2.85 | −1.98 2.04 0.23 | 0.09 | 0.01 |
| F59 | 2.93 | −0.16 1.97 2.16 | 0.13 | 0.01 |
| F54 | 3.05 | −2.20 −2.11 0.09 | 0.09 | 0.07 |
| Fe99 | 3.17 | 1.93 −1.81 −1.75 | 0.14 | −4.51 |

These pairs are much closer than any of their kind in the perfect crystal: Fe–Sn at 3.17 Å, Fe–Sn at 3.39 Å, Ti–Sn at 3.56 Å and Ti–Sn at 3.62 Å.

VASP's levels round the last filled one were these, in eV.

```
 spin component 1
 k-point     1 :       0.2300    0.2700   -0.2080
  band No.  band energies     occupation
    460      -0.6868      1.00000
    461      -0.6534      1.00000
    462      -0.6158      1.00000
    463      -0.5823      1.00000
    464      -0.4129      1.00000
    465       0.4409      1.00000
    466       0.7615      0.00000
    467       1.2497      0.00000
    468       1.2927      0.00000
    469       1.6345      0.00000
    470       1.8300      0.00000
    471       1.9633      0.00000
 spin component 2
 k-point     1 :       0.2300    0.2700   -0.2080
  band No.  band energies     occupation
    438      -0.9565      1.00000
    439      -0.9365      1.00000
    440      -0.8741      1.00000
    441      -0.7488      1.00000
    442      -0.6903      1.00000
    443      -0.5393      1.00000
    444       1.3141      0.00000
    445       2.4878      0.00000
    446       2.6873      0.00000
    447       2.6969      0.00000
    448       2.7236      0.00000
    449       2.7714      0.00000
```

The mean potential at the atoms differs from the perfect cell's so that −0.151 eV is added to each, and the perfect cell's highest filled level, −0.296 eV, is taken away. The shares are from VASP's projections on the atoms.

| Spin | Band | Level (eV) | Filling | Atoms spanned | Largest shares |
|---|---|---|---|---|---|
| up | 465 | 0.59 | 1.00 | 3.9 | Sn113 48%, F72 11%, F53 7% |
| up | 466 | 0.91 | 0.00 | 2.6 | Mn94 60%, F28 11%, F4 6% |
| down | 443 | −0.39 | 1.00 | 1.7 | F12 77%, F2 7%, F33 4% |
| down | 444 | 1.46 | 0.00 | 3.3 | Sn113 53%, F72 9%, F53 7% |

VASP's potentials at the atoms were these, in eV.

```
       1 -81.6278       2 -80.8828       3 -82.9383       4 -82.9608       5 -82.3163
       6 -82.4819       7 -82.0462       8 -82.6189       9 -81.9022      10 -82.3947
      11 -81.7063      12 -80.2235      13 -82.8216      14 -81.8251      15 -82.4665
      16 -81.8228      17 -82.4580      18 -81.7573      19 -82.4484      20 -82.2994
      21 -81.9590      22 -82.8547      23 -81.2139      24 -81.9449      25 -81.6211
      26 -83.4169      27 -81.7205      28 -82.6456      29 -82.3032      30 -82.1893
      31 -81.9957      32 -82.5331      33 -81.4714      34 -80.7238      35 -81.8374
      36 -80.6290      37 -83.1022      38 -82.9499      39 -82.3582      40 -81.8418
      41 -82.5002      42 -81.9345      43 -82.1006      44 -83.1527      45 -81.7641
      46 -81.0932      47 -81.8723      48 -83.0728      49 -82.6199      50 -82.9141
      51 -82.8907      52 -82.4906      53 -83.3387      54 -82.5309      55 -81.7016
      56 -80.4505      57 -81.8972      58 -82.7907      59 -83.0156      60 -81.7733
      61 -83.1871      62 -82.0014      63 -82.4019      64 -82.3858      65 -82.6498
      66 -82.9869      67 -80.9016      68 -82.9384      69 -83.0789      70 -82.6272
      71 -81.8962      72 -82.5055      73 -82.6049      74 -82.2171      75 -83.4650
      76 -82.2978      77 -81.6504      78 -80.8735      79 -80.9989      80 -81.1323
      81 -82.4848      82 -82.2853      83 -82.8732      84 -82.1383      85 -82.3101
      86 -82.4893      87 -82.1896      88 -83.0463      89 -62.7042      90 -62.1239
      91 -62.1453      92 -62.8496      93 -81.7812      94 -81.9427      95 -79.7809
      96 -81.8627      97 -79.6447      98 -79.8661      99 -57.1397     100 -56.5294
     101 -56.3695     102 -56.8840     103 -87.8906     104 -88.1430     105 -88.2278
     106 -88.4791     107-111.2305     108-110.7314     109-110.6249     110-110.9839
     111-110.8658     112-110.8090     113-111.9015
```

Mn94, 6.2 Å away, lies 2.7 V from the far atoms' median, and its moment has gone from 3.89 to 3.10 μB, so it holds a carrier. So the alignment leaves out F4, F10, F26, F28, F35, Mn94 and F61.

The point-charge model gives +3.194 eV for the images. Beyond 4.36 Å the 82 remaining far atoms' potentials differ from the model's by −0.097 V, with a scatter of 0.244 V. So E_corr = 3.194 − (+4)(−0.097) = +3.581 eV.

E_defect − E_perfect = −1034.4636 − (−1004.5352) = −29.928 eV.

With the second sampling of k the same atoms gave this.

```
   1 F= -.10344717E+04 E0= -.10344717E+04  d E =-.158481E-19  mag=    21.9999
```

There the difference is −1034.4717 − (−1004.5480) = −29.924 eV. The error bar is √(0.005² + 0.976² + 0.002²), which is rounded to 0.98 eV.

Against the pure elements, with E_F = 0, E_f = −29.928 + (3.581) − (−24.338) + (+4)(−0.301) = −3.21 ± 0.98 eV. It becomes −3.21 − (−11.72) = 8.51 eV when fixed by the rival phases.

##### Charge +3

VASP printed this energy after each step of the relaxation, in eV, and then these last iterations.

```
   1 F= -.10323540E+04 E0= -.10323539E+04  d E =-.101425E-03  mag=    20.9977
   1 F= -.10335606E+04 E0= -.10335557E+04  d E =-.103356E+04  mag=    21.6212
   2 F= -.10337762E+04 E0= -.10337715E+04  d E =-.103378E+04  mag=    22.3133
   3 F= -.10341532E+04 E0= -.10341532E+04  d E =-.103415E+04  mag=    22.5857
   4 F= -.10341797E+04 E0= -.10341797E+04  d E =-.103418E+04  mag=    23.0002
   5 F= -.10343989E+04 E0= -.10343989E+04  d E =-.103440E+04  mag=    22.9997
   6 F= -.10343952E+04 E0= -.10343952E+04  d E =-.103440E+04  mag=    22.9962
   7 F= -.10344711E+04 E0= -.10344711E+04  d E =-.103447E+04  mag=    22.9995
   8 F= -.10344973E+04 E0= -.10344973E+04  d E =-.103450E+04  mag=    23.0014
   9 F= -.10345162E+04 E0= -.10345162E+04  d E =-.103452E+04  mag=    22.9979
  10 F= -.10345255E+04 E0= -.10345255E+04  d E =-.103453E+04  mag=    22.9986
  11 F= -.10345359E+04 E0= -.10345359E+04  d E =-.103454E+04  mag=    22.9996
  12 F= -.10345394E+04 E0= -.10345394E+04  d E =-.103454E+04  mag=    23.0001
  13 F= -.10345424E+04 E0= -.10345424E+04  d E =-.103454E+04  mag=    23.0006
  14 F= -.10345402E+04 E0= -.10345402E+04  d E =-.103454E+04  mag=    23.0005
  15 F= -.10345461E+04 E0= -.10345461E+04  d E =-.103455E+04  mag=    23.0008
  16 F= -.10345365E+04 E0= -.10345365E+04  d E =-.103454E+04  mag=    22.9996
  17 F= -.10345461E+04 E0= -.10345461E+04  d E =-.103455E+04  mag=    22.9999
  18 F= -.10345450E+04 E0= -.10345450E+04  d E =-.103454E+04  mag=    23.0001
  19 F= -.10345490E+04 E0= -.10345490E+04  d E =-.103455E+04  mag=    23.0002
   1 F= -.10345496E+04 E0= -.10345496E+04  d E =-.126836E-55  mag=    23.0000

       N       E                     dE             d eps       ncg     rms          rms(c)
...
DAV:   4    -0.103455076529E+04    0.40243E-01   -0.65973E-02  2160   0.102E+00    0.421E-01
DAV:   5    -0.103455086348E+04   -0.98195E-04   -0.44716E-02  2184   0.475E-01    0.344E-01
DAV:   6    -0.103455081825E+04    0.45229E-04   -0.37823E-03  2424   0.140E-01    0.296E-01
DAV:   7    -0.103455007258E+04    0.74567E-03   -0.12612E-03  1688   0.106E-01    0.217E-01
DAV:   8    -0.103454970728E+04    0.36531E-03   -0.30952E-03  2096   0.171E-01    0.130E-01
DAV:   9    -0.103454959378E+04    0.11350E-03   -0.47612E-04  1144   0.820E-02
   1 F= -.10345496E+04 E0= -.10345496E+04  d E =-.126836E-55  mag=    23.0000

  free  energy   TOTEN  =     -1034.54959378 eV
  energy  without entropy=    -1034.54959378  energy(sigma->0) =    -1034.54959378
```

It has 1 electron more than the nominal charges would give. It started from PET-MAD's structure, with the bonds round one or two ions bent to hold the extra charge, slightly shaken. In 21 steps F fell by 2.20 eV, E0 ended at −1034.5496 eV, and the largest force ended at 0.040 eV/Å. The cell's moment is 23.00 μB, against 22.00 without the defect. The relaxation and the second sampling of k took 93 min of wall time on 16 CPU cores.

Its atoms are F 1 to 88, Ti 89 to 92, Mn 93 to 98, Fe 99 to 102, Zr 103 to 106 and Sn 107 to 113. These are the relaxed atoms nearest to the defect, and any others that moved far, with the moments that VASP found in their spheres.

| Atom | From the defect (Å) | Offset x, y, z (Å) | Moved (Å) | Moment (μB) |
|---|---|---|---|---|
| Sn113 (the defect's) | 0.00 | 0.00 0.00 0.00 |  | 0.48 |
| F53 | 2.18 | 1.40 1.66 0.25 | 0.06 | 0.07 |
| F75 | 2.20 | −1.61 0.17 −1.49 | 0.12 | 0.10 |
| F3 | 2.20 | 1.80 −1.28 0.05 | 0.24 | 0.00 |
| F72 | 2.27 | −1.74 0.04 1.46 | 0.49 | 0.12 |
| F69 | 2.32 | 1.35 0.25 −1.86 | 0.28 | −0.03 |
| F51 | 2.36 | −0.10 −1.77 −1.55 | 0.24 | 0.03 |
| F48 | 2.42 | −0.08 −1.84 1.56 | 0.09 | 0.04 |
| F50 | 2.59 | 1.40 0.12 2.18 | 0.24 | 0.01 |
| F65 | 2.79 | −0.10 2.25 −1.64 | 0.09 | 0.01 |
| F59 | 2.95 | −0.25 2.10 2.06 | 0.10 | 0.01 |
| F86 | 3.00 | −2.00 2.23 0.11 | 0.04 | 0.00 |
| F54 | 3.03 | −2.26 −2.01 −0.05 | 0.10 | 0.07 |
| Fe99 | 3.17 | 1.90 −1.65 −1.93 | 0.17 | −4.51 |

These pairs are much closer than any of their kind in the perfect crystal: Fe–Sn at 3.17 Å, Fe–Sn at 3.38 Å, Ti–Sn at 3.41 Å and Ti–Sn at 3.59 Å.

VASP's levels round the last filled one were these, in eV.

```
 spin component 1
 k-point     1 :       0.2300    0.2700   -0.2080
  band No.  band energies     occupation
    461      -0.6222      1.00000
    462      -0.4984      1.00000
    463      -0.4733      1.00000
    464      -0.3931      1.00000
    465      -0.3025      1.00000
    466       0.6804      1.00000
    467       1.1515      0.00000
    468       1.2150      0.00000
    469       1.7315      0.00000
    470       1.9271      0.00000
    471       2.0992      0.00000
    472       2.2589      0.00000
 spin component 2
 k-point     1 :       0.2300    0.2700   -0.2080
  band No.  band energies     occupation
    438      -0.9658      1.00000
    439      -0.9232      1.00000
    440      -0.8210      1.00000
    441      -0.7759      1.00000
    442      -0.7665      1.00000
    443      -0.5911      1.00000
    444       1.4932      0.00000
    445       2.6723      0.00000
    446       2.6862      0.00000
    447       2.7106      0.00000
    448       2.8608      0.00000
    449       3.0157      0.00000
```

The mean potential at the atoms differs from the perfect cell's so that −0.212 eV is added to each, and the perfect cell's highest filled level, −0.296 eV, is taken away. The shares are from VASP's projections on the atoms.

| Spin | Band | Level (eV) | Filling | Atoms spanned | Largest shares |
|---|---|---|---|---|---|
| up | 466 | 0.76 | 1.00 | 3.8 | Sn113 49%, F72 10%, F53 7% |
| up | 467 | 1.24 | 0.00 | 2.6 | Mn96 61%, F88 7%, F66 6% |
| down | 443 | −0.51 | 1.00 | 2.1 | F12 66%, F2 17%, F33 4% |
| down | 444 | 1.58 | 0.00 | 3.3 | Sn113 52%, F72 9%, F53 7% |

VASP's potentials at the atoms were these, in eV.

```
       1 -81.6720       2 -80.5760       3 -82.9637       4 -82.2786       5 -82.3873
       6 -82.4338       7 -82.0308       8 -82.7344       9 -81.8406      10 -82.0567
      11 -81.7797      12 -80.3108      13 -82.8487      14 -81.8376      15 -82.2485
      16 -81.7770      17 -82.3773      18 -81.8051      19 -82.5294      20 -82.2384
      21 -81.8709      22 -82.9660      23 -81.2848      24 -81.8753      25 -81.6528
      26 -83.0804      27 -81.8224      28 -81.4681      29 -82.2422      30 -82.2856
      31 -82.0030      32 -82.5077      33 -81.5574      34 -80.8841      35 -80.7370
      36 -80.6654      37 -82.8182      38 -82.9583      39 -82.3136      40 -81.8647
      41 -82.5568      42 -81.9092      43 -82.0647      44 -83.2521      45 -81.8931
      46 -81.0452      47 -81.7359      48 -83.2453      49 -82.6302      50 -83.0023
      51 -82.8948      52 -82.6130      53 -83.2641      54 -82.5815      55 -81.8717
      56 -80.5662      57 -81.7818      58 -82.7245      59 -82.9635      60 -81.7660
      61 -82.9035      62 -82.0895      63 -82.5178      64 -82.3540      65 -82.4163
      66 -83.0829      67 -81.0001      68 -82.7115      69 -82.8789      70 -82.3597
      71 -81.9704      72 -82.5150      73 -82.7079      74 -82.3664      75 -83.2817
      76 -82.3083      77 -81.7550      78 -80.9433      79 -81.0518      80 -81.1243
      81 -82.4373      82 -82.3282      83 -82.8866      84 -82.1931      85 -82.4026
      86 -82.4394      87 -82.1612      88 -83.1857      89 -62.5525      90 -61.9611
      91 -61.9318      92 -62.5016      93 -81.8402      94 -79.3629      95 -79.2902
      96 -81.9747      97 -79.6194      98 -79.8040      99 -57.1167     100 -56.4809
     101 -56.3225     102 -56.8876     103 -87.8992     104 -88.1331     105 -88.2091
     106 -88.4803     107-111.3489     108-110.8765     109-110.7092     110-111.0878
     111-110.9598     112-110.9252     113-111.8300
```

The point-charge model gives +1.797 eV for the images. Beyond 4.36 Å the 87 far atoms' potentials differ from the model's by −0.156 V, with a scatter of 0.193 V. So E_corr = 1.797 − (+3)(−0.156) = +2.265 eV.

E_defect − E_perfect = −1034.5496 − (−1004.5352) = −30.014 eV.

With the second sampling of k the same atoms gave this.

```
   1 F= -.10345608E+04 E0= -.10345608E+04  d E =-.509662E-42  mag=    22.9999
```

There the difference is −1034.5608 − (−1004.5480) = −30.013 eV. The error bar is √(0.002² + 0.580² + 0.001²), which is rounded to 0.58 eV.

Against the pure elements, with E_F = 0, E_f = −30.014 + (2.265) − (−24.338) + (+3)(−0.301) = −4.31 ± 0.58 eV. It becomes −4.31 − (−11.72) = 7.41 eV when fixed by the rival phases.

##### Charge +2, started with one Sn reduced by two

VASP printed this energy after each step of the relaxation, in eV, and then these last iterations.

```
   1 F= -.10318934E+04 E0= -.10318934E+04  d E =-.135101E-29  mag=    22.0013
   1 F= -.10335977E+04 E0= -.10335977E+04  d E =-.103360E+04  mag=    22.0012
   2 F= -.10336904E+04 E0= -.10336904E+04  d E =-.103369E+04  mag=    22.0023
   3 F= -.10337953E+04 E0= -.10337953E+04  d E =-.103380E+04  mag=    21.9991
   4 F= -.10338126E+04 E0= -.10338126E+04  d E =-.103381E+04  mag=    21.9995
   5 F= -.10338323E+04 E0= -.10338323E+04  d E =-.103383E+04  mag=    22.0003
   6 F= -.10338380E+04 E0= -.10338380E+04  d E =-.103384E+04  mag=    22.0004
   7 F= -.10338410E+04 E0= -.10338410E+04  d E =-.103384E+04  mag=    22.0004
   8 F= -.10338420E+04 E0= -.10338420E+04  d E =-.103384E+04  mag=    21.9996
   9 F= -.10338407E+04 E0= -.10338407E+04  d E =-.103384E+04  mag=    21.9983
  10 F= -.10338463E+04 E0= -.10338463E+04  d E =-.103385E+04  mag=    21.9990
  11 F= -.10338440E+04 E0= -.10338440E+04  d E =-.103384E+04  mag=    22.0019
  12 F= -.10338471E+04 E0= -.10338471E+04  d E =-.103385E+04  mag=    22.0000
  13 F= -.10338465E+04 E0= -.10338465E+04  d E =-.103385E+04  mag=    21.9999
  14 F= -.10338476E+04 E0= -.10338476E+04  d E =-.103385E+04  mag=    22.0003
  15 F= -.10338473E+04 E0= -.10338473E+04  d E =-.103385E+04  mag=    22.0002
   1 F= -.10338494E+04 E0= -.10338494E+04  d E =-.178055E-14  mag=    22.0000

       N       E                     dE             d eps       ncg     rms          rms(c)
...
DAV:   5    -0.103385255127E+04    0.50902E-02   -0.72601E-02  2408   0.712E-01    0.459E-01
DAV:   6    -0.103385238690E+04    0.16437E-03   -0.11529E-02  2488   0.248E-01    0.389E-01
DAV:   7    -0.103385046578E+04    0.19211E-02   -0.61957E-03  2304   0.238E-01    0.193E-01
DAV:   8    -0.103385002446E+04    0.44131E-03   -0.28351E-03  2320   0.165E-01    0.135E-01
DAV:   9    -0.103384955014E+04    0.47432E-03   -0.57133E-04  1176   0.137E-01    0.111E-01
DAV:  10    -0.103384939431E+04    0.15584E-03   -0.10649E-03  1552   0.968E-02
   1 F= -.10338494E+04 E0= -.10338494E+04  d E =-.178055E-14  mag=    22.0000

  free  energy   TOTEN  =     -1033.84939431 eV
  energy  without entropy=    -1033.84939431  energy(sigma->0) =    -1033.84939431
```

It has 2 electrons more than the nominal charges would give. It started from the atoms of charge +3, with that cation's neighbours pushed out. In 17 steps F fell by 1.96 eV, E0 ended at −1033.8494 eV, and the largest force ended at 0.065 eV/Å. The cell's moment is 22.00 μB, against 22.00 without the defect. The relaxation and the second sampling of k took 70 min of wall time on 16 CPU cores.

Its atoms are F 1 to 88, Ti 89 to 92, Mn 93 to 98, Fe 99 to 102, Zr 103 to 106 and Sn 107 to 113. These are the relaxed atoms nearest to the defect, and any others that moved far, with the moments that VASP found in their spheres.

| Atom | From the defect (Å) | Offset x, y, z (Å) | Moved (Å) | Moment (μB) |
|---|---|---|---|---|
| Sn113 (the defect's) | 0.00 | 0.00 0.00 0.00 |  | 0.00 |
| F53 | 2.33 | 1.65 1.63 0.19 | 0.14 | 0.00 |
| F75 | 2.36 | −1.51 0.01 −1.81 | 0.13 | 0.05 |
| F69 | 2.52 | 1.63 0.07 −1.93 | 0.19 | −0.07 |
| F72 | 2.53 | −1.88 −0.09 1.69 | 0.15 | 0.03 |
| F3 | 2.54 | 1.93 −1.65 0.02 | 0.13 | −0.06 |
| F48 | 2.65 | 0.04 −2.02 1.71 | 0.16 | 0.01 |
| F65 | 2.67 | 0.05 2.05 −1.71 | 0.11 | 0.00 |
| F86 | 2.68 | −1.83 1.96 0.03 | 0.14 | 0.00 |
| F50 | 2.70 | 1.72 −0.04 2.08 | 0.06 | 0.00 |
| F59 | 2.70 | −0.07 1.82 1.99 | 0.11 | 0.01 |
| F51 | 2.72 | 0.04 −2.01 −1.83 | 0.05 | 0.00 |
| F54 | 2.87 | −2.02 −2.03 −0.11 | 0.16 | 0.06 |
| Fe99 | 3.33 | 2.00 −1.83 −1.93 | 0.09 | −4.52 |

These pairs are much closer than any of their kind in the perfect crystal: Fe–Sn at 3.33 Å, Ti–Sn at 3.49 Å and Ti–Sn at 3.51 Å.

VASP's levels round the last filled one were these, in eV.

```
 spin component 1
 k-point     1 :       0.2300    0.2700   -0.2080
  band No.  band energies     occupation
    461      -0.5659      1.00000
    462      -0.4834      1.00000
    463      -0.4587      1.00000
    464      -0.3685      1.00000
    465      -0.1438      1.00000
    466       0.1520      1.00000
    467       1.0518      0.00000
    468       1.1515      0.00000
    469       1.6785      0.00000
    470       1.8646      0.00000
    471       2.0706      0.00000
    472       2.4462      0.00000
 spin component 2
 k-point     1 :       0.2300    0.2700   -0.2080
  band No.  band energies     occupation
    439      -0.9310      1.00000
    440      -0.8631      1.00000
    441      -0.8407      1.00000
    442      -0.7903      1.00000
    443      -0.6089      1.00000
    444       0.1288      1.00000
    445       2.7371      0.00000
    446       2.7658      0.00000
    447       2.8249      0.00000
    448       2.9518      0.00000
    449       2.9838      0.00000
    450       3.0615      0.00000
```

The mean potential at the atoms differs from the perfect cell's so that −0.233 eV is added to each, and the perfect cell's highest filled level, −0.296 eV, is taken away. The shares are from VASP's projections on the atoms.

| Spin | Band | Level (eV) | Filling | Atoms spanned | Largest shares |
|---|---|---|---|---|---|
| up | 466 | 0.22 | 1.00 | 3.8 | Sn113 49%, F72 9%, F53 7% |
| up | 467 | 1.12 | 0.00 | 2.3 | Mn96 65%, F88 7%, F66 7% |
| down | 444 | 0.19 | 1.00 | 3.6 | Sn113 51%, F72 8%, F53 7% |
| down | 445 | 2.80 | 0.00 | 1.3 | Fe102 88%, Mn96 4% |

VASP's potentials at the atoms were these, in eV.

```
       1 -81.7541       2 -80.5871       3 -82.3680       4 -82.3603       5 -82.4544
       6 -82.3991       7 -81.9828       8 -82.8318       9 -81.8739      10 -82.0956
      11 -81.9080      12 -80.3988      13 -82.5155      14 -81.8887      15 -82.3303
      16 -81.7515      17 -82.3246      18 -81.9025      19 -82.6401      20 -82.2126
      21 -81.9885      22 -83.1145      23 -81.3042      24 -81.9080      25 -81.6782
      26 -82.8437      27 -81.9273      28 -81.2942      29 -82.3293      30 -82.3849
      31 -81.9718      32 -82.2937      33 -81.6967      34 -80.9307      35 -80.7186
      36 -80.7076      37 -82.8139      38 -82.8371      39 -82.2790      40 -81.9245
      41 -82.7108      42 -81.9191      43 -82.0995      44 -83.3648      45 -81.9474
      46 -81.1238      47 -81.7444      48 -82.8424      49 -82.6460      50 -82.7541
      51 -82.3731      52 -82.7458      53 -82.7990      54 -82.4507      55 -81.9426
      56 -80.6980      57 -81.8164      58 -82.5465      59 -82.8919      60 -81.8385
      61 -82.7862      62 -82.1788      63 -82.6540      64 -82.3348      65 -82.3590
      66 -83.2266      67 -81.1265      68 -82.5730      69 -82.3116      70 -82.3736
      71 -82.0806      72 -81.9057      73 -82.6570      74 -82.4864      75 -82.8600
      76 -82.1725      77 -81.8586      78 -81.0063      79 -80.9215      80 -80.9243
      81 -82.4489      82 -82.4177      83 -82.7789      84 -82.2376      85 -82.5013
      86 -82.5577      87 -82.2118      88 -83.3281      89 -62.3757      90 -61.9715
      91 -61.9188      92 -62.4065      93 -81.9230      94 -79.2846      95 -79.2369
      96 -82.0779      97 -79.4651      98 -79.7361      99 -56.8917     100 -56.4807
     101 -56.3485     102 -56.7914     103 -87.9432     104 -88.1533     105 -88.1600
     106 -88.5422     107-111.4101     108-110.9666     109-110.8096     110-111.2151
     111-111.0566     112-111.0422     113-110.4925
```

The point-charge model gives +0.799 eV for the images. Beyond 4.36 Å the 89 far atoms' potentials differ from the model's by −0.186 V, with a scatter of 0.150 V. So E_corr = 0.799 − (+2)(−0.186) = +1.170 eV.

E_defect − E_perfect = −1033.8494 − (−1004.5352) = −29.314 eV.

With the second sampling of k the same atoms gave this.

```
   1 F= -.10338613E+04 E0= -.10338613E+04  d E =-.179573E-43  mag=    21.9997
```

There the difference is −1033.8613 − (−1004.5480) = −29.313 eV. The error bar is √(0.001² + 0.299² + 0.002²), which is rounded to 0.30 eV.

Against the pure elements, with E_F = 0, E_f = −29.314 + (1.170) − (−24.338) + (+2)(−0.301) = −4.41 ± 0.30 eV. It becomes −4.41 − (−11.72) = 7.31 eV when fixed by the rival phases.

##### Its transition levels

Of these states, that at +2 is lowest for every Fermi level in the gap.

#### The Sn-on-Zr antisite, on site Zr2

##### Charge +1

VASP printed this energy after each step of the relaxation, in eV, and then these last iterations.

```
   1 F= -.99768431E+03 E0= -.99768431E+03  d E =-.157461E-15  mag=    20.9995
   1 F= -.99859466E+03 E0= -.99859466E+03  d E =-.998595E+03  mag=    20.9993
   2 F= -.99865317E+03 E0= -.99865317E+03  d E =-.998653E+03  mag=    20.9999
   3 F= -.99879853E+03 E0= -.99879853E+03  d E =-.998799E+03  mag=    21.0002
   4 F= -.99880482E+03 E0= -.99880482E+03  d E =-.998805E+03  mag=    21.0001
   5 F= -.99881226E+03 E0= -.99881226E+03  d E =-.998812E+03  mag=    21.0000
   6 F= -.99881187E+03 E0= -.99881187E+03  d E =-.998812E+03  mag=    20.9997
   7 F= -.99881319E+03 E0= -.99881319E+03  d E =-.998813E+03  mag=    20.9999
   8 F= -.99881186E+03 E0= -.99881186E+03  d E =-.998812E+03  mag=    21.0000
   9 F= -.99881749E+03 E0= -.99881749E+03  d E =-.998817E+03  mag=    21.0002
  10 F= -.99881258E+03 E0= -.99881258E+03  d E =-.998813E+03  mag=    21.0004
  11 F= -.99882234E+03 E0= -.99882234E+03  d E =-.998822E+03  mag=    21.0002
  12 F= -.99882732E+03 E0= -.99882732E+03  d E =-.998827E+03  mag=    20.9999
  13 F= -.99884763E+03 E0= -.99884763E+03  d E =-.998848E+03  mag=    20.9995
  14 F= -.99885733E+03 E0= -.99885733E+03  d E =-.998857E+03  mag=    20.9999
  15 F= -.99886913E+03 E0= -.99886913E+03  d E =-.998869E+03  mag=    21.0000
  16 F= -.99889293E+03 E0= -.99889293E+03  d E =-.998893E+03  mag=    21.0000
  17 F= -.99875495E+03 E0= -.99875495E+03  d E =-.998755E+03  mag=    20.9999
  18 F= -.99894145E+03 E0= -.99894145E+03  d E =-.998941E+03  mag=    21.0001
  19 F= -.99880833E+03 E0= -.99880833E+03  d E =-.998808E+03  mag=    21.0001
  20 F= -.99898056E+03 E0= -.99898056E+03  d E =-.998981E+03  mag=    20.9999
  21 F= -.99898552E+03 E0= -.99898552E+03  d E =-.998986E+03  mag=    21.0000
  22 F= -.99898615E+03 E0= -.99898615E+03  d E =-.998986E+03  mag=    21.0001
   1 F= -.99898712E+03 E0= -.99898712E+03  d E =-.152117E-16  mag=    21.0000

       N       E                     dE             d eps       ncg     rms          rms(c)
...
DAV:   8    -0.998989129048E+03    0.15800E-02   -0.46176E-03  2256   0.232E-01    0.173E-01
DAV:   9    -0.998988297716E+03    0.83133E-03   -0.14259E-03  1800   0.183E-01    0.117E-01
DAV:  10    -0.998987867026E+03    0.43069E-03   -0.17580E-03  1816   0.162E-01    0.997E-02
DAV:  11    -0.998987481791E+03    0.38524E-03   -0.18373E-04  1096   0.137E-01    0.514E-02
DAV:  12    -0.998987149357E+03    0.33243E-03   -0.42878E-04  1208   0.153E-01    0.609E-02
DAV:  13    -0.998987117702E+03    0.31655E-04   -0.94638E-04  1560   0.818E-02
   1 F= -.99898712E+03 E0= -.99898712E+03  d E =-.152117E-16  mag=    21.0000

  free  energy   TOTEN  =      -998.98711770 eV
  energy  without entropy=     -998.98711770  energy(sigma->0) =     -998.98711770
```

It has 1 hole more than the nominal charges would give. It started from the perfect crystal's positions, with the bonds round one or two ions bent to hold the extra charge, slightly shaken. In 24 steps F fell by 1.30 eV, E0 ended at −998.9871 eV, and the largest force ended at 0.132 eV/Å. The cell's moment is 21.00 μB, against 22.00 without the defect. The relaxation and the second sampling of k took 120 min of wall time on 16 CPU cores.

Its atoms are F 1 to 88, Ti 89 to 92, Mn 93 to 98, Fe 99 to 102, Zr 103 to 105 and Sn 106 to 112. These are the relaxed atoms nearest to the defect, and any others that moved far, with the moments that VASP found in their spheres.

| Atom | From the defect (Å) | Offset x, y, z (Å) | Moved (Å) | Moment (μB) |
|---|---|---|---|---|
| Sn109 (the defect's) | 0.00 | 0.00 0.00 0.00 | 0.05 | 0.00 |
| F65 | 2.04 | 2.02 0.07 0.27 | 0.03 | 0.00 |
| F60 | 2.07 | −1.71 0.87 −0.77 | 0.02 | 0.00 |
| F87 | 2.08 | −1.70 −0.95 0.73 | 0.07 | 0.00 |
| F58 | 2.08 | 0.24 2.01 0.45 | 0.05 | −0.06 |
| F75 | 2.09 | 0.54 −1.98 0.36 | 0.06 | 0.06 |
| F62 | 2.09 | 0.76 0.85 −1.75 | 0.01 | 0.00 |
| F86 | 2.10 | 0.18 0.04 2.09 | 0.05 | 0.01 |
| F84 | 2.13 | −0.44 −1.14 −1.75 | 0.03 | 0.00 |
| F36 | 3.32 | −2.57 1.37 1.60 | 0.04 | 0.00 |
| Zr103 | 3.48 | −3.45 0.17 0.35 | 0.03 | 0.00 |
| Sn112 | 3.48 | 0.19 −0.18 −3.47 | 0.01 | 0.00 |
| Fe102 | 3.85 | 0.13 −3.85 0.08 | 0.04 | 4.52 |
| Fe99 | 3.93 | 0.00 3.93 0.18 | 0.04 | −4.52 |

VASP's levels round the last filled one were these, in eV.

```
 spin component 1
 k-point     1 :       0.2300    0.2700   -0.2080
  band No.  band energies     occupation
    455      -1.0160      1.00000
    456      -0.9701      1.00000
    457      -0.9149      1.00000
    458      -0.8654      1.00000
    459      -0.8362      1.00000
    460      -0.7319      1.00000
    461       0.7059      0.00000
    462       0.7575      0.00000
    463       0.7757      0.00000
    464       1.3181      0.00000
    465       1.4525      0.00000
    466       1.4717      0.00000
 spin component 2
 k-point     1 :       0.2300    0.2700   -0.2080
  band No.  band energies     occupation
    434      -1.3139      1.00000
    435      -1.2914      1.00000
    436      -1.2563      1.00000
    437      -1.1961      1.00000
    438      -1.1249      1.00000
    439      -1.0837      1.00000
    440       2.4994      0.00000
    441       2.6809      0.00000
    442       2.7155      0.00000
    443       2.7552      0.00000
    444       2.7767      0.00000
    445       2.7849      0.00000
```

The mean potential at the atoms differs from the perfect cell's so that +0.057 eV is added to each, and the perfect cell's highest filled level, −0.296 eV, is taken away. The shares are from VASP's projections on the atoms.

| Spin | Band | Level (eV) | Filling | Atoms spanned | Largest shares |
|---|---|---|---|---|---|
| up | 460 | −0.38 | 1.00 | 7.4 | Mn94 20%, F35 20%, Mn95 16% |
| up | 461 | 1.06 | 0.00 | 2.6 | Mn98 60%, F72 11%, F81 5% |
| down | 439 | −0.73 | 1.00 | 3.6 | F12 48%, F2 19%, F79 7% |
| down | 440 | 2.85 | 0.00 | 4.2 | Ti89 34%, Ti92 31%, Mn98 15% |

VASP's potentials at the atoms were these, in eV.

```
       1 -82.1549       2 -81.1005       3 -82.3614       4 -82.8066       5 -82.8038
       6 -82.8187       7 -82.1744       8 -83.1269       9 -82.3815      10 -82.4106
      11 -82.2959      12 -80.8703      13 -82.4684      14 -82.1466      15 -82.9172
      16 -81.9185      17 -82.7541      18 -82.2863      19 -82.9983      20 -82.1874
      21 -82.1218      22 -83.5468      23 -81.5372      24 -82.3960      25 -81.9068
      26 -82.9180      27 -82.3773      28 -81.7959      29 -82.6928      30 -82.8017
      31 -82.2070      32 -82.1966      33 -82.0863      34 -81.3002      35 -81.0963
      36 -80.9328      37 -83.0490      38 -82.8767      39 -82.7974      40 -82.2717
      41 -82.9223      42 -82.3978      43 -82.1482      44 -83.6787      45 -82.1711
      46 -82.1296      47 -82.2910      48 -83.0354      49 -82.8024      50 -82.9645
      51 -82.2090      52 -83.1210      53 -82.4556      54 -82.5164      55 -82.3047
      56 -80.8599      57 -82.3201      58 -82.1906      59 -83.3211      60 -81.9668
      61 -82.8934      62 -82.3892      63 -83.0019      64 -82.1859      65 -82.2570
      66 -83.5121      67 -81.5734      68 -82.4263      69 -81.9392      70 -82.9276
      71 -82.3656      72 -82.8113      73 -82.7551      74 -82.8021      75 -82.2375
      76 -82.2182      77 -82.0961      78 -81.3193      79 -81.2450      80 -80.9909
      81 -83.3169      82 -82.8953      83 -83.1179      84 -82.3478      85 -82.9388
      86 -82.6583      87 -82.2474      88 -83.6817      89 -62.6624      90 -62.5352
      91 -62.4875      92 -62.6196      93 -82.3315      94 -79.7148      95 -79.8109
      96 -82.3331      97 -80.0564      98 -82.2364      99 -56.7697     100 -56.7395
     101 -56.7192     102 -56.7688     103 -88.1781     104 -88.4978     105 -88.2542
     106-111.6537     107-111.3582     108-111.2566     109-111.4885     110-111.6649
     111-111.3564     112-111.2530
```

Mn98, 4.0 Å away, lies 2.6 V from the far atoms' median, and its moment has gone from 3.87 to 3.07 μB, so it holds a carrier. So the alignment leaves out F46 and F59.

The point-charge model gives +0.200 eV for the images. Beyond 4.36 Å the 78 remaining far atoms' potentials differ from the model's by +0.088 V, with a scatter of 0.196 V. So E_corr = 0.200 − (+1)(0.088) = +0.111 eV.

E_defect − E_perfect = −998.9871 − (−1004.5352) = 5.548 eV.

With the second sampling of k the same atoms gave this.

```
   1 F= -.99898774E+03 E0= -.99898774E+03  d E =-.192780E-11  mag=    21.0001
```

There the difference is −998.9877 − (−1004.5480) = 5.560 eV. The error bar is √(0.012² + 0.196² + 0.007²), which is rounded to 0.20 eV.

Against the pure elements, with E_F = 0, E_f = 5.548 + (0.111) + (−22.533) − (−24.338) + (+1)(−0.301) = 7.16 ± 0.20 eV. It becomes 7.16 + (−18.96) − (−11.72) = −0.07 eV when fixed by the rival phases.

##### Charge 0

VASP printed this energy after each step of the relaxation, in eV, and then these last iterations.

```
   1 F= -.99902036E+03 E0= -.99902036E+03  d E =-.103499E-46  mag=    21.9995
   1 F= -.99907141E+03 E0= -.99907141E+03  d E =-.999071E+03  mag=    22.0000
   2 F= -.99912181E+03 E0= -.99912181E+03  d E =-.999122E+03  mag=    22.0000
   3 F= -.99912346E+03 E0= -.99912346E+03  d E =-.999123E+03  mag=    22.0000
   4 F= -.99912663E+03 E0= -.99912663E+03  d E =-.999127E+03  mag=    22.0000
   5 F= -.99912600E+03 E0= -.99912600E+03  d E =-.999126E+03  mag=    22.0000
   6 F= -.99912515E+03 E0= -.99912515E+03  d E =-.999125E+03  mag=    22.0000
   7 F= -.99912666E+03 E0= -.99912666E+03  d E =-.999127E+03  mag=    22.0000
   8 F= -.99912608E+03 E0= -.99912608E+03  d E =-.999126E+03  mag=    22.0000
   9 F= -.99912654E+03 E0= -.99912654E+03  d E =-.999127E+03  mag=    22.0000
  10 F= -.99912578E+03 E0= -.99912578E+03  d E =-.999126E+03  mag=    22.0000
  11 F= -.99912669E+03 E0= -.99912669E+03  d E =-.999127E+03  mag=    22.0000
  12 F= -.99912496E+03 E0= -.99912496E+03  d E =-.999125E+03  mag=    22.0000
   1 F= -.99912695E+03 E0= -.99912695E+03  d E =-.346645E-41  mag=    22.0000

       N       E                     dE             d eps       ncg     rms          rms(c)
...
DAV:   5    -0.999129097013E+03   -0.12800E-02   -0.45321E-02  2376   0.469E-01    0.372E-01
DAV:   6    -0.999129017048E+03    0.79965E-04   -0.37583E-03  2400   0.127E-01    0.336E-01
DAV:   7    -0.999127985417E+03    0.10316E-02   -0.13338E-03  1712   0.122E-01    0.252E-01
DAV:   8    -0.999127252347E+03    0.73307E-03   -0.60534E-03  2512   0.253E-01    0.179E-01
DAV:   9    -0.999127018142E+03    0.23420E-03   -0.10988E-03  1728   0.121E-01    0.853E-02
DAV:  10    -0.999126948873E+03    0.69269E-04   -0.70009E-04  1288   0.757E-02
   1 F= -.99912695E+03 E0= -.99912695E+03  d E =-.346645E-41  mag=    22.0000

  free  energy   TOTEN  =      -999.12694887 eV
  energy  without entropy=     -999.12694887  energy(sigma->0) =     -999.12694887
```

At this charge every ion could keep its nominal one. It started from PET-MAD's structure, slightly shaken. In 14 steps F fell by 0.11 eV, E0 ended at −999.1269 eV, and the largest force ended at 0.078 eV/Å. The cell's moment is 22.00 μB, against 22.00 without the defect. The relaxation and the second sampling of k took 53 min of wall time on 16 CPU cores.

Its atoms are F 1 to 88, Ti 89 to 92, Mn 93 to 98, Fe 99 to 102, Zr 103 to 105 and Sn 106 to 112. These are the relaxed atoms nearest to the defect, and any others that moved far, with the moments that VASP found in their spheres.

| Atom | From the defect (Å) | Offset x, y, z (Å) | Moved (Å) | Moment (μB) |
|---|---|---|---|---|
| Sn109 (the defect's) | 0.00 | 0.00 0.00 0.00 | 0.02 | 0.00 |
| F65 | 2.04 | 2.03 0.06 0.24 | 0.03 | 0.00 |
| F86 | 2.04 | 0.16 0.06 2.04 | 0.05 | 0.00 |
| F60 | 2.07 | −1.70 0.88 −0.79 | 0.03 | 0.00 |
| F58 | 2.09 | 0.26 2.03 0.41 | 0.03 | −0.06 |
| F87 | 2.09 | −1.72 −0.97 0.69 | 0.03 | 0.00 |
| F75 | 2.09 | 0.53 −1.99 0.35 | 0.03 | 0.07 |
| F62 | 2.10 | 0.77 0.85 −1.77 | 0.03 | 0.00 |
| F84 | 2.14 | −0.43 −1.14 −1.76 | 0.02 | 0.00 |
| F36 | 3.30 | −2.57 1.35 1.57 | 0.03 | 0.00 |
| Zr103 | 3.48 | −3.46 0.16 0.33 | 0.02 | 0.00 |
| Sn112 | 3.49 | 0.19 −0.17 −3.48 | 0.02 | 0.00 |
| Fe102 | 3.86 | 0.13 −3.85 0.07 | 0.02 | 4.51 |
| Mn98 | 3.94 | −0.07 −0.14 3.94 | 0.04 | 3.88 |

VASP's levels round the last filled one were these, in eV.

```
 spin component 1
 k-point     1 :       0.2300    0.2700   -0.2080
  band No.  band energies     occupation
    456      -0.8376      1.00000
    457      -0.8263      1.00000
    458      -0.8049      1.00000
    459      -0.7922      1.00000
    460      -0.5876      1.00000
    461      -0.2878      1.00000
    462       0.6368      0.00000
    463       0.6513      0.00000
    464       1.3487      0.00000
    465       1.3741      0.00000
    466       2.1032      0.00000
    467       2.2106      0.00000
 spin component 2
 k-point     1 :       0.2300    0.2700   -0.2080
  band No.  band energies     occupation
    434      -1.2951      1.00000
    435      -1.2706      1.00000
    436      -1.1743      1.00000
    437      -1.1610      1.00000
    438      -1.1079      1.00000
    439      -1.0900      1.00000
    440       2.5677      0.00000
    441       2.6889      0.00000
    442       2.6979      0.00000
    443       2.7131      0.00000
    444       2.7257      0.00000
    445       2.7662      0.00000
```

The mean potential at the atoms differs from the perfect cell's so that −0.003 eV is added to each, and the perfect cell's highest filled level, −0.296 eV, is taken away. The shares are from VASP's projections on the atoms.

| Spin | Band | Level (eV) | Filling | Atoms spanned | Largest shares |
|---|---|---|---|---|---|
| up | 461 | 0.01 | 1.00 | 11.4 | Mn94 13%, Mn95 13%, Mn98 13% |
| up | 462 | 0.93 | 0.00 | 2.9 | Mn93 57%, Mn96 8%, F22 6% |
| down | 439 | −0.80 | 1.00 | 5.3 | F35 29%, F56 28%, F46 13% |
| down | 440 | 2.86 | 0.00 | 4.7 | Mn93 34%, Mn96 30%, Sn106 6% |

E_defect − E_perfect = −999.1269 − (−1004.5352) = 5.408 eV.

With the second sampling of k the same atoms gave this.

```
   1 F= -.99913634E+03 E0= -.99913634E+03  d E =-.175185E-14  mag=    22.0003
```

There the difference is −999.1363 − (−1004.5480) = 5.412 eV. The error bar is √(0.003² + 0.003²), which is rounded to 0.01 eV.

Against the pure elements, with E_F = 0, E_f = 5.408 + (−22.533) − (−24.338) = 7.21 ± 0.01 eV. It becomes 7.21 + (−18.96) − (−11.72) = −0.02 eV when fixed by the rival phases.

##### Charge −1

VASP printed this energy after each step of the relaxation, in eV, and then these last iterations.

```
   1 F= -.99679384E+03 E0= -.99678881E+03  d E =-.100545E-01  mag=    22.9994
   1 F= -.99853565E+03 E0= -.99853205E+03  d E =-.998536E+03  mag=    23.0001
   2 F= -.99889474E+03 E0= -.99889138E+03  d E =-.998895E+03  mag=    23.0003
   3 F= -.99897548E+03 E0= -.99897222E+03  d E =-.998975E+03  mag=    22.9993
   4 F= -.99901704E+03 E0= -.99901376E+03  d E =-.999017E+03  mag=    23.0003
   5 F= -.99903441E+03 E0= -.99903173E+03  d E =-.999034E+03  mag=    22.9998
   6 F= -.99907235E+03 E0= -.99907021E+03  d E =-.999072E+03  mag=    23.0006
   7 F= -.99794292E+03 E0= -.99794292E+03  d E =-.997943E+03  mag=    23.0421
   8 F= -.99920666E+03 E0= -.99920666E+03  d E =-.999207E+03  mag=    23.0008
   9 F= -.99879094E+03 E0= -.99879094E+03  d E =-.998791E+03  mag=    23.0004
  10 F= -.99931935E+03 E0= -.99931935E+03  d E =-.999319E+03  mag=    23.0003
  11 F= -.99933934E+03 E0= -.99933934E+03  d E =-.999339E+03  mag=    23.0003
  12 F= -.99934798E+03 E0= -.99934798E+03  d E =-.999348E+03  mag=    22.9993
  13 F= -.99934957E+03 E0= -.99934957E+03  d E =-.999350E+03  mag=    22.9987
  14 F= -.99935115E+03 E0= -.99935115E+03  d E =-.999351E+03  mag=    22.9999
  15 F= -.99935163E+03 E0= -.99935163E+03  d E =-.999352E+03  mag=    22.9997
  16 F= -.99935178E+03 E0= -.99935178E+03  d E =-.999352E+03  mag=    22.9999
  17 F= -.99935206E+03 E0= -.99935206E+03  d E =-.999352E+03  mag=    23.0000
  18 F= -.99935216E+03 E0= -.99935216E+03  d E =-.999352E+03  mag=    23.0003
   1 F= -.99935263E+03 E0= -.99935263E+03  d E =-.178696E-29  mag=    23.0000

       N       E                     dE             d eps       ncg     rms          rms(c)
...
DAV:   7    -0.999355625530E+03    0.27230E-02   -0.49776E-03  2136   0.248E-01    0.209E-01
DAV:   8    -0.999354358982E+03    0.12665E-02   -0.46976E-03  2584   0.260E-01    0.153E-01
DAV:   9    -0.999353707090E+03    0.65189E-03   -0.16156E-03  1712   0.171E-01    0.103E-01
DAV:  10    -0.999353406956E+03    0.30013E-03   -0.12117E-03  1608   0.125E-01    0.762E-02
DAV:  11    -0.999352722241E+03    0.68471E-03   -0.61594E-04  1352   0.246E-01    0.711E-02
DAV:  12    -0.999352627254E+03    0.94988E-04   -0.15490E-03  1696   0.122E-01
   1 F= -.99935263E+03 E0= -.99935263E+03  d E =-.178696E-29  mag=    23.0000

  free  energy   TOTEN  =      -999.35262725 eV
  energy  without entropy=     -999.35262725  energy(sigma->0) =     -999.35262725
```

It has 1 electron more than the nominal charges would give. It started from the perfect crystal's positions, with the bonds round one or two ions bent to hold the extra charge, slightly shaken. In 20 steps F fell by 2.56 eV, E0 ended at −999.3526 eV, and the largest force ended at 0.074 eV/Å. The cell's moment is 23.00 μB, against 22.00 without the defect. The relaxation and the second sampling of k took 155 min of wall time on 16 CPU cores.

Its atoms are F 1 to 88, Ti 89 to 92, Mn 93 to 98, Fe 99 to 102, Zr 103 to 105 and Sn 106 to 112. These are the relaxed atoms nearest to the defect, and any others that moved far, with the moments that VASP found in their spheres.

| Atom | From the defect (Å) | Offset x, y, z (Å) | Moved (Å) | Moment (μB) |
|---|---|---|---|---|
| Sn109 (the defect's) | 0.00 | 0.00 0.00 0.00 | 0.02 | 0.00 |
| F65 | 2.04 | 2.02 0.05 0.26 | 0.03 | 0.00 |
| F86 | 2.05 | 0.15 0.05 2.04 | 0.05 | 0.00 |
| F60 | 2.07 | −1.71 0.89 −0.76 | 0.05 | 0.00 |
| F58 | 2.09 | 0.26 2.03 0.43 | 0.03 | −0.06 |
| F62 | 2.09 | 0.77 0.85 −1.75 | 0.04 | 0.00 |
| F75 | 2.10 | 0.53 −2.00 0.35 | 0.03 | 0.07 |
| F87 | 2.10 | −1.72 −0.97 0.70 | 0.04 | 0.00 |
| F84 | 2.13 | −0.45 −1.13 −1.75 | 0.05 | 0.00 |
| F36 | 3.33 | −2.59 1.34 1.60 | 0.05 | 0.00 |
| Zr103 | 3.49 | −3.47 0.15 0.34 | 0.02 | 0.00 |
| Sn112 | 3.49 | 0.18 −0.16 −3.48 | 0.03 | 0.00 |
| Fe102 | 3.87 | 0.13 −3.87 0.08 | 0.02 | 4.51 |
| F71 | 3.92 | 1.92 −1.21 −3.20 | 0.05 | 0.00 |

VASP's levels round the last filled one were these, in eV.

```
 spin component 1
 k-point     1 :       0.2300    0.2700   -0.2080
  band No.  band energies     occupation
    457      -0.8167      1.00000
    458      -0.7613      1.00000
    459      -0.7065      1.00000
    460      -0.6488      1.00000
    461      -0.5743      1.00000
    462      -0.3984      1.00000
    463       0.7439      0.00000
    464       1.3697      0.00000
    465       2.0036      0.00000
    466       2.1228      0.00000
    467       2.4022      0.00000
    468       2.4600      0.00000
 spin component 2
 k-point     1 :       0.2300    0.2700   -0.2080
  band No.  band energies     occupation
    434      -1.2102      1.00000
    435      -1.1921      1.00000
    436      -1.1643      1.00000
    437      -1.1053      1.00000
    438      -1.0148      1.00000
    439      -0.9422      1.00000
    440       2.6384      0.00000
    441       2.6610      0.00000
    442       2.7402      0.00000
    443       2.7615      0.00000
    444       2.7969      0.00000
    445       2.8346      0.00000
```

The mean potential at the atoms differs from the perfect cell's so that −0.068 eV is added to each, and the perfect cell's highest filled level, −0.296 eV, is taken away. The shares are from VASP's projections on the atoms.

| Spin | Band | Level (eV) | Filling | Atoms spanned | Largest shares |
|---|---|---|---|---|---|
| up | 462 | −0.17 | 1.00 | 12.1 | Mn94 13%, Mn95 12%, Mn97 12% |
| up | 463 | 0.97 | 0.00 | 2.2 | Mn96 66%, F66 7%, F88 7% |
| down | 439 | −0.71 | 1.00 | 2.7 | F12 60%, F79 9%, F1 6% |
| down | 440 | 2.87 | 0.00 | 1.4 | Fe102 85%, Mn96 8% |

VASP's potentials at the atoms were these, in eV.

```
       1 -80.9618       2 -81.1248       3 -82.3191       4 -82.7223       5 -82.9555
       6 -82.7908       7 -82.2784       8 -83.0575       9 -82.3441      10 -82.4315
      11 -82.2060      12 -80.6567      13 -82.3236      14 -82.3064      15 -82.7642
      16 -82.0331      17 -82.7054      18 -82.3320      19 -82.3206      20 -82.3443
      21 -82.3268      22 -82.4544      23 -81.4440      24 -82.3638      25 -82.0762
      26 -82.7492      27 -82.4295      28 -81.6586      29 -82.3408      30 -81.9415
      31 -82.2900      32 -82.2906      33 -82.0579      34 -81.3705      35 -81.0328
      36 -81.1131      37 -82.8111      38 -82.8280      39 -82.6830      40 -82.2145
      41 -82.9427      42 -82.4472      43 -82.3067      44 -82.7053      45 -82.2949
      46 -81.1882      47 -82.2763      48 -82.7398      49 -82.8182      50 -82.8030
      51 -82.3517      52 -83.0367      53 -82.3885      54 -82.5904      55 -82.4773
      56 -80.9540      57 -82.3202      58 -82.3194      59 -82.7593      60 -82.1706
      61 -82.7571      62 -82.5474      63 -83.0486      64 -82.3695      65 -82.4072
      66 -83.6709      67 -81.4000      68 -82.3792      69 -82.0491      70 -82.7322
      71 -82.4147      72 -81.6531      73 -82.9177      74 -82.8922      75 -82.4090
      76 -82.3651      77 -82.1596      78 -81.2655      79 -81.1143      80 -81.0617
      81 -82.7749      82 -82.8065      83 -82.6938      84 -82.5359      85 -82.7859
      86 -82.5477      87 -82.3906      88 -83.8561      89 -62.3829      90 -62.4026
      91 -62.3767      92 -62.4169      93 -79.5360      94 -79.6093      95 -79.7340
      96 -82.4113      97 -79.6478      98 -79.7635      99 -56.8121     100 -56.7706
     101 -56.7974     102 -56.8852     103 -88.3258     104 -88.5569     105 -88.3248
     106-111.4636     107-111.4649     108-111.1548     109-111.6543     110-111.4106
     111-111.2840     112-111.3977
```

Mn93, 6.6 Å away, lies 3.0 V from the far atoms' median, and its moment has gone from 3.00 to 3.88 μB, so it holds a carrier. So the alignment leaves out F1, F19, F22, F29, F30, F44 and Mn93.

The point-charge model gives +0.200 eV for the images. Beyond 4.36 Å the 74 remaining far atoms' potentials differ from the model's by −0.081 V, with a scatter of 0.162 V. So E_corr = 0.200 − (−1)(−0.081) = +0.119 eV.

E_defect − E_perfect = −999.3526 − (−1004.5352) = 5.183 eV.

With the second sampling of k the same atoms gave this.

```
   1 F= -.99936623E+03 E0= -.99936623E+03  d E =-.257625E-51  mag=    22.9999
```

There the difference is −999.3662 − (−1004.5480) = 5.182 eV. The error bar is √(0.001² + 0.162² + 0.001²), which is rounded to 0.16 eV.

Against the pure elements, with E_F = 0, E_f = 5.183 + (0.119) + (−22.533) − (−24.338) + (−1)(−0.301) = 7.41 ± 0.16 eV. It becomes 7.41 + (−18.96) − (−11.72) = 0.17 eV when fixed by the rival phases.

##### Charge −2, started with one Sn reduced by two

VASP printed this energy after each step of the relaxation, in eV, and then these last iterations.

```
   1 F= -.99048714E+03 E0= -.99048714E+03  d E =-.282204E-25  mag=    24.0011
   1 F= -.99665113E+03 E0= -.99665105E+03  d E =-.996651E+03  mag=    24.0006
   2 F= -.99863952E+03 E0= -.99863952E+03  d E =-.998640E+03  mag=    24.0006
   3 F= -.99888758E+03 E0= -.99888758E+03  d E =-.998888E+03  mag=    24.0001
   4 F= -.99897907E+03 E0= -.99897907E+03  d E =-.998979E+03  mag=    23.9999
   5 F= -.99931108E+03 E0= -.99931108E+03  d E =-.999311E+03  mag=    23.9987
   6 F= -.99934264E+03 E0= -.99934264E+03  d E =-.999343E+03  mag=    24.0003
   7 F= -.99936791E+03 E0= -.99936791E+03  d E =-.999368E+03  mag=    24.0001
   8 F= -.99934930E+03 E0= -.99934930E+03  d E =-.999349E+03  mag=    23.9998
   9 F= -.99949734E+03 E0= -.99949734E+03  d E =-.999497E+03  mag=    24.0002
  10 F= -.99949048E+03 E0= -.99949048E+03  d E =-.999490E+03  mag=    24.0004
  11 F= -.99950629E+03 E0= -.99950629E+03  d E =-.999506E+03  mag=    23.9995
  12 F= -.99950308E+03 E0= -.99950308E+03  d E =-.999503E+03  mag=    24.0005
  13 F= -.99951160E+03 E0= -.99951160E+03  d E =-.999512E+03  mag=    24.0001
  14 F= -.99951042E+03 E0= -.99951042E+03  d E =-.999510E+03  mag=    23.9998
  15 F= -.99951210E+03 E0= -.99951210E+03  d E =-.999512E+03  mag=    24.0000
  16 F= -.99951114E+03 E0= -.99951114E+03  d E =-.999511E+03  mag=    23.9999
  17 F= -.99951223E+03 E0= -.99951223E+03  d E =-.999512E+03  mag=    24.0001
  18 F= -.99951140E+03 E0= -.99951140E+03  d E =-.999511E+03  mag=    23.9999
   1 F= -.99951297E+03 E0= -.99951297E+03  d E =-.743897E-14  mag=    24.0000

       N       E                     dE             d eps       ncg     rms          rms(c)
...
DAV:   4    -0.999514491011E+03    0.30230E-01   -0.46449E-02  2240   0.898E-01    0.332E-01
DAV:   5    -0.999514720737E+03   -0.22973E-03   -0.36483E-02  2384   0.450E-01    0.311E-01
DAV:   6    -0.999514647244E+03    0.73493E-04   -0.34281E-03  2176   0.133E-01    0.273E-01
DAV:   7    -0.999513781178E+03    0.86607E-03   -0.10647E-03  1600   0.117E-01    0.199E-01
DAV:   8    -0.999513161155E+03    0.62002E-03   -0.36077E-03  2496   0.198E-01    0.138E-01
DAV:   9    -0.999512971603E+03    0.18955E-03   -0.57315E-04  1232   0.103E-01
   1 F= -.99951297E+03 E0= -.99951297E+03  d E =-.743897E-14  mag=    24.0000

  free  energy   TOTEN  =      -999.51297160 eV
  energy  without entropy=     -999.51297160  energy(sigma->0) =     -999.51297160
```

It has 2 electrons more than the nominal charges would give. It started from the atoms of charge −1, with that cation's neighbours pushed out. In 20 steps F fell by 9.03 eV, E0 ended at −999.5130 eV, and the largest force ended at 0.061 eV/Å. The cell's moment is 24.00 μB, against 22.00 without the defect. The relaxation and the second sampling of k took 177 min of wall time on 16 CPU cores.

Its atoms are F 1 to 88, Ti 89 to 92, Mn 93 to 98, Fe 99 to 102, Zr 103 to 105 and Sn 106 to 112. These are the relaxed atoms nearest to the defect, and any others that moved far, with the moments that VASP found in their spheres.

| Atom | From the defect (Å) | Offset x, y, z (Å) | Moved (Å) | Moment (μB) |
|---|---|---|---|---|
| Sn109 (the defect's) | 0.00 | 0.00 0.00 0.00 | 0.04 | 0.00 |
| F65 | 2.05 | 2.03 0.06 0.29 | 0.03 | 0.00 |
| F86 | 2.06 | 0.14 0.06 2.05 | 0.06 | 0.00 |
| F60 | 2.07 | −1.71 0.91 −0.73 | 0.06 | 0.00 |
| F62 | 2.08 | 0.78 0.82 −1.75 | 0.06 | 0.00 |
| F84 | 2.08 | −0.47 −1.13 −1.69 | 0.08 | 0.00 |
| F58 | 2.09 | 0.26 2.03 0.44 | 0.04 | −0.06 |
| F75 | 2.10 | 0.54 −1.99 0.40 | 0.03 | 0.07 |
| F87 | 2.11 | −1.73 −0.96 0.72 | 0.03 | 0.00 |
| F36 | 3.34 | −2.59 1.35 1.62 | 0.05 | 0.00 |
| Zr103 | 3.49 | −3.47 0.17 0.35 | 0.01 | 0.00 |
| Sn112 | 3.52 | 0.17 −0.20 −3.51 | 0.05 | 0.00 |
| Fe102 | 3.85 | 0.12 −3.85 0.07 | 0.04 | 4.51 |
| F71 | 3.91 | 1.96 −1.21 −3.17 | 0.04 | 0.00 |

VASP's levels round the last filled one were these, in eV.

```
 spin component 1
 k-point     1 :       0.2300    0.2700   -0.2080
  band No.  band energies     occupation
    458      -0.7922      1.00000
    459      -0.7087      1.00000
    460      -0.6687      1.00000
    461      -0.6127      1.00000
    462      -0.5873      1.00000
    463      -0.4963      1.00000
    464       1.9224      0.00000
    465       2.0279      0.00000
    466       2.3261      0.00000
    467       2.3690      0.00000
    468       2.3729      0.00000
    469       2.4334      0.00000
 spin component 2
 k-point     1 :       0.2300    0.2700   -0.2080
  band No.  band energies     occupation
    434      -1.1896      1.00000
    435      -1.1817      1.00000
    436      -1.1558      1.00000
    437      -1.1310      1.00000
    438      -0.9330      1.00000
    439      -0.9212      1.00000
    440       2.7037      0.00000
    441       2.7251      0.00000
    442       2.7326      0.00000
    443       2.7682      0.00000
    444       2.7754      0.00000
    445       2.7811      0.00000
```

The mean potential at the atoms differs from the perfect cell's so that −0.132 eV is added to each, and the perfect cell's highest filled level, −0.296 eV, is taken away. The shares are from VASP's projections on the atoms.

| Spin | Band | Level (eV) | Filling | Atoms spanned | Largest shares |
|---|---|---|---|---|---|
| up | 463 | −0.33 | 1.00 | 14.2 | Mn97 12%, Mn98 11%, Mn94 11% |
| up | 464 | 2.09 | 0.00 | 5.4 | Mn98 38%, Mn95 12%, Mn97 12% |
| down | 439 | −0.76 | 1.00 | 3.2 | F56 53%, F35 13%, F12 6% |
| down | 440 | 2.87 | 0.00 | 4.9 | Ti92 29%, Ti89 23%, Ti90 19% |

VASP's potentials at the atoms were these, in eV.

```
       1 -81.0704       2 -81.2409       3 -82.3511       4 -82.8493       5 -82.8453
       6 -82.9347       7 -82.3360       8 -82.8548       9 -82.4404      10 -82.5491
      11 -82.2158      12 -80.6593      13 -82.4552      14 -82.3746      15 -82.9038
      16 -82.1012      17 -82.8483      18 -82.3273      19 -82.2357      20 -82.4123
      21 -82.3931      22 -82.4902      23 -81.2341      24 -82.4956      25 -82.1302
      26 -82.8727      27 -82.3240      28 -81.7793      29 -82.4367      30 -81.9260
      31 -82.3899      32 -82.3525      33 -82.0015      34 -81.2478      35 -81.1541
      36 -81.1337      37 -82.9386      38 -82.6596      39 -82.8215      40 -82.2458
      41 -82.6717      42 -82.5539      43 -82.4089      44 -82.7550      45 -81.0633
      46 -81.2588      47 -82.3474      48 -82.8488      49 -82.8829      50 -82.9538
      51 -82.3379      52 -82.8391      53 -82.4646      54 -82.5467      55 -82.2082
      56 -80.6480      57 -82.4505      58 -82.3439      59 -82.9121      60 -82.1671
      61 -82.8728      62 -82.3741      63 -82.2293      64 -82.3818      65 -82.4615
      66 -82.4930      67 -81.2143      68 -82.5264      69 -82.0979      70 -82.8650
      71 -82.3275      72 -81.7693      73 -82.4361      74 -81.9299      75 -82.3820
      76 -82.3625      77 -82.0239      78 -81.2820      79 -81.1426      80 -81.1416
      81 -82.9208      82 -82.6616      83 -82.8280      84 -82.2960      85 -82.6579
      86 -82.5775      87 -82.4160      88 -82.7367      89 -62.4952      90 -62.5147
      91 -62.4896      92 -62.5362      93 -79.5899      94 -79.7175      95 -79.8460
      96 -79.5765      97 -79.7054      98 -79.8464      99 -56.8074     100 -56.8312
     101 -56.7991     102 -56.8305     103 -88.3489     104 -88.6133     105 -88.3950
     106-111.1411     107-111.2483     108-111.1570     109-111.6407     110-111.1277
     111-111.2685     112-111.1575
```

Mn93, 6.5 Å away, lies 3.0 V from the far atoms' median, and its moment has gone from 3.00 to 3.88 μB, so it holds a carrier. So the alignment leaves out F1, F19, F22, F29, F30, F44 and Mn93. Mn96, 5.5 Å away, lies 2.9 V from the far atoms' median, and its moment has gone from 3.00 to 3.88 μB, so it holds a carrier. So the alignment leaves out F45, F63, F66, F74, F88 and Mn96.

The point-charge model gives +0.799 eV for the images. Beyond 4.36 Å the 68 remaining far atoms' potentials differ from the model's by −0.127 V, with a scatter of 0.287 V. So E_corr = 0.799 − (−2)(−0.127) = +0.544 eV.

E_defect − E_perfect = −999.5130 − (−1004.5352) = 5.022 eV.

With the second sampling of k the same atoms gave this.

```
   1 F= -.99953317E+03 E0= -.99953317E+03  d E =-.590031E-21  mag=    24.0007
```

There the difference is −999.5332 − (−1004.5480) = 5.015 eV. The error bar is √(0.007² + 0.575² + 0.002²), which is rounded to 0.58 eV.

Against the pure elements, with E_F = 0, E_f = 5.022 + (0.544) + (−22.533) − (−24.338) + (−2)(−0.301) = 7.97 ± 0.58 eV. It becomes 7.97 + (−18.96) − (−11.72) = 0.74 eV when fixed by the rival phases.

##### Its transition levels

Its lowest states cross where E_F = (7.21 − (7.16))/1 = 0.05 eV, from +1 to 0, E_F = (7.41 − (7.21))/1 = 0.19 eV, from 0 to −1 and E_F = (7.97 − (7.41))/1 = 0.57 eV, from −1 to −2.

#### The Sn-on-Ti antisite, on site Ti2

##### Charge +1

VASP printed this energy after each step of the relaxation, in eV, and then these last iterations.

```
   1 F= -.10062701E+04 E0= -.10062701E+04  d E =-.349225E-09  mag=    21.0009
   1 F= -.10107251E+04 E0= -.10107251E+04  d E =-.101073E+04  mag=    21.0107
   2 F= -.10109493E+04 E0= -.10109493E+04  d E =-.101095E+04  mag=    20.9930
   3 F= -.10110307E+04 E0= -.10110307E+04  d E =-.101103E+04  mag=    20.9953
   4 F= -.10110817E+04 E0= -.10110817E+04  d E =-.101108E+04  mag=    20.9993
   5 F= -.10111472E+04 E0= -.10111472E+04  d E =-.101115E+04  mag=    20.9993
   6 F= -.10108890E+04 E0= -.10108890E+04  d E =-.101089E+04  mag=    21.0003
   7 F= -.10112212E+04 E0= -.10112212E+04  d E =-.101122E+04  mag=    20.9994
   8 F= -.10110934E+04 E0= -.10110934E+04  d E =-.101109E+04  mag=    20.9997
   9 F= -.10112710E+04 E0= -.10112710E+04  d E =-.101127E+04  mag=    20.9992
  10 F= -.10112759E+04 E0= -.10112759E+04  d E =-.101128E+04  mag=    20.9996
  11 F= -.10112811E+04 E0= -.10112811E+04  d E =-.101128E+04  mag=    20.9999
  12 F= -.10112808E+04 E0= -.10112808E+04  d E =-.101128E+04  mag=    20.9997
  13 F= -.10112734E+04 E0= -.10112734E+04  d E =-.101127E+04  mag=    21.0000
  14 F= -.10112837E+04 E0= -.10112837E+04  d E =-.101128E+04  mag=    21.0003
  15 F= -.10112812E+04 E0= -.10112812E+04  d E =-.101128E+04  mag=    21.0001
  16 F= -.10112839E+04 E0= -.10112839E+04  d E =-.101128E+04  mag=    21.0000
  17 F= -.10112844E+04 E0= -.10112844E+04  d E =-.101128E+04  mag=    20.9999
  18 F= -.10112848E+04 E0= -.10112848E+04  d E =-.101128E+04  mag=    20.9999
   1 F= -.10112846E+04 E0= -.10112846E+04  d E =-.532556E-39  mag=    21.0000

       N       E                     dE             d eps       ncg     rms          rms(c)
...
DAV:   3    -0.101132172127E+04    0.50544E-01   -0.43449E-02  2096   0.743E-01    0.115E+00
DAV:   4    -0.101128550660E+04    0.36215E-01   -0.66649E-02  2104   0.934E-01    0.468E-01
DAV:   5    -0.101128558623E+04   -0.79624E-04   -0.33728E-02  2176   0.410E-01    0.351E-01
DAV:   6    -0.101128528004E+04    0.30618E-03   -0.30446E-03  2424   0.130E-01    0.267E-01
DAV:   7    -0.101128476925E+04    0.51079E-03   -0.76379E-04  1448   0.911E-02    0.190E-01
DAV:   8    -0.101128455697E+04    0.21229E-03   -0.14487E-03  1744   0.109E-01
   1 F= -.10112846E+04 E0= -.10112846E+04  d E =-.532556E-39  mag=    21.0000

  free  energy   TOTEN  =     -1011.28455697 eV
  energy  without entropy=    -1011.28455697  energy(sigma->0) =    -1011.28455697
```

It has 1 hole more than the nominal charges would give. It started from the perfect crystal's positions, with the bonds round one or two ions bent to hold the extra charge, slightly shaken. In 20 steps F fell by 5.01 eV, E0 ended at −1011.2846 eV, and the largest force ended at 0.062 eV/Å. The cell's moment is 21.00 μB, against 22.00 without the defect. The relaxation and the second sampling of k took 86 min of wall time on 16 CPU cores.

Its atoms are F 1 to 88, Ti 89 to 91, Mn 92 to 97, Fe 98 to 101, Zr 102 to 105 and Sn 106 to 112. These are the relaxed atoms nearest to the defect, and any others that moved far, with the moments that VASP found in their spheres.

| Atom | From the defect (Å) | Offset x, y, z (Å) | Moved (Å) | Moment (μB) |
|---|---|---|---|---|
| Sn109 (the defect's) | 0.00 | 0.00 0.00 0.00 | 0.08 | 0.01 |
| F68 | 1.90 | 0.19 0.02 1.89 | 0.24 | 0.00 |
| F59 | 1.94 | −1.94 0.04 0.03 | 0.14 | 0.01 |
| F37 | 1.97 | 1.91 −0.10 −0.47 | 0.17 | 0.00 |
| F53 | 2.00 | −0.30 −0.38 −1.94 | 0.05 | 0.00 |
| F50 | 2.03 | 0.01 −2.03 0.00 | 0.10 | 0.00 |
| F61 | 2.03 | −0.09 2.00 −0.35 | 0.17 | 0.00 |
| F80 | 3.21 | 1.22 1.46 −2.59 | 0.06 | 0.00 |
| F78 | 3.35 | 1.82 2.01 1.98 | 0.11 | 0.00 |
| F56 | 3.47 | −1.87 1.90 2.22 | 0.02 | −0.01 |
| F23 | 3.49 | 2.04 −2.06 1.95 | 0.05 | 0.00 |
| F45 | 3.70 | −1.97 −2.21 2.22 | 0.07 | 0.01 |
| Mn94 | 3.82 | 3.81 0.01 −0.20 | 0.07 | 3.85 |
| Mn97 | 3.90 | −3.89 −0.06 −0.21 | 0.04 | 3.87 |

VASP's levels round the last filled one were these, in eV.

```
 spin component 1
 k-point     1 :       0.2300    0.2700   -0.2080
  band No.  band energies     occupation
    456      -0.9475      1.00000
    457      -0.9317      1.00000
    458      -0.7900      1.00000
    459      -0.7233      1.00000
    460      -0.6797      1.00000
    461      -0.5309      1.00000
    462       0.8237      0.00000
    463       0.8673      0.00000
    464       0.8834      0.00000
    465       1.5368      0.00000
    466       1.5553      0.00000
    467       1.5784      0.00000
 spin component 2
 k-point     1 :       0.2300    0.2700   -0.2080
  band No.  band energies     occupation
    435      -1.2274      1.00000
    436      -1.1654      1.00000
    437      -1.1075      1.00000
    438      -1.0316      1.00000
    439      -1.0274      1.00000
    440      -0.9635      1.00000
    441       2.7510      0.00000
    442       2.7707      0.00000
    443       2.7939      0.00000
    444       2.8264      0.00000
    445       2.8994      0.00000
    446       2.9189      0.00000
```

The mean potential at the atoms differs from the perfect cell's so that −0.055 eV is added to each, and the perfect cell's highest filled level, −0.296 eV, is taken away. The shares are from VASP's projections on the atoms.

| Spin | Band | Level (eV) | Filling | Atoms spanned | Largest shares |
|---|---|---|---|---|---|
| up | 461 | −0.29 | 1.00 | 7.1 | Mn97 21%, Mn96 21%, F79 15% |
| up | 462 | 1.07 | 0.00 | 2.6 | Mn93 61%, F28 10%, F4 5% |
| down | 440 | −0.72 | 1.00 | 4 | F12 40%, F79 29%, F2 5% |
| down | 441 | 2.99 | 0.00 | 4.8 | Ti91 30%, Ti90 23%, Ti89 19% |

VASP's potentials at the atoms were these, in eV.

```
       1 -82.0887       2 -81.2075       3 -82.3003       4 -83.2958       5 -82.6351
       6 -82.7686       7 -82.1276       8 -83.0702       9 -82.1986      10 -82.6634
      11 -82.1858      12 -80.7601      13 -82.2880      14 -82.0912      15 -82.9183
      16 -81.8773      17 -82.7493      18 -82.1756      19 -82.8614      20 -82.1485
      21 -82.0871      22 -83.4118      23 -81.5054      24 -82.2781      25 -81.8173
      26 -83.2522      27 -82.2434      28 -82.8031      29 -82.6831      30 -82.6895
      31 -82.1352      32 -82.1483      33 -81.9853      34 -81.1880      35 -82.0328
      36 -80.7721      37 -83.1024      38 -82.7536      39 -82.6432      40 -82.1961
      41 -82.7836      42 -82.3424      43 -82.1076      44 -83.5925      45 -82.0547
      46 -80.9972      47 -82.2644      48 -82.8658      49 -82.6851      50 -82.9254
      51 -82.0722      52 -83.0214      53 -82.6226      54 -82.2703      55 -82.1602
      56 -80.7709      57 -82.2633      58 -82.0642      59 -82.6024      60 -81.7670
      61 -83.1636      62 -82.1283      63 -82.8812      64 -82.0806      65 -82.0962
      66 -83.4419      67 -81.4022      68 -81.5260      69 -81.8812      70 -82.8536
      71 -82.2368      72 -81.6664      73 -82.5649      74 -82.6947      75 -82.0864
      76 -82.0895      77 -82.0075      78 -81.2299      79 -80.9144      80 -80.9338
      81 -82.8183      82 -82.7422      83 -82.7831      84 -82.1433      85 -82.7941
      86 -82.2277      87 -82.0395      88 -83.5690      89 -62.4709      90 -62.4199
      91 -62.4125      92 -82.2402      93 -82.1105      94 -80.0453      95 -82.2311
      96 -79.5385      97 -79.6500      98 -56.6739      99 -56.6925     100 -56.6478
     101 -56.6140     102 -88.0442     103 -88.4030     104 -88.1632     105 -88.3624
     106-111.5665     107-111.2376     108-111.1411     109-111.3328     110-111.5445
     111-111.2794     112-111.1304
```

Mn93, 3.9 Å away, lies 2.5 V from the far atoms' median, and its moment has gone from 3.89 to 3.07 μB, so it holds a carrier. So the alignment leaves out F10 and F28.

The point-charge model gives +0.200 eV for the images. Beyond 4.36 Å the 78 remaining far atoms' potentials differ from the model's by −0.077 V, with a scatter of 0.123 V. So E_corr = 0.200 − (+1)(−0.077) = +0.277 eV.

E_defect − E_perfect = −1011.2846 − (−1004.5352) = −6.749 eV.

With the second sampling of k the same atoms gave this.

```
   1 F= -.10112676E+04 E0= -.10112676E+04  d E =-.708910E-14  mag=    20.9998
```

There the difference is −1011.2676 − (−1004.5480) = −6.720 eV. The error bar is √(0.030² + 0.123² + 0.001²), which is rounded to 0.13 eV.

Against the pure elements, with E_F = 0, E_f = −6.749 + (0.277) + (−12.696) − (−24.338) + (+1)(−0.301) = 4.87 ± 0.13 eV. It becomes 4.87 + (−16.51) − (−11.72) = 0.08 eV when fixed by the rival phases.

##### Charge 0

VASP printed this energy after each step of the relaxation, in eV, and then these last iterations.

```
   1 F= -.10110526E+04 E0= -.10110526E+04  d E =-.133297E-40  mag=    21.9992
   1 F= -.10110818E+04 E0= -.10110818E+04  d E =-.101108E+04  mag=    22.0000
   2 F= -.10112187E+04 E0= -.10112187E+04  d E =-.101122E+04  mag=    22.0000
   3 F= -.10112271E+04 E0= -.10112271E+04  d E =-.101123E+04  mag=    22.0000
   4 F= -.10112369E+04 E0= -.10112369E+04  d E =-.101124E+04  mag=    22.0000
   5 F= -.10112374E+04 E0= -.10112374E+04  d E =-.101124E+04  mag=    22.0000
   6 F= -.10112386E+04 E0= -.10112386E+04  d E =-.101124E+04  mag=    22.0000
   7 F= -.10112362E+04 E0= -.10112362E+04  d E =-.101124E+04  mag=    22.0000
   8 F= -.10112400E+04 E0= -.10112400E+04  d E =-.101124E+04  mag=    22.0000
   9 F= -.10112302E+04 E0= -.10112302E+04  d E =-.101123E+04  mag=    22.0000
  10 F= -.10112401E+04 E0= -.10112401E+04  d E =-.101124E+04  mag=    22.0000
  11 F= -.10112364E+04 E0= -.10112364E+04  d E =-.101124E+04  mag=    22.0000
  12 F= -.10112420E+04 E0= -.10112420E+04  d E =-.101124E+04  mag=    22.0000
   1 F= -.10112424E+04 E0= -.10112424E+04  d E =-.376158E-51  mag=    22.0000

       N       E                     dE             d eps       ncg     rms          rms(c)
...
DAV:   7    -0.101124511545E+04    0.15802E-02   -0.31194E-03  2096   0.180E-01    0.181E-01
DAV:   8    -0.101124404802E+04    0.10674E-02   -0.40704E-03  2392   0.230E-01    0.115E-01
DAV:   9    -0.101124347979E+04    0.56823E-03   -0.11661E-03  1616   0.161E-01    0.953E-02
DAV:  10    -0.101124310888E+04    0.37091E-03   -0.12599E-03  1704   0.144E-01    0.582E-02
DAV:  11    -0.101124256189E+04    0.54699E-03   -0.25007E-04  1120   0.205E-01    0.498E-02
DAV:  12    -0.101124236971E+04    0.19218E-03   -0.12376E-03  1688   0.164E-01
   1 F= -.10112424E+04 E0= -.10112424E+04  d E =-.376158E-51  mag=    22.0000

  free  energy   TOTEN  =     -1011.24236971 eV
  energy  without entropy=    -1011.24236971  energy(sigma->0) =    -1011.24236971
```

At this charge every ion could keep its nominal one. It started from PET-MAD's structure, slightly shaken. In 14 steps F fell by 0.19 eV, E0 ended at −1011.2424 eV, and the largest force ended at 0.046 eV/Å. The cell's moment is 22.00 μB, against 22.00 without the defect. The relaxation and the second sampling of k took 71 min of wall time on 16 CPU cores.

Its atoms are F 1 to 88, Ti 89 to 91, Mn 92 to 97, Fe 98 to 101, Zr 102 to 105 and Sn 106 to 112. These are the relaxed atoms nearest to the defect, and any others that moved far, with the moments that VASP found in their spheres.

| Atom | From the defect (Å) | Offset x, y, z (Å) | Moved (Å) | Moment (μB) |
|---|---|---|---|---|
| Sn109 (the defect's) | 0.00 | 0.00 0.00 0.00 | 0.07 | 0.02 |
| F68 | 1.91 | 0.17 0.01 1.90 | 0.23 | 0.00 |
| F59 | 1.95 | −1.94 0.00 0.03 | 0.14 | 0.02 |
| F37 | 1.95 | 1.89 −0.09 −0.48 | 0.12 | 0.01 |
| F61 | 1.97 | −0.10 1.94 −0.35 | 0.11 | 0.01 |
| F50 | 2.02 | −0.05 −2.02 0.00 | 0.07 | 0.00 |
| F53 | 2.03 | −0.29 −0.39 −1.97 | 0.06 | 0.00 |
| F80 | 3.24 | 1.26 1.45 −2.61 | 0.05 | 0.00 |
| F78 | 3.35 | 1.86 1.98 1.97 | 0.08 | 0.00 |
| F23 | 3.45 | 2.01 −2.04 1.92 | 0.02 | 0.00 |
| F56 | 3.47 | −1.88 1.90 2.22 | 0.02 | −0.01 |
| F45 | 3.70 | −1.99 −2.19 2.23 | 0.02 | 0.01 |
| Mn94 | 3.84 | 3.83 −0.01 −0.22 | 0.06 | 3.87 |
| Mn97 | 3.89 | −3.88 −0.05 −0.23 | 0.03 | 3.87 |

VASP's levels round the last filled one were these, in eV.

```
 spin component 1
 k-point     1 :       0.2300    0.2700   -0.2080
  band No.  band energies     occupation
    457      -0.7020      1.00000
    458      -0.6884      1.00000
    459      -0.6525      1.00000
    460      -0.6241      1.00000
    461      -0.3846      1.00000
    462      -0.1628      1.00000
    463       0.7490      0.00000
    464       0.7775      0.00000
    465       1.4531      0.00000
    466       1.4900      0.00000
    467       2.2833      0.00000
    468       2.3857      0.00000
 spin component 2
 k-point     1 :       0.2300    0.2700   -0.2080
  band No.  band energies     occupation
    435      -1.1877      1.00000
    436      -1.1379      1.00000
    437      -1.0458      1.00000
    438      -1.0181      1.00000
    439      -0.9892      1.00000
    440      -0.9508      1.00000
    441       2.6792      0.00000
    442       2.8113      0.00000
    443       2.8311      0.00000
    444       2.8377      0.00000
    445       2.8578      0.00000
    446       2.8845      0.00000
```

The mean potential at the atoms differs from the perfect cell's so that −0.111 eV is added to each, and the perfect cell's highest filled level, −0.296 eV, is taken away. The shares are from VASP's projections on the atoms.

| Spin | Band | Level (eV) | Filling | Atoms spanned | Largest shares |
|---|---|---|---|---|---|
| up | 462 | 0.02 | 1.00 | 11 | Mn96 15%, Mn93 15%, Mn97 12% |
| up | 463 | 0.93 | 0.00 | 2.5 | Mn95 62%, F66 6%, F88 6% |
| down | 440 | −0.77 | 1.00 | 3.8 | F35 48%, F56 12%, F28 9% |
| down | 441 | 2.86 | 0.00 | 4.6 | Mn95 37%, Mn92 27%, Sn106 6% |

E_defect − E_perfect = −1011.2424 − (−1004.5352) = −6.707 eV.

With the second sampling of k the same atoms gave this.

```
   1 F= -.10112430E+04 E0= -.10112430E+04  d E =-.182427E-13  mag=    21.9998
```

There the difference is −1011.2430 − (−1004.5480) = −6.695 eV. The error bar is √(0.012² + 0.003²), which is rounded to 0.01 eV.

Against the pure elements, with E_F = 0, E_f = −6.707 + (−12.696) − (−24.338) = 4.94 ± 0.01 eV. It becomes 4.94 + (−16.51) − (−11.72) = 0.15 eV when fixed by the rival phases.

##### Charge −1

VASP printed this energy after each step of the relaxation, in eV, and then these last iterations.

```
   1 F= -.10098791E+04 E0= -.10098744E+04  d E =-.924086E-02  mag=    23.0000
   1 F= -.10100631E+04 E0= -.10100589E+04  d E =-.101006E+04  mag=    23.0000
   2 F= -.10092106E+04 E0= -.10092064E+04  d E =-.100921E+04  mag=    23.0000
   3 F= -.10108047E+04 E0= -.10108010E+04  d E =-.101080E+04  mag=    23.0000
   4 F= -.10108533E+04 E0= -.10108496E+04  d E =-.101085E+04  mag=    23.0000
   5 F= -.10109154E+04 E0= -.10109122E+04  d E =-.101092E+04  mag=    23.0000
   6 F= -.10108336E+04 E0= -.10108308E+04  d E =-.101083E+04  mag=    23.0000
   7 F= -.10109164E+04 E0= -.10109134E+04  d E =-.101092E+04  mag=    23.0000
   8 F= -.10108806E+04 E0= -.10108779E+04  d E =-.101088E+04  mag=    23.0000
   9 F= -.10109868E+04 E0= -.10109837E+04  d E =-.101099E+04  mag=    23.0000
  10 F= -.10110146E+04 E0= -.10110126E+04  d E =-.101101E+04  mag=    23.0000
  11 F= -.10106717E+04 E0= -.10106717E+04  d E =-.101067E+04  mag=    23.0000
  12 F= -.10111358E+04 E0= -.10111358E+04  d E =-.101114E+04  mag=    23.0000
  13 F= -.10111787E+04 E0= -.10111787E+04  d E =-.101118E+04  mag=    23.0000
  14 F= -.10112496E+04 E0= -.10112496E+04  d E =-.101125E+04  mag=    23.0000
  15 F= -.10112642E+04 E0= -.10112642E+04  d E =-.101126E+04  mag=    23.0000
  16 F= -.10112805E+04 E0= -.10112805E+04  d E =-.101128E+04  mag=    23.0000
  17 F= -.10112968E+04 E0= -.10112968E+04  d E =-.101130E+04  mag=    23.0000
  18 F= -.10113077E+04 E0= -.10113077E+04  d E =-.101131E+04  mag=    23.0000
  19 F= -.10112718E+04 E0= -.10112718E+04  d E =-.101127E+04  mag=    23.0000
  20 F= -.10113237E+04 E0= -.10113237E+04  d E =-.101132E+04  mag=    23.0000
  21 F= -.10113139E+04 E0= -.10113139E+04  d E =-.101131E+04  mag=    23.0000
  22 F= -.10113337E+04 E0= -.10113337E+04  d E =-.101133E+04  mag=    23.0000
  23 F= -.10113386E+04 E0= -.10113386E+04  d E =-.101134E+04  mag=    23.0000
  24 F= -.10112951E+04 E0= -.10112951E+04  d E =-.101130E+04  mag=    23.0000
  25 F= -.10113423E+04 E0= -.10113423E+04  d E =-.101134E+04  mag=    23.0000
  26 F= -.10113244E+04 E0= -.10113244E+04  d E =-.101132E+04  mag=    23.0000
  27 F= -.10113422E+04 E0= -.10113422E+04  d E =-.101134E+04  mag=    23.0000
  28 F= -.10113445E+04 E0= -.10113445E+04  d E =-.101134E+04  mag=    23.0000
  29 F= -.10113330E+04 E0= -.10113330E+04  d E =-.101133E+04  mag=    23.0000
  30 F= -.10113453E+04 E0= -.10113453E+04  d E =-.101135E+04  mag=    23.0000
  31 F= -.10113439E+04 E0= -.10113439E+04  d E =-.101134E+04  mag=    23.0000
  32 F= -.10113450E+04 E0= -.10113450E+04  d E =-.101134E+04  mag=    23.0000
   1 F= -.10113461E+04 E0= -.10113461E+04  d E =-.160378E-19  mag=    23.0000

       N       E                     dE             d eps       ncg     rms          rms(c)
DAV:   1    -0.101134610038E+04   -0.10113E+04   -0.16982E-05   984   0.758E-03    0.924E-03
DAV:   2    -0.101134610089E+04   -0.51073E-06   -0.51414E-06   952   0.592E-03    0.493E-03
DAV:   3    -0.101134610109E+04   -0.20058E-06   -0.18986E-06   944   0.319E-03
   1 F= -.10113461E+04 E0= -.10113461E+04  d E =-.160378E-19  mag=    23.0000

  free  energy   TOTEN  =     -1011.34610109 eV
  energy  without entropy=    -1011.34610109  energy(sigma->0) =    -1011.34610109
```

It has 1 electron more than the nominal charges would give. It started from the perfect crystal's positions, with the bonds round one or two ions bent to hold the extra charge, slightly shaken. In 34 steps F fell by 1.47 eV, E0 ended at −1011.3461 eV, and the largest force ended at 0.127 eV/Å. The cell's moment is 23.00 μB, against 22.00 without the defect. The relaxation and the second sampling of k took 260 min of wall time on 16 CPU cores.

Its atoms are F 1 to 88, Ti 89 to 91, Mn 92 to 97, Fe 98 to 101, Zr 102 to 105 and Sn 106 to 112. These are the relaxed atoms nearest to the defect, and any others that moved far, with the moments that VASP found in their spheres.

| Atom | From the defect (Å) | Offset x, y, z (Å) | Moved (Å) | Moment (μB) |
|---|---|---|---|---|
| Sn109 (the defect's) | 0.00 | 0.00 0.00 0.00 | 0.05 | 0.01 |
| F68 | 1.90 | 0.09 0.00 1.90 | 0.19 | 0.00 |
| F37 | 1.95 | 1.88 −0.13 −0.48 | 0.13 | 0.01 |
| F59 | 1.95 | −1.95 0.06 −0.01 | 0.13 | 0.02 |
| F61 | 1.97 | −0.07 1.94 −0.36 | 0.13 | 0.01 |
| F50 | 2.02 | −0.09 −2.02 −0.02 | 0.08 | 0.00 |
| F53 | 2.03 | −0.29 −0.38 −1.97 | 0.06 | 0.00 |
| F80 | 3.24 | 1.27 1.44 −2.61 | 0.04 | 0.00 |
| F78 | 3.29 | 1.80 1.94 1.96 | 0.06 | 0.00 |
| F23 | 3.40 | 1.92 −2.02 1.94 | 0.11 | 0.00 |
| F56 | 3.50 | −1.94 1.89 2.22 | 0.09 | −0.01 |
| F45 | 3.75 | −2.03 −2.18 2.27 | 0.04 | 0.01 |
| Mn94 | 3.84 | 3.83 −0.02 −0.21 | 0.05 | 3.87 |
| Mn97 | 3.88 | −3.87 −0.07 −0.22 | 0.04 | 3.87 |

VASP's levels round the last filled one were these, in eV.

```
 spin component 1
 k-point     1 :       0.2300    0.2700   -0.2080
  band No.  band energies     occupation
    458      -0.6962      1.00000
    459      -0.6291      1.00000
    460      -0.5417      1.00000
    461      -0.5071      1.00000
    462      -0.4047      1.00000
    463      -0.2705      1.00000
    464       0.8443      0.00000
    465       1.4607      0.00000
    466       2.1952      0.00000
    467       2.2997      0.00000
    468       2.5652      0.00000
    469       2.5901      0.00000
 spin component 2
 k-point     1 :       0.2300    0.2700   -0.2080
  band No.  band energies     occupation
    435      -1.1014      1.00000
    436      -1.0776      1.00000
    437      -1.0434      1.00000
    438      -0.9719      1.00000
    439      -0.8801      1.00000
    440      -0.8300      1.00000
    441       2.7610      0.00000
    442       2.7832      0.00000
    443       2.8477      0.00000
    444       2.8854      0.00000
    445       2.9218      0.00000
    446       2.9287      0.00000
```

The mean potential at the atoms differs from the perfect cell's so that −0.176 eV is added to each, and the perfect cell's highest filled level, −0.296 eV, is taken away. The shares are from VASP's projections on the atoms.

| Spin | Band | Level (eV) | Filling | Atoms spanned | Largest shares |
|---|---|---|---|---|---|
| up | 463 | −0.15 | 1.00 | 11.5 | Mn96 16%, Mn93 14%, Mn97 13% |
| up | 464 | 0.96 | 0.00 | 2.2 | Mn95 66%, F66 7%, F88 7% |
| down | 440 | −0.71 | 1.00 | 4.7 | F12 37%, F35 20%, F1 16% |
| down | 441 | 2.88 | 0.00 | 1.5 | Fe101 82%, Mn95 11% |

VASP's potentials at the atoms were these, in eV.

```
       1 -80.8372       2 -81.0442       3 -82.1723       4 -82.5306       5 -82.8393
       6 -82.7370       7 -82.1365       8 -82.9980       9 -82.2629      10 -82.2868
      11 -82.0493      12 -80.5601      13 -82.2293      14 -82.2182      15 -82.7891
      16 -81.9870      17 -82.6679      18 -82.2186      19 -82.1547      20 -82.2502
      21 -82.2889      22 -82.3632      23 -81.3491      24 -82.3210      25 -81.9852
      26 -82.6387      27 -82.3257      28 -81.6340      29 -82.2111      30 -81.8199
      31 -82.2379      32 -82.1757      33 -81.9361      34 -81.2884      35 -80.8318
      36 -81.0242      37 -82.8023      38 -82.6606      39 -82.6088      40 -82.1095
      41 -82.7778      42 -82.3331      43 -82.2548      44 -82.5813      45 -82.2134
      46 -81.0651      47 -82.1454      48 -82.6129      49 -82.6741      50 -82.8967
      51 -82.2729      52 -82.9377      53 -82.5805      54 -82.4552      55 -82.3787
      56 -80.8694      57 -82.1754      58 -82.2699      59 -82.6360      60 -81.9909
      61 -82.5426      62 -82.3107      63 -82.9472      64 -82.2979      65 -82.3168
      66 -83.5863      67 -81.3081      68 -81.3962      69 -82.0448      70 -82.5692
      71 -82.2595      72 -81.5111      73 -82.8509      74 -82.8030      75 -82.2768
      76 -82.2661      77 -82.0799      78 -81.1574      79 -80.9829      80 -81.0317
      81 -82.8005      82 -82.6925      83 -82.6807      84 -82.3632      85 -82.6746
      86 -82.4262      87 -82.2909      88 -83.7761      89 -62.2474      90 -62.3418
      91 -62.2077      92 -79.4049      93 -79.3953      94 -79.6313      95 -82.3229
      96 -79.4854      97 -79.6438      98 -56.7145      99 -56.6458     100 -56.6705
     101 -56.7491     102 -88.2312     103 -88.4704     104 -88.2830     105 -88.5501
     106-111.3570     107-111.3667     108-111.0397     109-111.1369     110-111.3084
     111-111.1870     112-111.2819
```

Mn92, 7.2 Å away, lies 3.0 V from the far atoms' median, and its moment has gone from 3.00 to 3.88 μB, so it holds a carrier. So the alignment leaves out F1, F19, F22, F29, F30, F44 and Mn92.

The point-charge model gives +0.200 eV for the images. Beyond 4.36 Å the 75 remaining far atoms' potentials differ from the model's by −0.182 V, with a scatter of 0.176 V. So E_corr = 0.200 − (−1)(−0.182) = +0.018 eV.

E_defect − E_perfect = −1011.3461 − (−1004.5352) = −6.811 eV.

With the second sampling of k the same atoms gave this.

```
   1 F= -.10113504E+04 E0= -.10113504E+04  d E =-.854184E-26  mag=    23.0000
```

There the difference is −1011.3504 − (−1004.5480) = −6.802 eV. The error bar is √(0.009² + 0.176² + 0.002²), which is rounded to 0.18 eV.

Against the pure elements, with E_F = 0, E_f = −6.811 + (0.018) + (−12.696) − (−24.338) + (−1)(−0.301) = 5.15 ± 0.18 eV. It becomes 5.15 + (−16.51) − (−11.72) = 0.36 eV when fixed by the rival phases.

##### Charge −2, started with one Sn reduced by two

VASP printed this energy after each step of the relaxation, in eV, and then these last iterations.

```
   1 F= -.10022905E+04 E0= -.10022903E+04  d E =-.332857E-03  mag=    21.9965
   1 F= -.10074060E+04 E0= -.10074045E+04  d E =-.100741E+04  mag=    15.9990
   2 F= -.10107550E+04 E0= -.10107550E+04  d E =-.101076E+04  mag=    15.9974
   3 F= -.10105088E+04 E0= -.10105088E+04  d E =-.101051E+04  mag=    15.9974
   4 F= -.10111952E+04 E0= -.10111952E+04  d E =-.101120E+04  mag=    15.9975
   5 F= -.10110471E+04 E0= -.10110471E+04  d E =-.101105E+04  mag=    16.0039
   6 F= -.10113304E+04 E0= -.10113304E+04  d E =-.101133E+04  mag=    16.0032
   7 F= -.10112781E+04 E0= -.10112781E+04  d E =-.101128E+04  mag=    16.0007
   8 F= -.10113557E+04 E0= -.10113557E+04  d E =-.101136E+04  mag=    15.9998
   9 F= -.10113709E+04 E0= -.10113709E+04  d E =-.101137E+04  mag=    16.0000
  10 F= -.10113902E+04 E0= -.10113902E+04  d E =-.101139E+04  mag=    16.0014
  11 F= -.10113909E+04 E0= -.10113909E+04  d E =-.101139E+04  mag=    16.0001
  12 F= -.10113938E+04 E0= -.10113938E+04  d E =-.101139E+04  mag=    16.0002
  13 F= -.10113943E+04 E0= -.10113943E+04  d E =-.101139E+04  mag=    16.0001
  14 F= -.10113951E+04 E0= -.10113951E+04  d E =-.101140E+04  mag=    15.9992
  15 F= -.10113939E+04 E0= -.10113939E+04  d E =-.101139E+04  mag=    15.9996
  16 F= -.10113951E+04 E0= -.10113951E+04  d E =-.101140E+04  mag=    16.0002
  17 F= -.10113949E+04 E0= -.10113949E+04  d E =-.101139E+04  mag=    16.0002
   1 F= -.10113967E+04 E0= -.10113967E+04  d E =-.140214E-13  mag=    16.0000

       N       E                     dE             d eps       ncg     rms          rms(c)
DAV:   1    -0.101144115196E+04   -0.10114E+04   -0.28999E+00  2072   0.462E+00    0.138E+00
DAV:   2    -0.101143484120E+04    0.63108E-02   -0.22635E-01  1944   0.115E+00    0.111E+00
DAV:   3    -0.101141942963E+04    0.15412E-01   -0.10859E-02  2232   0.336E-01    0.831E-01
DAV:   4    -0.101139607585E+04    0.23354E-01   -0.37095E-02  2064   0.741E-01    0.263E-01
DAV:   5    -0.101139661412E+04   -0.53827E-03   -0.23859E-02  2064   0.339E-01    0.235E-01
DAV:   6    -0.101139665554E+04   -0.41422E-04   -0.18542E-03  1992   0.965E-02
   1 F= -.10113967E+04 E0= -.10113967E+04  d E =-.140214E-13  mag=    16.0000

  free  energy   TOTEN  =     -1011.39665554 eV
  energy  without entropy=    -1011.39665554  energy(sigma->0) =    -1011.39665554
```

It has 2 electrons more than the nominal charges would give. It started from the atoms of charge −1, with that cation's neighbours pushed out. In 19 steps F fell by 9.11 eV, E0 ended at −1011.3967 eV, and the largest force ended at 0.073 eV/Å. The cell's moment is 16.00 μB, against 22.00 without the defect. The relaxation and the second sampling of k took 87 min of wall time on 16 CPU cores.

Its atoms are F 1 to 88, Ti 89 to 91, Mn 92 to 97, Fe 98 to 101, Zr 102 to 105 and Sn 106 to 112. These are the relaxed atoms nearest to the defect, and any others that moved far, with the moments that VASP found in their spheres.

| Atom | From the defect (Å) | Offset x, y, z (Å) | Moved (Å) | Moment (μB) |
|---|---|---|---|---|
| Sn109 (the defect's) | 0.00 | 0.00 0.00 0.00 | 0.07 | 0.00 |
| F68 | 1.90 | 0.12 0.01 1.89 | 0.22 | 0.00 |
| F59 | 1.95 | −1.94 0.07 −0.05 | 0.14 | −0.01 |
| F37 | 1.95 | 1.89 −0.12 −0.48 | 0.11 | 0.01 |
| F61 | 1.97 | −0.05 1.94 −0.37 | 0.12 | 0.01 |
| F50 | 2.02 | −0.05 −2.02 −0.04 | 0.05 | 0.00 |
| F53 | 2.03 | −0.28 −0.38 −1.98 | 0.06 | 0.00 |
| F80 | 3.25 | 1.28 1.44 −2.62 | 0.05 | 0.00 |
| F78 | 3.30 | 1.84 1.92 1.94 | 0.04 | 0.00 |
| F23 | 3.45 | 2.04 −2.04 1.90 | 0.02 | 0.00 |
| F56 | 3.46 | −1.88 1.99 2.12 | 0.14 | 0.00 |
| F45 | 3.58 | −1.97 −2.10 2.13 | 0.13 | −0.03 |
| Mn94 | 3.85 | 3.84 −0.01 −0.24 | 0.05 | 3.87 |
| Mn97 | 3.88 | −3.87 −0.05 −0.26 | 0.04 | −3.85 |

On the way, 1 of the magnetic ions' moments turned over, so this energy also has that change of spin order in it.

VASP's levels round the last filled one were these, in eV.

```
 spin component 1
 k-point     1 :       0.2300    0.2700   -0.2080
  band No.  band energies     occupation
    455      -0.7046      1.00000
    456      -0.5902      1.00000
    457      -0.5605      1.00000
    458      -0.5285      1.00000
    459      -0.4775      1.00000
    460      -0.4342      1.00000
    461       2.1547      0.00000
    462       2.4248      0.00000
    463       2.4708      0.00000
    464       2.5336      0.00000
    465       2.5822      0.00000
    466       2.8373      0.00000
 spin component 2
 k-point     1 :       0.2300    0.2700   -0.2080
  band No.  band energies     occupation
    439      -1.0040      1.00000
    440      -0.9663      1.00000
    441      -0.9185      1.00000
    442      -0.8267      1.00000
    443      -0.8110      1.00000
    444      -0.7234      1.00000
    445       2.2812      0.00000
    446       2.8358      0.00000
    447       2.8627      0.00000
    448       2.8747      0.00000
    449       2.8797      0.00000
    450       2.8897      0.00000
```

The mean potential at the atoms differs from the perfect cell's so that −0.242 eV is added to each, and the perfect cell's highest filled level, −0.296 eV, is taken away. The shares are from VASP's projections on the atoms.

| Spin | Band | Level (eV) | Filling | Atoms spanned | Largest shares |
|---|---|---|---|---|---|
| up | 460 | −0.38 | 1.00 | 8.1 | F35 25%, Mn93 15%, F1 15% |
| up | 461 | 2.21 | 0.00 | 3.1 | Mn94 53%, Mn93 15%, F2 12% |
| down | 444 | −0.67 | 1.00 | 4.3 | F46 39%, F56 24%, Mn97 11% |
| down | 445 | 2.33 | 0.00 | 2.2 | Mn97 66%, F46 15%, F86 4% |

VASP's potentials at the atoms were these, in eV.

```
       1 -80.9488       2 -81.1606       3 -82.2491       4 -82.6606       5 -82.7350
       6 -82.8534       7 -82.2421       8 -82.8317       9 -82.3245      10 -82.4091
      11 -82.0697      12 -80.5370      13 -82.3288      14 -82.2858      15 -82.9062
      16 -82.0778      17 -82.7740      18 -82.2089      19 -82.1056      20 -82.3700
      21 -82.3288      22 -82.3894      23 -81.1816      24 -82.4079      25 -82.0215
      26 -82.7354      27 -82.1944      28 -81.7471      29 -82.3319      30 -81.7928
      31 -82.3304      32 -82.2792      33 -81.8581      34 -81.1276      35 -80.9511
      36 -81.0270      37 -82.9217      38 -82.5103      39 -82.7123      40 -82.1411
      41 -82.5444      42 -82.4247      43 -82.3661      44 -82.6840      45 -80.9735
      46 -81.0930      47 -82.2125      48 -82.7610      49 -82.7625      50 -83.0608
      51 -82.2543      52 -82.7120      53 -82.6813      54 -82.4251      55 -82.0859
      56 -80.5536      57 -82.2872      58 -82.3015      59 -82.7646      60 -82.0397
      61 -82.6536      62 -82.2171      63 -82.1081      64 -82.2981      65 -82.4034
      66 -82.4166      67 -81.0928      68 -81.5253      69 -82.1088      70 -82.7157
      71 -82.1762      72 -81.6072      73 -82.3147      74 -81.8362      75 -82.2783
      76 -82.2415      77 -81.9844      78 -81.1682      79 -80.9977      80 -81.1466
      81 -82.9480      82 -82.5268      83 -82.8129      84 -82.1340      85 -82.5388
      86 -82.3961      87 -82.3105      88 -82.6479      89 -62.3620      90 -62.4204
      91 -62.3161      92 -79.4687      93 -79.5182      94 -79.7438      95 -79.4906
      96 -79.5409      97 -79.6831      98 -56.7304      99 -56.7240     100 -56.6640
     101 -56.6968     102 -88.2431     103 -88.5227     104 -88.3790     105 -88.5178
     106-111.0629     107-111.1200     108-111.0318     109-111.2930     110-111.0027
     111-111.1978     112-111.0610
```

Mn92, 7.2 Å away, lies 2.9 V from the far atoms' median, and its moment has gone from 3.00 to 3.87 μB, so it holds a carrier. So the alignment leaves out F1, F19, F22, F29, F30, F44 and Mn92. Mn95, 4.7 Å away, lies 2.8 V from the far atoms' median, and its moment has gone from 3.00 to 3.87 μB, so it holds a carrier. So the alignment leaves out F63, F73, F88 and Mn95.

The point-charge model gives +0.799 eV for the images. Beyond 4.36 Å the 72 remaining far atoms' potentials differ from the model's by −0.252 V, with a scatter of 0.319 V. So E_corr = 0.799 − (−2)(−0.252) = +0.294 eV.

E_defect − E_perfect = −1011.3967 − (−1004.5352) = −6.861 eV.

With the second sampling of k the same atoms gave this.

```
   1 F= -.10114093E+04 E0= -.10114093E+04  d E =-.281481E-17  mag=    16.0001
```

There the difference is −1011.4093 − (−1004.5480) = −6.861 eV. The error bar is √(0.000² + 0.639² + 0.002²), which is rounded to 0.64 eV.

Against the pure elements, with E_F = 0, E_f = −6.861 + (0.294) + (−12.696) − (−24.338) + (−2)(−0.301) = 5.68 ± 0.64 eV. It becomes 5.68 + (−16.51) − (−11.72) = 0.89 eV when fixed by the rival phases.

##### Its transition levels

Its lowest states cross where E_F = (4.94 − (4.87))/1 = 0.07 eV, from +1 to 0, E_F = (5.15 − (4.94))/1 = 0.22 eV, from 0 to −1 and E_F = (5.68 − (5.15))/1 = 0.53 eV, from −1 to −2.

#### The Sn-on-Mn antisite, on site Mn3

##### Charge +1

VASP printed this energy after each step of the relaxation, in eV, and then these last iterations.

```
   1 F= -.10161307E+04 E0= -.10161307E+04  d E =-.795759E-21  mag=    18.0018
   1 F= -.10168135E+04 E0= -.10168135E+04  d E =-.101681E+04  mag=    17.9996
   2 F= -.10171490E+04 E0= -.10171490E+04  d E =-.101715E+04  mag=    18.0000
   3 F= -.10172502E+04 E0= -.10172502E+04  d E =-.101725E+04  mag=    17.9995
   4 F= -.10172759E+04 E0= -.10172759E+04  d E =-.101728E+04  mag=    18.0002
   5 F= -.10172844E+04 E0= -.10172844E+04  d E =-.101728E+04  mag=    18.0001
   6 F= -.10172870E+04 E0= -.10172870E+04  d E =-.101729E+04  mag=    17.9999
   7 F= -.10172879E+04 E0= -.10172879E+04  d E =-.101729E+04  mag=    17.9996
   8 F= -.10172886E+04 E0= -.10172886E+04  d E =-.101729E+04  mag=    17.9999
   9 F= -.10172886E+04 E0= -.10172886E+04  d E =-.101729E+04  mag=    18.0002
  10 F= -.10172907E+04 E0= -.10172907E+04  d E =-.101729E+04  mag=    18.0000
  11 F= -.10172884E+04 E0= -.10172884E+04  d E =-.101729E+04  mag=    18.0000
  12 F= -.10172909E+04 E0= -.10172909E+04  d E =-.101729E+04  mag=    18.0000
  13 F= -.10172908E+04 E0= -.10172908E+04  d E =-.101729E+04  mag=    18.0000
   1 F= -.10172919E+04 E0= -.10172919E+04  d E =-.110722E-44  mag=    18.0000

       N       E                     dE             d eps       ncg     rms          rms(c)
...
DAV:   5    -0.101729383569E+04    0.65182E-03   -0.44622E-02  2472   0.489E-01    0.351E-01
DAV:   6    -0.101729356589E+04    0.26980E-03   -0.42265E-03  2444   0.157E-01    0.298E-01
DAV:   7    -0.101729254735E+04    0.10185E-02   -0.19604E-03  1856   0.134E-01    0.193E-01
DAV:   8    -0.101729215448E+04    0.39288E-03   -0.29668E-03  2384   0.154E-01    0.128E-01
DAV:   9    -0.101729192529E+04    0.22919E-03   -0.64077E-04  1196   0.105E-01    0.101E-01
DAV:  10    -0.101729186188E+04    0.63407E-04   -0.57089E-04  1184   0.774E-02
   1 F= -.10172919E+04 E0= -.10172919E+04  d E =-.110722E-44  mag=    18.0000

  free  energy   TOTEN  =     -1017.29186188 eV
  energy  without entropy=    -1017.29186188  energy(sigma->0) =    -1017.29186188
```

It has 1 hole more than the nominal charges would give. It started from the perfect crystal's positions, with the bonds round one or two ions bent to hold the extra charge, slightly shaken. In 15 steps F fell by 1.16 eV, E0 ended at −1017.2919 eV, and the largest force ended at 0.052 eV/Å. The cell's moment is 18.00 μB, against 22.00 without the defect. The relaxation and the second sampling of k took 82 min of wall time on 16 CPU cores.

Its atoms are F 1 to 88, Ti 89 to 92, Mn 93 to 97, Fe 98 to 101, Zr 102 to 105 and Sn 106 to 112. These are the relaxed atoms nearest to the defect, and any others that moved far, with the moments that VASP found in their spheres.

| Atom | From the defect (Å) | Offset x, y, z (Å) | Moved (Å) | Moment (μB) |
|---|---|---|---|---|
| Sn109 (the defect's) | 0.00 | 0.00 0.00 0.00 | 0.11 | 0.01 |
| F46 | 1.88 | −0.09 0.02 1.88 | 0.24 | 0.00 |
| F72 | 1.97 | 0.11 −1.92 −0.40 | 0.04 | 0.02 |
| F81 | 1.98 | −1.95 −0.10 −0.33 | 0.06 | 0.00 |
| F59 | 1.98 | 1.98 0.02 0.10 | 0.08 | 0.00 |
| F86 | 2.00 | 0.28 0.21 −1.96 | 0.07 | 0.00 |
| F83 | 2.02 | −0.08 2.01 −0.19 | 0.06 | 0.00 |
| F67 | 3.33 | −1.70 −2.01 2.05 | 0.04 | 0.00 |
| F34 | 3.46 | −1.94 1.93 2.10 | 0.01 | 0.00 |
| F56 | 3.62 | 2.01 1.91 2.32 | 0.03 | −0.01 |
| F45 | 3.68 | 1.85 −2.15 2.33 | 0.03 | 0.01 |
| F36 | 3.81 | −2.46 1.47 −2.50 | 0.02 | 0.00 |
| F87 | 3.81 | −1.63 −0.82 −3.35 | 0.06 | 0.00 |
| Ti90 | 3.85 | −3.85 −0.05 0.07 | 0.08 | 0.02 |

These pairs are much closer than any of their kind in the perfect crystal: Ti–Sn at 3.85 Å.

VASP's levels round the last filled one were these, in eV.

```
 spin component 1
 k-point     1 :       0.2300    0.2700   -0.2080
  band No.  band energies     occupation
    453      -0.8621      1.00000
    454      -0.8200      1.00000
    455      -0.7290      1.00000
    456      -0.7062      1.00000
    457      -0.6813      1.00000
    458      -0.4545      1.00000
    459       0.8609      0.00000
    460       0.8888      0.00000
    461       1.5294      0.00000
    462       1.5996      0.00000
    463       2.2119      0.00000
    464       2.3116      0.00000
 spin component 2
 k-point     1 :       0.2300    0.2700   -0.2080
  band No.  band energies     occupation
    435      -1.2029      1.00000
    436      -1.1755      1.00000
    437      -1.1530      1.00000
    438      -1.0433      1.00000
    439      -1.0126      1.00000
    440      -0.9610      1.00000
    441       2.7381      0.00000
    442       2.7881      0.00000
    443       2.8754      0.00000
    444       2.8987      0.00000
    445       2.9098      0.00000
    446       2.9151      0.00000
```

The mean potential at the atoms differs from the perfect cell's so that −0.084 eV is added to each, and the perfect cell's highest filled level, −0.296 eV, is taken away. The shares are from VASP's projections on the atoms.

| Spin | Band | Level (eV) | Filling | Atoms spanned | Largest shares |
|---|---|---|---|---|---|
| up | 458 | −0.24 | 1.00 | 6.8 | Mn94 24%, Mn95 22%, F28 15% |
| up | 459 | 1.07 | 0.00 | 2.5 | Mn96 63%, F66 7%, F88 6% |
| down | 440 | −0.75 | 1.00 | 4.2 | F12 42%, F2 20%, F35 8% |
| down | 441 | 2.95 | 0.00 | 2.6 | Ti92 49%, Ti89 38% |

VASP's potentials at the atoms were these, in eV.

```
       1 -82.0221       2 -80.9602       3 -82.2343       4 -82.5755       5 -82.6667
       6 -82.7649       7 -82.0390       8 -82.9977       9 -82.2405      10 -82.2775
      11 -82.2015      12 -80.7424      13 -82.3295      14 -82.0382      15 -83.0369
      16 -81.8172      17 -82.7178      18 -82.1641      19 -82.8825      20 -82.0849
      21 -82.0733      22 -83.4010      23 -81.4149      24 -82.2987      25 -81.8213
      26 -82.7310      27 -82.2513      28 -81.6010      29 -82.5522      30 -82.6691
      31 -82.0841      32 -82.0808      33 -81.9668      34 -81.2604      35 -80.9063
      36 -80.8409      37 -83.1234      38 -82.7563      39 -82.6502      40 -82.1538
      41 -82.8132      42 -82.2433      43 -82.0522      44 -83.5726      45 -82.0945
      46 -81.3677      47 -82.0999      48 -82.7955      49 -82.6711      50 -83.0433
      51 -82.0892      52 -83.0222      53 -82.2942      54 -82.3681      55 -82.2216
      56 -80.8404      57 -82.1116      58 -82.1173      59 -83.3847      60 -81.8684
      61 -82.9111      62 -82.2804      63 -82.9082      64 -82.0970      65 -82.1640
      66 -83.4147      67 -81.5326      68 -82.3656      69 -81.8685      70 -82.6443
      71 -82.2776      72 -82.4892      73 -82.6296      74 -82.7287      75 -82.1197
      76 -82.0687      77 -82.0026      78 -81.1869      79 -81.0628      80 -80.8693
      81 -83.4187      82 -82.7193      83 -83.1526      84 -82.2915      85 -82.7983
      86 -82.7933      87 -82.1091      88 -83.5847      89 -62.5014      90 -62.4012
      91 -62.2402      92 -62.5193      93 -82.1975      94 -79.4860      95 -79.5977
      96 -82.2564      97 -79.6981      98 -56.6582      99 -56.6073     100 -56.5912
     101 -56.6383     102 -88.0957     103 -88.3614     104 -88.1090     105 -88.4712
     106-111.5475     107-111.2665     108-111.1198     109-111.3604     110-111.5696
     111-111.2440     112-111.1966
```

The point-charge model gives +0.200 eV for the images. Beyond 4.36 Å the 79 far atoms' potentials differ from the model's by −0.092 V, with a scatter of 0.112 V. So E_corr = 0.200 − (+1)(−0.092) = +0.292 eV.

E_defect − E_perfect = −1017.2919 − (−1004.5352) = −12.757 eV.

With the second sampling of k the same atoms gave this.

```
   1 F= -.10173038E+04 E0= -.10173038E+04  d E =-.348861E-16  mag=    17.9999
```

There the difference is −1017.3038 − (−1004.5480) = −12.756 eV. The error bar is √(0.001² + 0.112² + 0.001²), which is rounded to 0.11 eV.

Against the pure elements, with E_F = 0, E_f = −12.757 + (0.292) + (−11.880) − (−24.338) + (+1)(−0.301) = −0.31 ± 0.11 eV. It becomes −0.31 + (−11.29) − (−11.72) = 0.12 eV when fixed by the rival phases.

##### Charge 0

VASP printed this energy after each step of the relaxation, in eV, and then these last iterations.

```
   1 F= -.10158228E+04 E0= -.10158177E+04  d E =-.101747E-01  mag=    19.0000
   1 F= -.10164594E+04 E0= -.10164569E+04  d E =-.101646E+04  mag=    19.0000
   2 F= -.10152210E+04 E0= -.10152181E+04  d E =-.101522E+04  mag=    19.0000
   3 F= -.10167965E+04 E0= -.10167952E+04  d E =-.101680E+04  mag=    19.0000
   4 F= -.10166269E+04 E0= -.10166269E+04  d E =-.101663E+04  mag=    19.0000
   5 F= -.10171218E+04 E0= -.10171218E+04  d E =-.101712E+04  mag=    19.0000
   6 F= -.10170462E+04 E0= -.10170462E+04  d E =-.101705E+04  mag=    19.0000
   7 F= -.10172536E+04 E0= -.10172536E+04  d E =-.101725E+04  mag=    19.0000
   8 F= -.10172274E+04 E0= -.10172274E+04  d E =-.101723E+04  mag=    19.0000
   9 F= -.10172784E+04 E0= -.10172784E+04  d E =-.101728E+04  mag=    19.0000
  10 F= -.10172838E+04 E0= -.10172838E+04  d E =-.101728E+04  mag=    19.0000
  11 F= -.10172908E+04 E0= -.10172908E+04  d E =-.101729E+04  mag=    19.0000
  12 F= -.10172899E+04 E0= -.10172899E+04  d E =-.101729E+04  mag=    19.0000
  13 F= -.10172963E+04 E0= -.10172963E+04  d E =-.101730E+04  mag=    19.0000
  14 F= -.10172369E+04 E0= -.10172369E+04  d E =-.101724E+04  mag=    19.0000
  15 F= -.10172975E+04 E0= -.10172975E+04  d E =-.101730E+04  mag=    19.0000
  16 F= -.10172361E+04 E0= -.10172361E+04  d E =-.101724E+04  mag=    19.0000
  17 F= -.10172940E+04 E0= -.10172940E+04  d E =-.101729E+04  mag=    19.0000
  18 F= -.10172400E+04 E0= -.10172400E+04  d E =-.101724E+04  mag=    19.0000
  19 F= -.10172900E+04 E0= -.10172900E+04  d E =-.101729E+04  mag=    19.0000
  20 F= -.10172516E+04 E0= -.10172516E+04  d E =-.101725E+04  mag=    19.0000
   1 F= -.10172908E+04 E0= -.10172908E+04  d E =-.432847E-44  mag=    19.0000

       N       E                     dE             d eps       ncg     rms          rms(c)
DAV:   1    -0.101729080205E+04   -0.10173E+04   -0.34707E-04   972   0.398E-02    0.149E-02
DAV:   2    -0.101729081318E+04   -0.11125E-04   -0.87756E-05   936   0.230E-02    0.124E-02
DAV:   3    -0.101729081641E+04   -0.32354E-05   -0.35111E-05   936   0.159E-02
   1 F= -.10172908E+04 E0= -.10172908E+04  d E =-.432847E-44  mag=    19.0000

  free  energy   TOTEN  =     -1017.29081641 eV
  energy  without entropy=    -1017.29081641  energy(sigma->0) =    -1017.29081641
```

At this charge every ion could keep its nominal one. It started from PET-MAD's structure, slightly shaken. In 22 steps F fell by 1.47 eV, E0 ended at −1017.2908 eV, and the largest force ended at 0.093 eV/Å. The cell's moment is 19.00 μB, against 22.00 without the defect. The relaxation and the second sampling of k took 246 min of wall time on 16 CPU cores.

Its atoms are F 1 to 88, Ti 89 to 92, Mn 93 to 97, Fe 98 to 101, Zr 102 to 105 and Sn 106 to 112. These are the relaxed atoms nearest to the defect, and any others that moved far, with the moments that VASP found in their spheres.

| Atom | From the defect (Å) | Offset x, y, z (Å) | Moved (Å) | Moment (μB) |
|---|---|---|---|---|
| Sn109 (the defect's) | 0.00 | 0.00 0.00 0.00 | 0.10 | 0.01 |
| F46 | 1.88 | −0.15 0.06 1.87 | 0.25 | 0.00 |
| F72 | 1.97 | 0.09 −1.92 −0.41 | 0.03 | 0.01 |
| F59 | 1.98 | 1.98 0.01 0.12 | 0.09 | 0.00 |
| F81 | 1.99 | −1.96 −0.09 −0.33 | 0.06 | 0.00 |
| F86 | 1.99 | 0.30 0.21 −1.96 | 0.09 | 0.00 |
| F83 | 2.03 | −0.08 2.02 −0.21 | 0.05 | 0.00 |
| F67 | 3.36 | −1.77 −1.98 2.06 | 0.04 | 0.00 |
| F34 | 3.50 | −2.00 1.95 2.11 | 0.04 | 0.00 |
| F45 | 3.57 | 1.84 −2.07 2.25 | 0.14 | −0.03 |
| F56 | 3.65 | 2.04 2.01 2.27 | 0.11 | 0.00 |
| F87 | 3.80 | −1.63 −0.82 −3.33 | 0.08 | 0.00 |
| F36 | 3.80 | −2.46 1.48 −2.48 | 0.04 | 0.00 |
| Ti90 | 3.85 | −3.85 −0.04 0.07 | 0.07 | 0.02 |

These pairs are much closer than any of their kind in the perfect crystal: Ti–Sn at 3.85 Å.

VASP's levels round the last filled one were these, in eV.

```
 spin component 1
 k-point     1 :       0.2300    0.2700   -0.2080
  band No.  band energies     occupation
    454      -0.7655      1.00000
    455      -0.7549      1.00000
    456      -0.6988      1.00000
    457      -0.5586      1.00000
    458      -0.5506      1.00000
    459      -0.4574      1.00000
    460       0.9844      0.00000
    461       1.5923      0.00000
    462       2.1065      0.00000
    463       2.2409      0.00000
    464       2.5017      0.00000
    465       2.6218      0.00000
 spin component 2
 k-point     1 :       0.2300    0.2700   -0.2080
  band No.  band energies     occupation
    435      -1.0963      1.00000
    436      -1.0798      1.00000
    437      -1.0611      1.00000
    438      -1.0221      1.00000
    439      -0.9384      1.00000
    440      -0.8153      1.00000
    441       2.6244      0.00000
    442       2.7596      0.00000
    443       2.8599      0.00000
    444       2.8889      0.00000
    445       2.9636      0.00000
    446       2.9738      0.00000
```

The mean potential at the atoms differs from the perfect cell's so that −0.149 eV is added to each, and the perfect cell's highest filled level, −0.296 eV, is taken away. The shares are from VASP's projections on the atoms.

| Spin | Band | Level (eV) | Filling | Atoms spanned | Largest shares |
|---|---|---|---|---|---|
| up | 459 | −0.31 | 1.00 | 4.7 | Mn96 42%, F74 9%, F56 9% |
| up | 460 | 1.13 | 0.00 | 2.2 | Mn93 66%, F22 7%, F44 7% |
| down | 440 | −0.67 | 1.00 | 2 | F56 69%, F35 10%, F74 6% |
| down | 441 | 2.77 | 0.00 | 2.6 | Ti92 52%, Ti89 34% |

E_defect − E_perfect = −1017.2908 − (−1004.5352) = −12.756 eV.

With the second sampling of k the same atoms gave this.

```
   1 F= -.10173072E+04 E0= -.10173072E+04  d E =-.156942E-18  mag=    19.0000
```

There the difference is −1017.3072 − (−1004.5480) = −12.759 eV. The error bar is √(0.004² + 0.009²), which is rounded to 0.01 eV.

Against the pure elements, with E_F = 0, E_f = −12.756 + (−11.880) − (−24.338) = −0.30 ± 0.01 eV. It becomes −0.30 + (−11.29) − (−11.72) = 0.13 eV when fixed by the rival phases.

##### Charge −1

VASP printed this energy after each step of the relaxation, in eV, and then these last iterations.

```
   1 F= -.10126658E+04 E0= -.10126646E+04  d E =-.251600E-02  mag=    20.0013
   1 F= -.10162270E+04 E0= -.10162270E+04  d E =-.101623E+04  mag=    19.9994
   2 F= -.10167027E+04 E0= -.10167027E+04  d E =-.101670E+04  mag=    20.0004
   3 F= -.10171087E+04 E0= -.10171087E+04  d E =-.101711E+04  mag=    20.0000
   4 F= -.10171937E+04 E0= -.10171937E+04  d E =-.101719E+04  mag=    19.9997
   5 F= -.10172212E+04 E0= -.10172212E+04  d E =-.101722E+04  mag=    19.9998
   6 F= -.10172245E+04 E0= -.10172245E+04  d E =-.101722E+04  mag=    20.0001
   7 F= -.10172306E+04 E0= -.10172306E+04  d E =-.101723E+04  mag=    19.9996
   8 F= -.10172308E+04 E0= -.10172308E+04  d E =-.101723E+04  mag=    19.9997
   9 F= -.10172313E+04 E0= -.10172313E+04  d E =-.101723E+04  mag=    19.9999
  10 F= -.10172322E+04 E0= -.10172322E+04  d E =-.101723E+04  mag=    20.0002
  11 F= -.10172326E+04 E0= -.10172326E+04  d E =-.101723E+04  mag=    19.9999
  12 F= -.10172302E+04 E0= -.10172302E+04  d E =-.101723E+04  mag=    20.0001
  13 F= -.10172325E+04 E0= -.10172325E+04  d E =-.101723E+04  mag=    20.0000
  14 F= -.10172324E+04 E0= -.10172324E+04  d E =-.101723E+04  mag=    19.9999
   1 F= -.10172339E+04 E0= -.10172339E+04  d E =-.175806E-12  mag=    20.0000

       N       E                     dE             d eps       ncg     rms          rms(c)
...
DAV:   5    -0.101723839404E+04    0.36453E-02   -0.61091E-02  2400   0.683E-01    0.395E-01
DAV:   6    -0.101723825610E+04    0.13794E-03   -0.99413E-03  2416   0.231E-01    0.332E-01
DAV:   7    -0.101723629268E+04    0.19634E-02   -0.37183E-03  2128   0.201E-01    0.187E-01
DAV:   8    -0.101723517478E+04    0.11179E-02   -0.39754E-03  2496   0.249E-01    0.125E-01
DAV:   9    -0.101723406800E+04    0.11068E-02   -0.18223E-03  2040   0.275E-01    0.738E-02
DAV:  10    -0.101723390049E+04    0.16751E-03   -0.22268E-03  2040   0.144E-01
   1 F= -.10172339E+04 E0= -.10172339E+04  d E =-.175806E-12  mag=    20.0000

  free  energy   TOTEN  =     -1017.23390049 eV
  energy  without entropy=    -1017.23390049  energy(sigma->0) =    -1017.23390049
```

It has 1 electron more than the nominal charges would give. It started from the perfect crystal's positions, with the bonds round one or two ions bent to hold the extra charge, slightly shaken. In 16 steps F fell by 4.57 eV, E0 ended at −1017.2339 eV, and the largest force ended at 0.051 eV/Å. The cell's moment is 20.00 μB, against 22.00 without the defect. The relaxation and the second sampling of k took 67 min of wall time on 16 CPU cores.

Its atoms are F 1 to 88, Ti 89 to 92, Mn 93 to 97, Fe 98 to 101, Zr 102 to 105 and Sn 106 to 112. These are the relaxed atoms nearest to the defect, and any others that moved far, with the moments that VASP found in their spheres.

| Atom | From the defect (Å) | Offset x, y, z (Å) | Moved (Å) | Moment (μB) |
|---|---|---|---|---|
| Sn109 (the defect's) | 0.00 | 0.00 0.00 0.00 | 0.11 | 0.01 |
| F46 | 1.88 | −0.08 0.09 1.87 | 0.26 | 0.00 |
| F72 | 1.97 | 0.10 −1.92 −0.41 | 0.03 | 0.01 |
| F81 | 1.98 | −1.95 −0.10 −0.33 | 0.06 | 0.00 |
| F59 | 1.98 | 1.98 0.02 0.07 | 0.05 | 0.00 |
| F86 | 1.99 | 0.26 0.20 −1.97 | 0.05 | 0.00 |
| F83 | 2.03 | −0.08 2.02 −0.22 | 0.05 | 0.00 |
| F67 | 3.27 | −1.62 −1.99 2.04 | 0.13 | 0.00 |
| F34 | 3.45 | −1.95 1.91 2.10 | 0.02 | 0.00 |
| F45 | 3.58 | 1.85 −2.08 2.26 | 0.13 | −0.03 |
| F56 | 3.61 | 2.01 2.00 2.23 | 0.13 | 0.00 |
| F36 | 3.80 | −2.47 1.47 −2.49 | 0.03 | 0.00 |
| F87 | 3.82 | −1.63 −0.82 −3.36 | 0.05 | 0.00 |
| Ti90 | 3.85 | −3.85 −0.05 0.07 | 0.08 | 0.02 |

These pairs are much closer than any of their kind in the perfect crystal: Ti–Sn at 3.85 Å.

VASP's levels round the last filled one were these, in eV.

```
 spin component 1
 k-point     1 :       0.2300    0.2700   -0.2080
  band No.  band energies     occupation
    455      -0.7060      1.00000
    456      -0.6499      1.00000
    457      -0.5852      1.00000
    458      -0.4996      1.00000
    459      -0.4217      1.00000
    460      -0.3977      1.00000
    461       2.0291      0.00000
    462       2.1539      0.00000
    463       2.4239      0.00000
    464       2.5498      0.00000
    465       2.5585      0.00000
    466       2.6221      0.00000
 spin component 2
 k-point     1 :       0.2300    0.2700   -0.2080
  band No.  band energies     occupation
    435      -1.0564      1.00000
    436      -1.0373      1.00000
    437      -1.0171      1.00000
    438      -0.9772      1.00000
    439      -0.7857      1.00000
    440      -0.7474      1.00000
    441       2.5065      0.00000
    442       2.6358      0.00000
    443       2.8628      0.00000
    444       2.8866      0.00000
    445       2.9247      0.00000
    446       2.9302      0.00000
```

The mean potential at the atoms differs from the perfect cell's so that −0.214 eV is added to each, and the perfect cell's highest filled level, −0.296 eV, is taken away. The shares are from VASP's projections on the atoms.

| Spin | Band | Level (eV) | Filling | Atoms spanned | Largest shares |
|---|---|---|---|---|---|
| up | 460 | −0.32 | 1.00 | 7.1 | Mn96 33%, Mn93 9%, F74 8% |
| up | 461 | 2.11 | 0.00 | 4.8 | Mn95 39%, Mn94 20%, F2 9% |
| down | 440 | −0.66 | 1.00 | 2.3 | F12 66%, F79 8%, F30 5% |
| down | 441 | 2.59 | 0.00 | 2.6 | Ti92 52%, Ti89 34% |

VASP's potentials at the atoms were these, in eV.

```
       1 -80.8453       2 -81.1440       3 -82.3486       4 -82.8505       5 -82.6234
       6 -83.0732       7 -82.1271       8 -82.6059       9 -82.4398      10 -82.3735
      11 -81.9915      12 -80.4503      13 -82.5276      14 -82.1650      15 -83.3253
      16 -81.9497      17 -82.9747      18 -82.1089      19 -82.0138      20 -82.2183
      21 -82.2399      22 -82.2661      23 -80.9982      24 -82.5649      25 -81.9527
      26 -82.9526      27 -82.0509      28 -81.8490      29 -82.2082      30 -81.6652
      31 -82.1891      32 -82.1662      33 -81.7363      34 -81.1003      35 -81.0403
      36 -80.9688      37 -83.3849      38 -82.4192      39 -82.9394      40 -82.0025
      41 -82.4142      42 -82.3933      43 -82.2257      44 -82.4987      45 -80.9163
      46 -81.4912      47 -82.2609      48 -83.0165      49 -82.6504      50 -83.2721
      51 -82.1454      52 -82.6102      53 -82.4903      54 -82.4379      55 -81.9632
      56 -80.5040      57 -82.3705      58 -82.2219      59 -83.6300      60 -81.9626
      61 -83.1466      62 -82.1817      63 -81.9805      64 -82.2083      65 -82.3191
      66 -82.2296      67 -81.1492      68 -82.6064      69 -81.9818      70 -82.8880
      71 -82.0614      72 -82.7380      73 -82.2144      74 -81.6938      75 -82.2062
      76 -82.1572      77 -81.7933      78 -81.0670      79 -81.1776      80 -81.0250
      81 -83.6920      82 -82.4140      83 -83.3546      84 -82.0709      85 -82.4251
      86 -82.8928      87 -82.2538      88 -82.5096      89 -62.6787      90 -62.6432
      91 -62.4872      92 -62.7306      93 -79.3763      94 -79.6518      95 -79.7996
      96 -79.4007      97 -79.8369      98 -56.6628      99 -56.6379     100 -56.6278
     101 -56.6317     102 -88.2133     103 -88.4232     104 -88.2459     105 -88.4893
     106-110.8796     107-110.9997     108-110.9062     109-111.5923     110-110.9185
     111-111.0214     112-110.9299
```

Mn93, 7.2 Å away, lies 2.9 V from the far atoms' median, and its moment has gone from 3.00 to 3.88 μB, so it holds a carrier. So the alignment leaves out F1, F19, F22, F29, F30, F44 and Mn93. Mn96, 4.9 Å away, lies 2.8 V from the far atoms' median, and its moment has gone from 3.00 to 3.87 μB, so it holds a carrier. So the alignment leaves out F63, F66, F73, F88 and Mn96.

The point-charge model gives +0.200 eV for the images. Beyond 4.36 Å the 67 remaining far atoms' potentials differ from the model's by −0.261 V, with a scatter of 0.352 V. So E_corr = 0.200 − (−1)(−0.261) = −0.062 eV.

E_defect − E_perfect = −1017.2339 − (−1004.5352) = −12.699 eV.

With the second sampling of k the same atoms gave this.

```
   1 F= -.10172562E+04 E0= -.10172562E+04  d E =-.263376E-17  mag=    20.0002
```

There the difference is −1017.2562 − (−1004.5480) = −12.708 eV. The error bar is √(0.009² + 0.352² + 0.003²), which is rounded to 0.35 eV.

Against the pure elements, with E_F = 0, E_f = −12.699 + (−0.062) + (−11.880) − (−24.338) + (−1)(−0.301) = 0.00 ± 0.35 eV. It becomes 0.00 + (−11.29) − (−11.72) = 0.43 eV when fixed by the rival phases.

Another start, from the atoms of charge −2, ended at nearly the same energy, in 164 min of wall time on 16 CPU cores.

```
1 F= -.10172158E+04 E0= -.10172158E+04  d E =-.455793E-13  mag=    20.0000
```

##### Charge −2, started with one Sn reduced by two

VASP printed this energy after each step of the relaxation, in eV, and then these last iterations.

```
   1 F= -.10081997E+04 E0= -.10081997E+04  d E =-.294471E-64  mag=    19.0000
   1 F= -.10132700E+04 E0= -.10132700E+04  d E =-.101327E+04  mag=    18.9973
   2 F= -.10135922E+04 E0= -.10135922E+04  d E =-.101359E+04  mag=    20.9944
   3 F= -.10144785E+04 E0= -.10144785E+04  d E =-.101448E+04  mag=    21.0008
   4 F= -.10142573E+04 E0= -.10142565E+04  d E =-.101426E+04  mag=    20.9996
   5 F= -.10150580E+04 E0= -.10150573E+04  d E =-.101506E+04  mag=    20.9992
   6 F= -.10149907E+04 E0= -.10149894E+04  d E =-.101499E+04  mag=    21.0058
   7 F= -.10152181E+04 E0= -.10152172E+04  d E =-.101522E+04  mag=    20.9994
   8 F= -.10152025E+04 E0= -.10152012E+04  d E =-.101520E+04  mag=    21.0006
   9 F= -.10152659E+04 E0= -.10152647E+04  d E =-.101527E+04  mag=    20.9998
  10 F= -.10152387E+04 E0= -.10152376E+04  d E =-.101524E+04  mag=    21.0004
  11 F= -.10153080E+04 E0= -.10153067E+04  d E =-.101531E+04  mag=    21.0002
  12 F= -.10153141E+04 E0= -.10153128E+04  d E =-.101531E+04  mag=    20.9980
  13 F= -.10153218E+04 E0= -.10153206E+04  d E =-.101532E+04  mag=    21.0004
  14 F= -.10153380E+04 E0= -.10153368E+04  d E =-.101534E+04  mag=    21.0003
  15 F= -.10154107E+04 E0= -.10154107E+04  d E =-.101541E+04  mag=    20.9996
  16 F= -.10151516E+04 E0= -.10151516E+04  d E =-.101515E+04  mag=    21.0000
  17 F= -.10154428E+04 E0= -.10154428E+04  d E =-.101544E+04  mag=    20.9999
  18 F= -.10155334E+04 E0= -.10155334E+04  d E =-.101553E+04  mag=    20.9998
  19 F= -.10156749E+04 E0= -.10156749E+04  d E =-.101567E+04  mag=    20.9999
  20 F= -.10155104E+04 E0= -.10155104E+04  d E =-.101551E+04  mag=    20.9997
  21 F= -.10159098E+04 E0= -.10159098E+04  d E =-.101591E+04  mag=    20.9998
  22 F= -.10160230E+04 E0= -.10160230E+04  d E =-.101602E+04  mag=    20.9998
  23 F= -.10160715E+04 E0= -.10160715E+04  d E =-.101607E+04  mag=    21.0000
  24 F= -.10160908E+04 E0= -.10160908E+04  d E =-.101609E+04  mag=    21.0001
  25 F= -.10161007E+04 E0= -.10161007E+04  d E =-.101610E+04  mag=    21.0000
  26 F= -.10161040E+04 E0= -.10161040E+04  d E =-.101610E+04  mag=    21.0001
  27 F= -.10161053E+04 E0= -.10161053E+04  d E =-.101611E+04  mag=    21.0002
  28 F= -.10161070E+04 E0= -.10161070E+04  d E =-.101611E+04  mag=    21.0001
  29 F= -.10161084E+04 E0= -.10161084E+04  d E =-.101611E+04  mag=    20.9999
  30 F= -.10161105E+04 E0= -.10161105E+04  d E =-.101611E+04  mag=    21.0000
  31 F= -.10161103E+04 E0= -.10161103E+04  d E =-.101611E+04  mag=    20.9999
  32 F= -.10161117E+04 E0= -.10161117E+04  d E =-.101611E+04  mag=    21.0001
   1 F= -.10161118E+04 E0= -.10161118E+04  d E =-.535388E-41  mag=    21.0000

       N       E                     dE             d eps       ncg     rms          rms(c)
...
DAV:   5    -0.101611490525E+04   -0.77936E-02   -0.13775E-01  2096   0.829E-01    0.665E-01
DAV:   6    -0.101611518190E+04   -0.27666E-03   -0.10809E-02  2872   0.234E-01    0.563E-01
DAV:   7    -0.101611348568E+04    0.16962E-02   -0.24609E-03  2216   0.184E-01    0.445E-01
DAV:   8    -0.101611230615E+04    0.11795E-02   -0.82017E-03  2600   0.335E-01    0.291E-01
DAV:   9    -0.101611193879E+04    0.36736E-03   -0.14573E-03  1856   0.166E-01    0.145E-01
DAV:  10    -0.101611177485E+04    0.16394E-03   -0.11449E-03  1664   0.117E-01
   1 F= -.10161118E+04 E0= -.10161118E+04  d E =-.535388E-41  mag=    21.0000

  free  energy   TOTEN  =     -1016.11177485 eV
  energy  without entropy=    -1016.11177485  energy(sigma->0) =    -1016.11177485
```

It has 2 electrons more than the nominal charges would give. It started from the atoms of charge −1, with that cation's neighbours pushed out. In 34 steps F fell by 7.91 eV, E0 ended at −1016.1118 eV, and the largest force ended at 0.099 eV/Å. The cell's moment is 21.00 μB, against 22.00 without the defect. The relaxation and the second sampling of k took 164 min of wall time on 16 CPU cores.

Its atoms are F 1 to 88, Ti 89 to 92, Mn 93 to 97, Fe 98 to 101, Zr 102 to 105 and Sn 106 to 112. These are the relaxed atoms nearest to the defect, and any others that moved far, with the moments that VASP found in their spheres.

| Atom | From the defect (Å) | Offset x, y, z (Å) | Moved (Å) | Moment (μB) |
|---|---|---|---|---|
| Sn109 (the defect's) | 0.00 | 0.00 0.00 0.00 | 0.10 | 0.01 |
| F46 | 1.88 | −0.03 0.11 1.88 | 0.24 | 0.00 |
| F72 | 1.97 | 0.18 −1.92 −0.37 | 0.05 | 0.02 |
| F81 | 1.97 | −1.94 −0.15 −0.31 | 0.12 | 0.00 |
| F59 | 1.98 | 1.98 0.16 0.08 | 0.20 | 0.00 |
| F86 | 2.00 | 0.32 0.17 −1.97 | 0.03 | 0.00 |
| F83 | 2.02 | −0.17 1.99 −0.29 | 0.23 | 0.00 |
| F67 | 3.28 | −1.49 −2.02 2.11 | 0.19 | 0.00 |
| F34 | 3.45 | −1.93 1.86 2.16 | 0.08 | 0.00 |
| F45 | 3.62 | 1.95 −2.02 2.29 | 0.20 | −0.03 |
| F56 | 3.66 | 2.09 2.02 2.22 | 0.20 | 0.00 |
| F36 | 3.76 | −2.47 1.49 −2.41 | 0.10 | 0.00 |
| F87 | 3.76 | −1.59 −0.80 −3.32 | 0.07 | 0.00 |
| Ti90 | 3.86 | −3.86 −0.10 0.13 | 0.17 | 0.03 |
| F13 | 4.09 | −0.31 3.76 1.58 | 0.31 | 0.00 |
| F23 | 5.99 | 1.62 5.49 1.74 | 0.60 | 0.00 |
| Sn106 | 7.26 | 6.07 −1.80 3.56 | 0.48 | 0.01 |
| Mn95 | 7.61 | 7.60 −0.15 0.33 | 0.42 | 4.69 |
| F2 | 7.64 | 7.25 −0.64 2.31 | 0.93 | 0.02 |

These pairs are much closer than any of their kind in the perfect crystal: Ti–Sn at 3.86 Å and Ti–Sn at 3.89 Å.

VASP's levels round the last filled one were these, in eV.

```
 spin component 1
 k-point     1 :       0.2300    0.2700   -0.2080
  band No.  band energies     occupation
    456      -0.7234      1.00000
    457      -0.6061      1.00000
    458      -0.5158      1.00000
    459      -0.4126      1.00000
    460      -0.2113      1.00000
    461      -0.1191      1.00000
    462       2.0865      0.00000
    463       2.4149      0.00000
    464       2.4622      0.00000
    465       2.5667      0.00000
    466       2.5779      0.00000
    467       2.7807      0.00000
 spin component 2
 k-point     1 :       0.2300    0.2700   -0.2080
  band No.  band energies     occupation
    435      -1.0918      1.00000
    436      -1.0723      1.00000
    437      -1.0363      1.00000
    438      -0.8804      1.00000
    439      -0.8336      1.00000
    440      -0.8153      1.00000
    441       2.5384      0.00000
    442       2.7628      0.00000
    443       2.8268      0.00000
    444       2.8706      0.00000
    445       2.8814      0.00000
    446       2.9236      0.00000
```

The mean potential at the atoms differs from the perfect cell's so that −0.281 eV is added to each, and the perfect cell's highest filled level, −0.296 eV, is taken away. The shares are from VASP's projections on the atoms.

| Spin | Band | Level (eV) | Filling | Atoms spanned | Largest shares |
|---|---|---|---|---|---|
| up | 461 | −0.10 | 1.00 | 3 | Mn95 54%, F28 14%, Mn94 9% |
| up | 462 | 2.10 | 0.00 | 2.3 | Mn97 63%, F79 15%, Ti89 4% |
| down | 440 | −0.80 | 1.00 | 3.6 | F56 49%, F35 17%, F1 7% |
| down | 441 | 2.55 | 0.00 | 2.2 | Ti92 62%, Ti89 27%, F37 3% |

VASP's potentials at the atoms were these, in eV.

```
       1 -80.9379       2 -81.2348       3 -82.1438       4 -82.7195       5 -82.7663
       6 -82.9278       7 -82.1082       8 -82.4040       9 -82.4735      10 -82.3315
      11 -82.0819      12 -80.5358      13 -82.3962      14 -82.1369      15 -83.2172
      16 -81.9006      17 -82.8862      18 -81.9338      19 -82.0097      20 -82.1593
      21 -82.3339      22 -82.2520      23 -80.7557      24 -82.4938      25 -82.0218
      26 -82.8648      27 -82.1312      28 -81.5781      29 -82.2151      30 -81.6762
      31 -82.1049      32 -82.0317      33 -81.8396      34 -81.1870      35 -80.9882
      36 -81.1446      37 -83.3027      38 -81.1987      39 -82.6936      40 -81.7806
      41 -81.9743      42 -81.2340      43 -82.0987      44 -82.2740      45 -80.9947
      46 -81.5248      47 -82.2862      48 -82.9510      49 -82.6798      50 -83.2899
      51 -82.0818      52 -82.6086      53 -82.6002      54 -82.5357      55 -82.1605
      56 -80.5653      57 -82.2932      58 -82.1335      59 -83.6802      60 -81.9795
      61 -83.2159      62 -82.2347      63 -82.0552      64 -82.2736      65 -82.3354
      66 -81.9406      67 -81.2187      68 -82.6825      69 -81.8443      70 -82.8835
      71 -81.9826      72 -82.7576      73 -82.2889      74 -81.6797      75 -82.2484
      76 -82.1802      77 -81.8812      78 -81.3740      79 -81.2405      80 -80.9653
      81 -83.6240      82 -82.5006      83 -83.2632      84 -81.9808      85 -82.3802
      86 -82.9171      87 -82.3176      88 -82.4594      89 -62.6321      90 -62.5484
      91 -62.3704      92 -62.7652      93 -79.4254      94 -79.5332      95 -76.8646
      96 -79.5089      97 -79.9220      98 -56.3153      99 -56.5656     100 -56.6554
     101 -56.6662     102 -88.2910     103 -88.1711     104 -88.1760     105 -88.4734
     106-110.8954     107-111.1436     108-110.9212     109-111.6323     110-110.9934
     111-111.0756     112-110.9628
```

Mn93, 7.1 Å away, lies 2.8 V from the far atoms' median, and its moment has gone from 3.00 to 3.87 μB, so it holds a carrier. So the alignment leaves out F1, F19, F22, F29, F30, F44 and Mn93. Mn96, 4.9 Å away, lies 2.6 V from the far atoms' median, and its moment has gone from 3.00 to 3.88 μB, so it holds a carrier. So the alignment leaves out F63, F66, F73, F88 and Mn96. Mn95, 7.6 Å away, lies 2.5 V from the far atoms' median, and its moment has gone from 3.87 to 4.69 μB, so it holds a carrier. So the alignment leaves out F2, F15, F28, F37, F39, F42 and Mn95. F46, 1.9 Å away, lies 1.7 V from the far atoms' median. So the alignment leaves out F52 and F55. F86, 2.0 Å away, lies 1.7 V from the far atoms' median. So the alignment leaves out F65.

The point-charge model gives +0.799 eV for the images. Beyond 4.36 Å the 57 remaining far atoms' potentials differ from the model's by −0.453 V, with a scatter of 0.392 V. So E_corr = 0.799 − (−2)(−0.453) = −0.107 eV.

E_defect − E_perfect = −1016.1118 − (−1004.5352) = −11.577 eV.

With the second sampling of k the same atoms gave this.

```
   1 F= -.10161326E+04 E0= -.10161326E+04  d E =-.252046E-12  mag=    21.0000
```

There the difference is −1016.1326 − (−1004.5480) = −11.585 eV. The error bar is √(0.008² + 0.784² + 0.002²), which is rounded to 0.79 eV.

Against the pure elements, with E_F = 0, E_f = −11.577 + (−0.107) + (−11.880) − (−24.338) + (−2)(−0.301) = 1.38 ± 0.79 eV. It becomes 1.38 + (−11.29) − (−11.72) = 1.81 eV when fixed by the rival phases.

Another start, from the atoms of charge −1, ended at nearly the same energy, in 138 min of wall time on 16 CPU cores.

```
1 F= -.10161295E+04 E0= -.10161295E+04  d E =-.243548E-34  mag=    21.0000
```

##### Its transition levels

Its lowest states cross where E_F = (−0.30 − (−0.31))/1 = 0.01 eV, from +1 to 0 and E_F = (0.00 − (−0.30))/1 = 0.30 eV, from 0 to −1.

#### The Sn-on-Fe antisite, on site Fe1

##### Charge +2

VASP printed this energy after each step of the relaxation, in eV, and then these last iterations.

```
   1 F= -.10169895E+04 E0= -.10169895E+04  d E =-.831415E-12  mag=    26.0005
   1 F= -.10172396E+04 E0= -.10172396E+04  d E =-.101724E+04  mag=    25.9968
   2 F= -.10177317E+04 E0= -.10177317E+04  d E =-.101773E+04  mag=    26.0015
   3 F= -.10177672E+04 E0= -.10177672E+04  d E =-.101777E+04  mag=    26.0004
   4 F= -.10177976E+04 E0= -.10177976E+04  d E =-.101780E+04  mag=    25.9989
   5 F= -.10177984E+04 E0= -.10177984E+04  d E =-.101780E+04  mag=    25.9988
   6 F= -.10178014E+04 E0= -.10178014E+04  d E =-.101780E+04  mag=    25.9985
   7 F= -.10178002E+04 E0= -.10178002E+04  d E =-.101780E+04  mag=    26.0003
   8 F= -.10178022E+04 E0= -.10178022E+04  d E =-.101780E+04  mag=    26.0005
   9 F= -.10178022E+04 E0= -.10178022E+04  d E =-.101780E+04  mag=    25.9993
  10 F= -.10178036E+04 E0= -.10178036E+04  d E =-.101780E+04  mag=    25.9999
  11 F= -.10178015E+04 E0= -.10178015E+04  d E =-.101780E+04  mag=    26.0014
  12 F= -.10178034E+04 E0= -.10178034E+04  d E =-.101780E+04  mag=    26.0002
   1 F= -.10178026E+04 E0= -.10178026E+04  d E =-.305457E-18  mag=    26.0000

       N       E                     dE             d eps       ncg     rms          rms(c)
...
DAV:   7    -0.101780562494E+04    0.30808E-02   -0.57754E-03  2096   0.209E-01    0.318E-01
DAV:   8    -0.101780386284E+04    0.17621E-02   -0.47770E-03  2160   0.236E-01    0.197E-01
DAV:   9    -0.101780353166E+04    0.33117E-03   -0.17519E-03  1888   0.125E-01    0.164E-01
DAV:  10    -0.101780314625E+04    0.38541E-03   -0.75769E-04  1440   0.116E-01    0.122E-01
DAV:  11    -0.101780272319E+04    0.42306E-03   -0.57139E-04  1256   0.152E-01    0.742E-02
DAV:  12    -0.101780258061E+04    0.14258E-03   -0.10368E-03  1536   0.105E-01
   1 F= -.10178026E+04 E0= -.10178026E+04  d E =-.305457E-18  mag=    26.0000

  free  energy   TOTEN  =     -1017.80258061 eV
  energy  without entropy=    -1017.80258061  energy(sigma->0) =    -1017.80258061
```

It started from the perfect crystal's positions, slightly shaken. In 14 steps F fell by 0.81 eV, E0 ended at −1017.8026 eV, and the largest force ended at 0.213 eV/Å. The cell's moment is 26.00 μB, against 22.00 without the defect. The relaxation and the second sampling of k took 75 min of wall time on 16 CPU cores.

Its atoms are F 1 to 88, Ti 89 to 92, Mn 93 to 98, Fe 99 to 101, Zr 102 to 105 and Sn 106 to 112. These are the relaxed atoms nearest to the defect, and any others that moved far, with the moments that VASP found in their spheres.

| Atom | From the defect (Å) | Offset x, y, z (Å) | Moved (Å) | Moment (μB) |
|---|---|---|---|---|
| Sn109 (the defect's) | 0.00 | 0.00 0.00 0.00 | 0.04 | 0.01 |
| F25 | 1.95 | −0.33 1.91 −0.23 | 0.11 | 0.00 |
| F14 | 1.97 | 0.34 −1.91 0.32 | 0.11 | 0.00 |
| F7 | 1.97 | −1.93 −0.36 0.08 | 0.11 | 0.04 |
| F47 | 1.97 | 0.09 0.19 1.96 | 0.05 | 0.00 |
| F76 | 1.98 | 1.93 0.29 −0.33 | 0.09 | 0.04 |
| F82 | 2.03 | −0.18 −0.24 −2.00 | 0.04 | 0.00 |
| F87 | 3.50 | 1.91 2.89 0.51 | 0.07 | 0.00 |
| F16 | 3.61 | −1.70 −3.06 −0.88 | 0.07 | 0.00 |
| F18 | 3.71 | 0.72 −3.10 −1.91 | 0.03 | 0.00 |
| F31 | 3.82 | −3.38 1.77 0.21 | 0.07 | 0.07 |
| Fe100 | 3.89 | −3.88 −0.05 −0.09 | 0.08 | 4.53 |
| Fe101 | 3.90 | 3.90 0.01 −0.07 | 0.08 | 4.53 |
| F9 | 3.92 | −0.34 3.32 2.06 | 0.05 | 0.00 |

VASP's levels round the last filled one were these, in eV.

```
 spin component 1
 k-point     1 :       0.2300    0.2700   -0.2080
  band No.  band energies     occupation
    459      -1.0014      1.00000
    460      -0.9011      1.00000
    461      -0.8818      1.00000
    462      -0.8090      1.00000
    463      -0.7781      1.00000
    464      -0.4731      1.00000
    465      -0.1500      0.00000
    466       0.8858      0.00000
    467       0.9219      0.00000
    468       1.5867      0.00000
    469       1.6254      0.00000
    470       1.8258      0.00000
 spin component 2
 k-point     1 :       0.2300    0.2700   -0.2080
  band No.  band energies     occupation
    433      -1.1659      1.00000
    434      -1.1527      1.00000
    435      -1.1241      1.00000
    436      -1.0718      1.00000
    437      -0.9816      1.00000
    438      -0.9188      1.00000
    439       2.7101      0.00000
    440       2.7446      0.00000
    441       2.7640      0.00000
    442       2.7761      0.00000
    443       2.8127      0.00000
    444       2.8348      0.00000
```

The mean potential at the atoms differs from the perfect cell's so that −0.051 eV is added to each, and the perfect cell's highest filled level, −0.296 eV, is taken away. The shares are from VASP's projections on the atoms.

| Spin | Band | Level (eV) | Filling | Atoms spanned | Largest shares |
|---|---|---|---|---|---|
| up | 464 | −0.23 | 1.00 | 10.4 | Mn98 16%, Mn94 15%, Mn95 12% |
| up | 465 | 0.10 | 0.00 | 10.4 | Mn98 16%, Mn94 14%, Mn95 13% |
| down | 438 | −0.67 | 1.00 | 1.9 | F56 73%, F35 8%, F46 7% |
| down | 439 | 2.96 | 0.00 | 4.7 | Fe100 40%, Mn93 18%, Mn96 12% |

The defect, or an ion beside it, has taken one or more electrons from the host, each of which leaves a hole. The orbital that holds the hole, or part of it, spans 10.4 atoms and lies near the valence band's edge, so the hole has gone to the band. From this start the defect doesn't localise that carrier, so this isn't counted as a charge state of its own. The carrier is taken as free, which leaves out any weaker binding.

##### Charge +1

VASP printed this energy after each step of the relaxation, in eV, and then these last iterations.

```
   1 F= -.10157010E+04 E0= -.10157010E+04  d E =-.150719E-66  mag=    26.9993
   1 F= -.10169316E+04 E0= -.10169316E+04  d E =-.101693E+04  mag=    26.9995
   2 F= -.10175641E+04 E0= -.10175641E+04  d E =-.101756E+04  mag=    26.9997
   3 F= -.10176962E+04 E0= -.10176962E+04  d E =-.101770E+04  mag=    27.0004
   4 F= -.10179135E+04 E0= -.10179135E+04  d E =-.101791E+04  mag=    27.0001
   5 F= -.10179193E+04 E0= -.10179193E+04  d E =-.101792E+04  mag=    27.0000
   6 F= -.10179460E+04 E0= -.10179460E+04  d E =-.101795E+04  mag=    26.9995
   7 F= -.10179457E+04 E0= -.10179457E+04  d E =-.101795E+04  mag=    26.9998
   8 F= -.10179480E+04 E0= -.10179480E+04  d E =-.101795E+04  mag=    27.0001
   9 F= -.10179471E+04 E0= -.10179471E+04  d E =-.101795E+04  mag=    27.0004
  10 F= -.10179482E+04 E0= -.10179482E+04  d E =-.101795E+04  mag=    27.0003
  11 F= -.10179476E+04 E0= -.10179476E+04  d E =-.101795E+04  mag=    26.9998
  12 F= -.10179485E+04 E0= -.10179485E+04  d E =-.101795E+04  mag=    26.9996
  13 F= -.10179467E+04 E0= -.10179467E+04  d E =-.101795E+04  mag=    27.0000
   1 F= -.10179487E+04 E0= -.10179487E+04  d E =-.234503E-60  mag=    27.0000

       N       E                     dE             d eps       ncg     rms          rms(c)
...
DAV:   3    -0.101797743139E+04    0.17528E-01   -0.14401E-02  2424   0.378E-01    0.965E-01
DAV:   4    -0.101794954774E+04    0.27884E-01   -0.50569E-02  2216   0.857E-01    0.347E-01
DAV:   5    -0.101794991928E+04   -0.37154E-03   -0.31522E-02  2328   0.390E-01    0.295E-01
DAV:   6    -0.101794967772E+04    0.24157E-03   -0.28900E-03  2264   0.117E-01    0.252E-01
DAV:   7    -0.101794888603E+04    0.79168E-03   -0.23579E-03  2016   0.141E-01    0.127E-01
DAV:   8    -0.101794871066E+04    0.17537E-03   -0.11750E-03  1768   0.962E-02
   1 F= -.10179487E+04 E0= -.10179487E+04  d E =-.234503E-60  mag=    27.0000

  free  energy   TOTEN  =     -1017.94871066 eV
  energy  without entropy=    -1017.94871066  energy(sigma->0) =    -1017.94871066
```

It has 1 electron more than the nominal charges would give. It started from the perfect crystal's positions, with the bonds round one or two ions bent to hold the extra charge, slightly shaken. In 15 steps F fell by 2.25 eV, E0 ended at −1017.9487 eV, and the largest force ended at 0.053 eV/Å. The cell's moment is 27.00 μB, against 22.00 without the defect. The relaxation and the second sampling of k took 57 min of wall time on 16 CPU cores.

Its atoms are F 1 to 88, Ti 89 to 92, Mn 93 to 98, Fe 99 to 101, Zr 102 to 105 and Sn 106 to 112. These are the relaxed atoms nearest to the defect, and any others that moved far, with the moments that VASP found in their spheres.

| Atom | From the defect (Å) | Offset x, y, z (Å) | Moved (Å) | Moment (μB) |
|---|---|---|---|---|
| Sn109 (the defect's) | 0.00 | 0.00 0.00 0.00 | 0.04 | 0.01 |
| F25 | 1.95 | −0.34 1.91 −0.26 | 0.14 | 0.00 |
| F47 | 1.95 | 0.12 0.22 1.94 | 0.07 | 0.00 |
| F14 | 1.97 | 0.34 −1.91 0.32 | 0.10 | 0.00 |
| F7 | 1.97 | −1.94 −0.36 0.08 | 0.10 | 0.04 |
| F76 | 1.98 | 1.93 0.29 −0.36 | 0.12 | 0.04 |
| F82 | 2.03 | −0.18 −0.24 −2.01 | 0.05 | 0.00 |
| F87 | 3.48 | 1.90 2.87 0.51 | 0.07 | 0.00 |
| F16 | 3.63 | −1.70 −3.08 −0.88 | 0.07 | 0.00 |
| F18 | 3.71 | 0.71 −3.11 −1.90 | 0.03 | 0.00 |
| F31 | 3.83 | −3.39 1.76 0.22 | 0.06 | 0.07 |
| Fe101 | 3.89 | 3.89 0.00 −0.05 | 0.07 | 4.52 |
| Fe100 | 3.90 | −3.89 −0.07 −0.07 | 0.09 | 4.52 |
| F54 | 3.90 | 3.46 −0.28 1.78 | 0.06 | 0.07 |

VASP's levels round the last filled one were these, in eV.

```
 spin component 1
 k-point     1 :       0.2300    0.2700   -0.2080
  band No.  band energies     occupation
    460      -0.6771      1.00000
    461      -0.6301      1.00000
    462      -0.6082      1.00000
    463      -0.5843      1.00000
    464      -0.4030      1.00000
    465      -0.1317      1.00000
    466       0.7835      0.00000
    467       0.8127      0.00000
    468       1.5131      0.00000
    469       1.5315      0.00000
    470       2.2888      0.00000
    471       2.3804      0.00000
 spin component 2
 k-point     1 :       0.2300    0.2700   -0.2080
  band No.  band energies     occupation
    433      -1.1250      1.00000
    434      -1.1043      1.00000
    435      -0.9989      1.00000
    436      -0.9571      1.00000
    437      -0.9152      1.00000
    438      -0.8800      1.00000
    439       2.6311      0.00000
    440       2.6858      0.00000
    441       2.7213      0.00000
    442       2.7622      0.00000
    443       2.7796      0.00000
    444       2.7960      0.00000
```

The mean potential at the atoms differs from the perfect cell's so that −0.111 eV is added to each, and the perfect cell's highest filled level, −0.296 eV, is taken away. The shares are from VASP's projections on the atoms.

| Spin | Band | Level (eV) | Filling | Atoms spanned | Largest shares |
|---|---|---|---|---|---|
| up | 465 | 0.05 | 1.00 | 11.4 | Mn94 15%, Mn95 14%, Mn98 12% |
| up | 466 | 0.97 | 0.00 | 3.9 | Mn96 46%, Mn93 19%, F66 5% |
| down | 438 | −0.69 | 1.00 | 4.9 | F35 36%, F56 24%, F28 8% |
| down | 439 | 2.82 | 0.00 | 7.3 | Mn93 23%, Mn96 23%, Fe100 11% |

VASP's potentials at the atoms were these, in eV.

```
       1 -82.0932       2 -80.8792       3 -81.9628       4 -82.4499       5 -82.7767
       6 -82.4826       7 -82.9968       8 -83.0239       9 -82.1213      10 -82.3362
      11 -82.2546      12 -80.7875      13 -81.9679      14 -83.0454      15 -82.4536
      16 -81.9260      17 -82.4148      18 -82.3398      19 -82.9193      20 -82.2348
      21 -82.2492      22 -83.4938      23 -81.3856      24 -82.1044      25 -82.7839
      26 -82.3429      27 -82.3482      28 -81.2892      29 -82.6910      30 -82.7295
      31 -82.4149      32 -82.4471      33 -82.0770      34 -81.2064      35 -80.7958
      36 -81.0524      37 -82.4242      38 -82.7008      39 -82.3779      40 -82.3218
      41 -82.8072      42 -82.3070      43 -82.1624      44 -83.5831      45 -82.1170
      46 -80.8976      47 -82.7112      48 -82.3255      49 -82.6890      50 -82.4111
      51 -82.4298      52 -83.2026      53 -82.0410      54 -82.3585      55 -82.2435
      56 -80.7311      57 -82.3464      58 -82.1150      59 -82.3915      60 -81.8802
      61 -82.3522      62 -82.1979      63 -82.9729      64 -82.4029      65 -82.1012
      66 -83.4346      67 -81.6419      68 -82.0384      69 -81.8604      70 -82.4908
      71 -82.2830      72 -81.3411      73 -82.6908      74 -82.7438      75 -82.2675
      76 -83.0722      77 -82.0028      78 -81.1826      79 -80.8664      80 -80.8367
      81 -82.4625      82 -83.5620      83 -82.2966      84 -82.2504      85 -82.9086
      86 -82.2173      87 -82.2147      88 -83.7286      89 -62.0109      90 -62.1375
      91 -62.1694      92 -62.0751      93 -82.2622      94 -79.3241      95 -79.4805
      96 -82.2712      97 -79.3994      98 -79.4846      99 -56.5914     100 -56.8151
     101 -56.8293     102 -88.2064     103 -88.5335     104 -88.0821     105 -88.4214
     106-111.5445     107-111.3216     108-111.2285     109-111.7777     110-111.8428
     111-111.2696     112-111.1587
```

The point-charge model gives +0.200 eV for the images. Beyond 4.36 Å the 83 far atoms' potentials differ from the model's by −0.109 V, with a scatter of 0.077 V. So E_corr = 0.200 − (+1)(−0.109) = +0.309 eV.

E_defect − E_perfect = −1017.9487 − (−1004.5352) = −13.413 eV.

With the second sampling of k the same atoms gave this.

```
   1 F= -.10179600E+04 E0= -.10179600E+04  d E =-.136483E-11  mag=    26.9997
```

There the difference is −1017.9600 − (−1004.5480) = −13.412 eV. The error bar is √(0.002² + 0.077² + 0.002²), which is rounded to 0.08 eV.

Against the pure elements, with E_F = 0, E_f = −13.413 + (0.309) + (−11.381) − (−24.338) + (+1)(−0.301) = −0.45 ± 0.08 eV. It becomes −0.45 + (−10.96) − (−11.72) = 0.32 eV when fixed by the rival phases.

##### Charge 0, started with one Sn reduced by two

VASP printed this energy after each step of the relaxation, in eV, and then these last iterations.

```
   1 F= -.10106462E+04 E0= -.10106462E+04  d E =-.191906E-18  mag=    25.9998
   1 F= -.10154071E+04 E0= -.10154067E+04  d E =-.101541E+04  mag=    28.0006
   2 F= -.10164306E+04 E0= -.10164260E+04  d E =-.101643E+04  mag=    28.0002
   3 F= -.10168970E+04 E0= -.10168918E+04  d E =-.101690E+04  mag=    28.0004
   4 F= -.10166174E+04 E0= -.10166125E+04  d E =-.101662E+04  mag=    28.0005
   5 F= -.10176009E+04 E0= -.10175960E+04  d E =-.101760E+04  mag=    28.0001
   6 F= -.10174787E+04 E0= -.10174786E+04  d E =-.101748E+04  mag=    27.9998
   7 F= -.10178061E+04 E0= -.10178061E+04  d E =-.101781E+04  mag=    28.0001
   8 F= -.10172580E+04 E0= -.10172580E+04  d E =-.101726E+04  mag=    28.0009
   9 F= -.10179352E+04 E0= -.10179352E+04  d E =-.101794E+04  mag=    28.0008
  10 F= -.10179190E+04 E0= -.10179190E+04  d E =-.101792E+04  mag=    28.0003
  11 F= -.10179350E+04 E0= -.10179350E+04  d E =-.101794E+04  mag=    28.0001
  12 F= -.10179848E+04 E0= -.10179848E+04  d E =-.101798E+04  mag=    28.0000
  13 F= -.10180203E+04 E0= -.10180203E+04  d E =-.101802E+04  mag=    27.9998
  14 F= -.10180234E+04 E0= -.10180234E+04  d E =-.101802E+04  mag=    28.0000
  15 F= -.10180264E+04 E0= -.10180264E+04  d E =-.101803E+04  mag=    28.0000
  16 F= -.10180273E+04 E0= -.10180273E+04  d E =-.101803E+04  mag=    28.0000
  17 F= -.10180283E+04 E0= -.10180283E+04  d E =-.101803E+04  mag=    28.0001
  18 F= -.10180283E+04 E0= -.10180283E+04  d E =-.101803E+04  mag=    28.0000
   1 F= -.10180284E+04 E0= -.10180284E+04  d E =-.484645E-70  mag=    28.0000

       N       E                     dE             d eps       ncg     rms          rms(c)
...
DAV:   8    -0.101803049678E+04    0.14336E-02   -0.32240E-03  2336   0.173E-01    0.131E-01
DAV:   9    -0.101802940103E+04    0.10957E-02   -0.12071E-03  1760   0.198E-01    0.862E-02
DAV:  10    -0.101802900782E+04    0.39322E-03   -0.16296E-03  1848   0.135E-01    0.725E-02
DAV:  11    -0.101802869079E+04    0.31702E-03   -0.16813E-04  1040   0.878E-02    0.454E-02
DAV:  12    -0.101802843291E+04    0.25789E-03   -0.32993E-04  1136   0.112E-01    0.424E-02
DAV:  13    -0.101802843379E+04   -0.88011E-06   -0.93768E-04  1456   0.782E-02
   1 F= -.10180284E+04 E0= -.10180284E+04  d E =-.484645E-70  mag=    28.0000

  free  energy   TOTEN  =     -1018.02843379 eV
  energy  without entropy=    -1018.02843379  energy(sigma->0) =    -1018.02843379
```

It has 2 electrons more than the nominal charges would give. It started from the atoms of charge +1, with that cation's neighbours pushed out. In 20 steps F fell by 7.38 eV, E0 ended at −1018.0284 eV, and the largest force ended at 0.069 eV/Å. The cell's moment is 28.00 μB, against 22.00 without the defect. The relaxation and the second sampling of k took 88 min of wall time on 16 CPU cores.

Its atoms are F 1 to 88, Ti 89 to 92, Mn 93 to 98, Fe 99 to 101, Zr 102 to 105 and Sn 106 to 112. These are the relaxed atoms nearest to the defect, and any others that moved far, with the moments that VASP found in their spheres.

| Atom | From the defect (Å) | Offset x, y, z (Å) | Moved (Å) | Moment (μB) |
|---|---|---|---|---|
| Sn109 (the defect's) | 0.00 | 0.00 0.00 0.00 | 0.06 | 0.01 |
| F25 | 1.96 | −0.33 1.91 −0.24 | 0.12 | 0.00 |
| F47 | 1.96 | 0.14 0.21 1.94 | 0.06 | 0.00 |
| F7 | 1.97 | −1.93 −0.35 0.10 | 0.11 | 0.04 |
| F14 | 1.97 | 0.36 −1.91 0.30 | 0.13 | 0.00 |
| F76 | 1.99 | 1.93 0.32 −0.33 | 0.11 | 0.04 |
| F82 | 2.00 | −0.11 −0.27 −1.98 | 0.10 | 0.00 |
| F87 | 3.49 | 1.90 2.89 0.51 | 0.08 | 0.00 |
| F16 | 3.59 | −1.70 −3.05 −0.86 | 0.08 | 0.00 |
| F18 | 3.76 | 0.74 −3.15 −1.92 | 0.08 | 0.00 |
| F31 | 3.83 | −3.39 1.78 0.24 | 0.08 | 0.07 |
| F54 | 3.88 | 3.43 −0.27 1.80 | 0.08 | 0.07 |
| Fe101 | 3.88 | 3.88 0.02 −0.03 | 0.07 | 4.52 |
| Fe100 | 3.90 | −3.90 −0.05 −0.12 | 0.11 | 4.53 |

VASP's levels round the last filled one were these, in eV.

```
 spin component 1
 k-point     1 :       0.2300    0.2700   -0.2080
  band No.  band energies     occupation
    461      -0.6447      1.00000
    462      -0.5622      1.00000
    463      -0.5302      1.00000
    464      -0.4860      1.00000
    465      -0.3732      1.00000
    466      -0.2315      1.00000
    467       0.9103      0.00000
    468       1.5458      0.00000
    469       2.1963      0.00000
    470       2.2979      0.00000
    471       2.5557      0.00000
    472       2.6079      0.00000
 spin component 2
 k-point     1 :       0.2300    0.2700   -0.2080
  band No.  band energies     occupation
    433      -1.0565      1.00000
    434      -1.0201      1.00000
    435      -1.0053      1.00000
    436      -0.9020      1.00000
    437      -0.8107      1.00000
    438      -0.7621      1.00000
    439       2.6295      0.00000
    440       2.6965      0.00000
    441       2.7218      0.00000
    442       2.7806      0.00000
    443       2.8223      0.00000
    444       2.8524      0.00000
```

The mean potential at the atoms differs from the perfect cell's so that −0.175 eV is added to each, and the perfect cell's highest filled level, −0.296 eV, is taken away. The shares are from VASP's projections on the atoms.

| Spin | Band | Level (eV) | Filling | Atoms spanned | Largest shares |
|---|---|---|---|---|---|
| up | 466 | −0.11 | 1.00 | 12.3 | Mn94 15%, Mn95 13%, F28 10% |
| up | 467 | 1.03 | 0.00 | 2.2 | Mn96 66%, F66 8%, F88 7% |
| down | 438 | −0.64 | 1.00 | 4.9 | F12 39%, F35 17%, F1 13% |
| down | 439 | 2.75 | 0.00 | 1.3 | Fe101 88%, Mn96 5% |

E_defect − E_perfect = −1018.0284 − (−1004.5352) = −13.493 eV.

With the second sampling of k the same atoms gave this.

```
   1 F= -.10180444E+04 E0= -.10180444E+04  d E =-.244506E-13  mag=    28.0001
```

There the difference is −1018.0444 − (−1004.5480) = −13.496 eV. The error bar is √(0.003² + 0.001²), which is rounded to 0.01 eV.

Against the pure elements, with E_F = 0, E_f = −13.493 + (−11.381) − (−24.338) = −0.54 ± 0.01 eV. It becomes −0.54 + (−10.96) − (−11.72) = 0.23 eV when fixed by the rival phases.

##### Its transition levels

Of these states, that at 0 is lowest for every Fermi level in the gap. This leaves out charge −1, for which no run reached a usable energy, and which could add a level.

#### The F vacancy, on site F40

##### Charge +1

VASP printed this energy after each step of the relaxation, in eV, and then these last iterations.

```
   1 F= -.99810730E+03 E0= -.99810730E+03  d E =-.296249E-12  mag=    22.0035
   1 F= -.99972128E+03 E0= -.99972128E+03  d E =-.999721E+03  mag=    22.0000
   2 F= -.10002881E+04 E0= -.10002881E+04  d E =-.100029E+04  mag=    22.0000
   3 F= -.10005258E+04 E0= -.10005258E+04  d E =-.100053E+04  mag=    22.0000
   4 F= -.10006323E+04 E0= -.10006323E+04  d E =-.100063E+04  mag=    22.0000
   5 F= -.10006948E+04 E0= -.10006948E+04  d E =-.100069E+04  mag=    22.0000
   6 F= -.10007361E+04 E0= -.10007361E+04  d E =-.100074E+04  mag=    22.0000
   7 F= -.10007617E+04 E0= -.10007617E+04  d E =-.100076E+04  mag=    22.0000
   8 F= -.10007895E+04 E0= -.10007895E+04  d E =-.100079E+04  mag=    22.0000
   9 F= -.10008311E+04 E0= -.10008311E+04  d E =-.100083E+04  mag=    22.0000
  10 F= -.10008254E+04 E0= -.10008254E+04  d E =-.100083E+04  mag=    22.0000
  11 F= -.10008992E+04 E0= -.10008992E+04  d E =-.100090E+04  mag=    22.0000
  12 F= -.10009264E+04 E0= -.10009264E+04  d E =-.100093E+04  mag=    22.0000
  13 F= -.10009516E+04 E0= -.10009516E+04  d E =-.100095E+04  mag=    22.0000
  14 F= -.10009555E+04 E0= -.10009555E+04  d E =-.100096E+04  mag=    22.0000
  15 F= -.10009632E+04 E0= -.10009632E+04  d E =-.100096E+04  mag=    22.0000
  16 F= -.10009630E+04 E0= -.10009630E+04  d E =-.100096E+04  mag=    22.0000
  17 F= -.10009649E+04 E0= -.10009649E+04  d E =-.100096E+04  mag=    22.0000
  18 F= -.10009670E+04 E0= -.10009670E+04  d E =-.100097E+04  mag=    22.0000
  19 F= -.10009678E+04 E0= -.10009678E+04  d E =-.100097E+04  mag=    22.0000
  20 F= -.10009683E+04 E0= -.10009683E+04  d E =-.100097E+04  mag=    22.0000
  21 F= -.10009683E+04 E0= -.10009683E+04  d E =-.100097E+04  mag=    22.0000
  22 F= -.10009697E+04 E0= -.10009697E+04  d E =-.100097E+04  mag=    22.0000
  23 F= -.10009707E+04 E0= -.10009707E+04  d E =-.100097E+04  mag=    22.0000
  24 F= -.10009720E+04 E0= -.10009720E+04  d E =-.100097E+04  mag=    22.0000
  25 F= -.10009683E+04 E0= -.10009683E+04  d E =-.100097E+04  mag=    22.0000
   1 F= -.10009684E+04 E0= -.10009684E+04  d E =-.884158E-16  mag=    22.0000

       N       E                     dE             d eps       ncg     rms          rms(c)
DAV:   1    -0.100096845448E+04   -0.10010E+04   -0.21560E-03  2376   0.359E-01    0.755E-02
DAV:   2    -0.100096850911E+04   -0.54627E-04   -0.13862E-03  1736   0.820E-02    0.880E-02
DAV:   3    -0.100096848792E+04    0.21188E-04   -0.10238E-04   984   0.306E-02    0.633E-02
DAV:   4    -0.100096843749E+04    0.50434E-04   -0.88942E-05   976   0.384E-02
   1 F= -.10009684E+04 E0= -.10009684E+04  d E =-.884158E-16  mag=    22.0000

  free  energy   TOTEN  =     -1000.96843749 eV
  energy  without entropy=    -1000.96843749  energy(sigma->0) =    -1000.96843749
```

At this charge every ion could keep its nominal one. It started from the perfect crystal's positions, slightly shaken. In 27 steps F fell by 2.86 eV, E0 ended at −1000.9684 eV, and the largest force ended at 0.211 eV/Å. The cell's moment is 22.00 μB, against 22.00 without the defect. The relaxation and the second sampling of k took 96 min of wall time on 16 CPU cores.

Its atoms are F 1 to 87, Ti 88 to 91, Mn 92 to 97, Fe 98 to 101, Zr 102 to 105 and Sn 106 to 111. These are the relaxed atoms nearest to the defect, and any others that moved far, with the moments that VASP found in their spheres.

| Atom | From the defect (Å) | Offset x, y, z (Å) | Moved (Å) | Moment (μB) |
|---|---|---|---|---|
| F62 | 1.25 | 0.83 0.94 −0.03 | 1.13 | 0.00 |
| F74 | 2.13 | 0.12 −1.05 −1.84 | 0.36 | −0.01 |
| F60 | 2.17 | −1.37 1.50 0.76 | 0.58 | 0.00 |
| F75 | 2.22 | 0.81 −0.83 1.90 | 0.28 | 0.07 |
| Sn111 | 2.32 | 0.62 1.01 −1.99 | 0.27 | 0.00 |
| Zr105 | 2.40 | 0.23 1.19 2.07 | 0.33 | 0.00 |
| F55 | 2.57 | −1.45 1.01 −1.86 | 0.06 | 0.00 |
| F73 | 2.83 | 0.73 −2.74 −0.04 | 0.21 | 0.05 |
| F86 | 2.96 | −1.40 −0.08 2.61 | 0.30 | 0.00 |
| F71 | 3.06 | 2.40 −0.07 −1.89 | 0.44 | 0.00 |
| F65 | 3.37 | 2.34 1.30 2.05 | 0.15 | 0.00 |
| Fe101 | 3.38 | 0.54 −2.73 1.91 | 0.06 | 4.52 |
| F76 | 3.38 | −1.38 −2.62 1.64 | 0.15 | 0.00 |
| F41 | 3.43 | 0.02 3.00 −1.66 | 0.28 | 0.00 |
| F58 | 3.71 | 0.62 3.20 1.77 | 0.42 | −0.05 |
| F36 | 4.02 | −1.46 2.23 3.01 | 0.80 | 0.00 |
| F64 | 5.00 | 0.38 −4.66 1.79 | 0.34 | 0.06 |

VASP's levels round the last filled one were these, in eV.

```
 spin component 1
 k-point     1 :       0.2300    0.2700   -0.2080
  band No.  band energies     occupation
    451      -0.9066      1.00000
    452      -0.8451      1.00000
    453      -0.7858      1.00000
    454      -0.7190      1.00000
    455      -0.6061      1.00000
    456      -0.2939      1.00000
    457       0.3851      0.00000
    458       0.7006      0.00000
    459       1.0704      0.00000
    460       1.4426      0.00000
    461       2.0170      0.00000
    462       2.2296      0.00000
 spin component 2
 k-point     1 :       0.2300    0.2700   -0.2080
  band No.  band energies     occupation
    429      -1.3423      1.00000
    430      -1.2410      1.00000
    431      -1.2317      1.00000
    432      -1.1691      1.00000
    433      -1.1197      1.00000
    434      -1.0328      1.00000
    435       2.3997      0.00000
    436       2.5253      0.00000
    437       2.5432      0.00000
    438       2.5630      0.00000
    439       2.6706      0.00000
    440       2.6878      0.00000
```

The mean potential at the atoms differs from the perfect cell's so that +0.056 eV is added to each, and the perfect cell's highest filled level, −0.296 eV, is taken away. The shares are from VASP's projections on the atoms.

| Spin | Band | Level (eV) | Filling | Atoms spanned | Largest shares |
|---|---|---|---|---|---|
| up | 456 | 0.06 | 1.00 | 10.2 | Mn93 18%, Mn94 17%, F28 12% |
| up | 457 | 0.74 | 0.00 | 2.2 | Mn95 66%, F66 6%, F63 6% |
| down | 434 | −0.68 | 1.00 | 3.5 | F35 48%, F78 17%, F2 11% |
| down | 435 | 2.75 | 0.00 | 2.1 | Mn95 69%, Sn106 4%, Sn109 3% |

VASP's potentials at the atoms were these, in eV.

```
       1 -82.1656       2 -81.0034       3 -82.2641       4 -82.5422       5 -83.0649
       6 -82.6623       7 -82.2748       8 -83.1087       9 -82.7192      10 -82.3514
      11 -82.4737      12 -80.9059      13 -82.2228      14 -82.3783      15 -82.6090
      16 -81.8081      17 -82.6113      18 -82.3643      19 -83.1522      20 -82.2423
      21 -82.1439      22 -83.6148      23 -81.7427      24 -82.4345      25 -82.5286
      26 -82.5857      27 -82.4820      28 -81.4307      29 -82.7087      30 -82.8558
      31 -82.2596      32 -82.2622      33 -82.2517      34 -81.6075      35 -80.9484
      36 -81.6221      37 -82.5147      38 -82.9903      39 -82.5218      40 -82.3441
      41 -83.2899      42 -82.2966      43 -82.0350      44 -83.7554      45 -82.4614
      46 -81.2500      47 -82.2731      48 -82.6543      49 -82.8377      50 -82.6254
      51 -82.3682      52 -83.3877      53 -82.2442      54 -82.6264      55 -82.6415
      56 -81.6235      57 -82.2251      58 -82.5629      59 -82.5377      60 -82.4778
      61 -82.5280      62 -83.0724      63 -83.3156      64 -82.6680      65 -81.9710
      66 -83.7476      67 -81.6755      68 -82.1528      69 -82.1012      70 -82.5924
      71 -82.5276      72 -81.6870      73 -83.0311      74 -83.3699      75 -82.5283
      76 -82.4045      77 -82.5594      78 -81.3896      79 -81.0860      80 -80.9277
      81 -82.6204      82 -82.9887      83 -82.5538      84 -82.9489      85 -82.8629
      86 -82.1036      87 -83.9141      88 -62.2745      89 -62.3875      90 -62.2594
      91 -62.1971      92 -82.3676      93 -79.5155      94 -79.5802      95 -82.7091
      96 -79.5863      97 -79.7966      98 -56.7861      99 -56.7406     100 -56.8818
     101 -56.9631     102 -88.7011     103 -88.5051     104 -88.1868     105 -88.7417
     106-111.8239     107-111.6481     108-111.3074     109-111.7989     110-111.4512
     111-111.6442
```

The point-charge model gives +0.200 eV for the images. Beyond 4.36 Å the 82 far atoms' potentials differ from the model's by +0.067 V, with a scatter of 0.110 V. So E_corr = 0.200 − (+1)(0.067) = +0.133 eV.

E_defect − E_perfect = −1000.9684 − (−1004.5352) = 3.567 eV.

With the second sampling of k the same atoms gave this.

```
   1 F= -.10009731E+04 E0= -.10009731E+04  d E =-.735741E-30  mag=    22.0000
```

There the difference is −1000.9731 − (−1004.5480) = 3.575 eV. The error bar is √(0.008² + 0.110² + 0.010²), which is rounded to 0.11 eV.

Against the pure elements, with E_F = 0, E_f = 3.567 + (0.133) + (−2.857) + (+1)(−0.301) = 0.54 ± 0.11 eV. It becomes 0.54 + (−0.29) = 0.25 eV when fixed by the rival phases.

##### Charge 0

VASP printed this energy after each step of the relaxation, in eV, and then these last iterations.

```
   1 F= -.99902528E+03 E0= -.99902103E+03  d E =-.849953E-02  mag=    23.0000
   1 F= -.10008685E+04 E0= -.10008685E+04  d E =-.100087E+04  mag=    23.0000
   2 F= -.10012651E+04 E0= -.10012651E+04  d E =-.100127E+04  mag=    23.0000
   3 F= -.10013646E+04 E0= -.10013646E+04  d E =-.100136E+04  mag=    23.0000
   4 F= -.10014230E+04 E0= -.10014230E+04  d E =-.100142E+04  mag=    23.0000
   5 F= -.10014355E+04 E0= -.10014355E+04  d E =-.100144E+04  mag=    23.0000
   6 F= -.10014449E+04 E0= -.10014449E+04  d E =-.100144E+04  mag=    23.0000
   7 F= -.10014419E+04 E0= -.10014419E+04  d E =-.100144E+04  mag=    23.0000
   8 F= -.10014540E+04 E0= -.10014540E+04  d E =-.100145E+04  mag=    23.0000
   9 F= -.10014553E+04 E0= -.10014553E+04  d E =-.100146E+04  mag=    23.0000
  10 F= -.10014581E+04 E0= -.10014581E+04  d E =-.100146E+04  mag=    23.0000
  11 F= -.10014355E+04 E0= -.10014355E+04  d E =-.100144E+04  mag=    23.0000
  12 F= -.10014603E+04 E0= -.10014603E+04  d E =-.100146E+04  mag=    23.0000
  13 F= -.10014600E+04 E0= -.10014600E+04  d E =-.100146E+04  mag=    23.0000
  14 F= -.10014637E+04 E0= -.10014637E+04  d E =-.100146E+04  mag=    23.0000
  15 F= -.10014621E+04 E0= -.10014621E+04  d E =-.100146E+04  mag=    23.0000
  16 F= -.10014671E+04 E0= -.10014671E+04  d E =-.100147E+04  mag=    23.0000
  17 F= -.10014017E+04 E0= -.10014017E+04  d E =-.100140E+04  mag=    23.0000
  18 F= -.10014682E+04 E0= -.10014682E+04  d E =-.100147E+04  mag=    23.0000
  19 F= -.10014403E+04 E0= -.10014403E+04  d E =-.100144E+04  mag=    23.0000
  20 F= -.10014689E+04 E0= -.10014689E+04  d E =-.100147E+04  mag=    23.0000
  21 F= -.10014527E+04 E0= -.10014527E+04  d E =-.100145E+04  mag=    23.0000
   1 F= -.10014535E+04 E0= -.10014535E+04  d E =-.104964E-14  mag=    23.0000
   1 F= -.10014696E+04 E0= -.10014696E+04  d E =-.720008E-14  mag=    23.0000

       N       E                     dE             d eps       ncg     rms          rms(c)
DAV:   1    -0.100146960531E+04   -0.10015E+04   -0.48331E-04  1024   0.468E-02    0.267E-02
DAV:   2    -0.100146961237E+04   -0.70670E-05   -0.12243E-04   948   0.269E-02    0.205E-02
DAV:   3    -0.100146961974E+04   -0.73639E-05   -0.49302E-05   948   0.181E-02
   1 F= -.10014696E+04 E0= -.10014696E+04  d E =-.720008E-14  mag=    23.0000

  free  energy   TOTEN  =     -1001.46961974 eV
  energy  without entropy=    -1001.46961974  energy(sigma->0) =    -1001.46961974
```

It has 1 electron more than the nominal charges would give. It started from PET-MAD's structure, with the bonds round one or two ions bent to hold the extra charge, slightly shaken. In 24 steps F fell by 2.44 eV, E0 ended at −1001.4696 eV, and the largest force ended at 0.129 eV/Å. The cell's moment is 23.00 μB, against 22.00 without the defect. The relaxation and the second sampling of k took 134 min of wall time on 16 CPU cores.

Its atoms are F 1 to 87, Ti 88 to 91, Mn 92 to 97, Fe 98 to 101, Zr 102 to 105 and Sn 106 to 111. These are the relaxed atoms nearest to the defect, and any others that moved far, with the moments that VASP found in their spheres.

| Atom | From the defect (Å) | Offset x, y, z (Å) | Moved (Å) | Moment (μB) |
|---|---|---|---|---|
| F62 | 1.40 | 0.91 1.07 −0.01 | 0.98 | 0.00 |
| F74 | 1.97 | 0.09 −0.94 −1.73 | 0.52 | 0.01 |
| F60 | 2.12 | −1.36 1.46 0.72 | 0.62 | 0.00 |
| F75 | 2.16 | 0.81 −0.84 1.82 | 0.33 | 0.06 |
| Sn111 | 2.31 | 0.63 0.97 −1.99 | 0.26 | 0.00 |
| Zr105 | 2.37 | 0.25 1.17 2.04 | 0.31 | 0.00 |
| F55 | 2.61 | −1.45 1.01 −1.92 | 0.10 | 0.00 |
| F73 | 2.92 | 0.76 −2.82 −0.05 | 0.28 | 0.06 |
| F86 | 2.92 | −1.39 −0.11 2.57 | 0.30 | 0.00 |
| F71 | 3.06 | 2.44 −0.10 −1.84 | 0.39 | 0.00 |
| Fe101 | 3.36 | 0.53 −2.76 1.84 | 0.04 | 4.52 |
| F76 | 3.39 | −1.40 −2.65 1.59 | 0.17 | 0.00 |
| F65 | 3.40 | 2.36 1.29 2.09 | 0.14 | 0.00 |
| F41 | 3.42 | 0.08 2.96 −1.71 | 0.27 | 0.00 |
| F58 | 3.74 | 0.65 3.19 1.84 | 0.33 | −0.05 |
| F36 | 3.97 | −1.44 2.19 2.98 | 0.83 | 0.00 |
| F64 | 5.04 | −3.54 3.10 1.80 | 0.39 | 0.06 |

VASP's levels round the last filled one were these, in eV.

```
 spin component 1
 k-point     1 :       0.2300    0.2700   -0.2080
  band No.  band energies     occupation
    452      -0.8573      1.00000
    453      -0.8210      1.00000
    454      -0.7988      1.00000
    455      -0.7653      1.00000
    456      -0.6663      1.00000
    457      -0.3997      1.00000
    458       0.7870      0.00000
    459       1.4409      0.00000
    460       1.9300      0.00000
    461       2.1255      0.00000
    462       2.2250      0.00000
    463       2.4029      0.00000
 spin component 2
 k-point     1 :       0.2300    0.2700   -0.2080
  band No.  band energies     occupation
    429      -1.3609      1.00000
    430      -1.3181      1.00000
    431      -1.2271      1.00000
    432      -1.1644      1.00000
    433      -1.1157      1.00000
    434      -1.0853      1.00000
    435       2.6525      0.00000
    436       2.6625      0.00000
    437       2.6946      0.00000
    438       2.7049      0.00000
    439       2.7281      0.00000
    440       2.7949      0.00000
```

The mean potential at the atoms differs from the perfect cell's so that −0.007 eV is added to each, and the perfect cell's highest filled level, −0.296 eV, is taken away. The shares are from VASP's projections on the atoms.

| Spin | Band | Level (eV) | Filling | Atoms spanned | Largest shares |
|---|---|---|---|---|---|
| up | 457 | −0.11 | 1.00 | 11 | Mn93 17%, Mn94 15%, F28 11% |
| up | 458 | 1.08 | 0.00 | 2.2 | Mn92 66%, F22 7%, F44 7% |
| down | 434 | −0.80 | 1.00 | 5.9 | F12 32%, F79 16%, F2 15% |
| down | 435 | 2.94 | 0.00 | 1.2 | Fe101 93% |

E_defect − E_perfect = −1001.4696 − (−1004.5352) = 3.066 eV.

With the second sampling of k the same atoms gave this.

```
   1 F= -.10014873E+04 E0= -.10014873E+04  d E =-.345719E-17  mag=    23.0000
```

There the difference is −1001.4873 − (−1004.5480) = 3.061 eV. The error bar is √(0.005² + 0.005²), which is rounded to 0.01 eV.

Against the pure elements, with E_F = 0, E_f = 3.066 + (−2.857) = 0.21 ± 0.01 eV. It becomes 0.21 + (−0.29) = −0.08 eV when fixed by the rival phases.

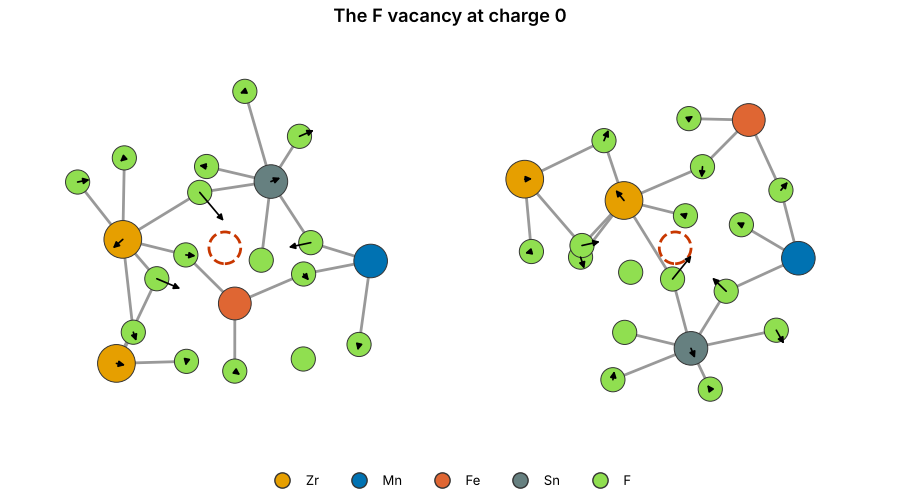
The relaxed atoms within 3.8 Å of the F vacancy at charge 0, in two views. The dashed ring is the site that was emptied. An arrow starts at an atom's new place and shows the move that brought it there, at true scale, where that is over 0.1 Å.

##### Its transition levels

Of these states, that at 0 is lowest for every Fermi level in the gap. This leaves out charge −1, for which no run reached a usable energy, and which could add a level.

#### The F interstitial, from void 4

##### Charge +1

VASP printed this energy after each step of the relaxation, in eV, and then these last iterations.

```
   1 F= -.10048439E+04 E0= -.10048400E+04  d E =-.789986E-02  mag=    20.4195
   1 F= -.10065872E+04 E0= -.10065872E+04  d E =-.100659E+04  mag=    20.0000
   2 F= -.10067411E+04 E0= -.10067411E+04  d E =-.100674E+04  mag=    20.0000
   3 F= -.10070861E+04 E0= -.10070861E+04  d E =-.100709E+04  mag=    20.0000
   4 F= -.10071126E+04 E0= -.10071126E+04  d E =-.100711E+04  mag=    20.0000
   5 F= -.10071444E+04 E0= -.10071444E+04  d E =-.100714E+04  mag=    20.0000
   6 F= -.10071540E+04 E0= -.10071540E+04  d E =-.100715E+04  mag=    20.0000
   7 F= -.10071656E+04 E0= -.10071656E+04  d E =-.100717E+04  mag=    20.0000
   8 F= -.10071744E+04 E0= -.10071744E+04  d E =-.100717E+04  mag=    20.0000
   9 F= -.10071798E+04 E0= -.10071798E+04  d E =-.100718E+04  mag=    20.0000
  10 F= -.10070310E+04 E0= -.10070310E+04  d E =-.100703E+04  mag=    20.0000
  11 F= -.10071875E+04 E0= -.10071875E+04  d E =-.100719E+04  mag=    20.0000
  12 F= -.10071370E+04 E0= -.10071370E+04  d E =-.100714E+04  mag=    20.0000
  13 F= -.10071909E+04 E0= -.10071909E+04  d E =-.100719E+04  mag=    20.0000
  14 F= -.10071877E+04 E0= -.10071877E+04  d E =-.100719E+04  mag=    20.0000
  15 F= -.10072046E+04 E0= -.10072046E+04  d E =-.100720E+04  mag=    20.0000
  16 F= -.10072144E+04 E0= -.10072144E+04  d E =-.100721E+04  mag=    20.0000
  17 F= -.10072102E+04 E0= -.10072102E+04  d E =-.100721E+04  mag=    20.0000
  18 F= -.10072468E+04 E0= -.10072468E+04  d E =-.100725E+04  mag=    20.0000
  19 F= -.10072733E+04 E0= -.10072733E+04  d E =-.100727E+04  mag=    20.0000
  20 F= -.10073002E+04 E0= -.10073002E+04  d E =-.100730E+04  mag=    20.0000
  21 F= -.10073177E+04 E0= -.10073177E+04  d E =-.100732E+04  mag=    20.0000
  22 F= -.10073339E+04 E0= -.10073339E+04  d E =-.100733E+04  mag=    20.0000
  23 F= -.10073328E+04 E0= -.10073328E+04  d E =-.100733E+04  mag=    20.0000
  24 F= -.10073412E+04 E0= -.10073412E+04  d E =-.100734E+04  mag=    20.0000
  25 F= -.10073526E+04 E0= -.10073526E+04  d E =-.100735E+04  mag=    20.0000
  26 F= -.10073540E+04 E0= -.10073540E+04  d E =-.100735E+04  mag=    20.0000
  27 F= -.10073577E+04 E0= -.10073577E+04  d E =-.100736E+04  mag=    20.0000
  28 F= -.10073170E+04 E0= -.10073170E+04  d E =-.100732E+04  mag=    20.0000
  29 F= -.10073604E+04 E0= -.10073604E+04  d E =-.100736E+04  mag=    20.0000
  30 F= -.10073470E+04 E0= -.10073470E+04  d E =-.100735E+04  mag=    20.0000
  31 F= -.10073627E+04 E0= -.10073627E+04  d E =-.100736E+04  mag=    20.0000
  32 F= -.10073646E+04 E0= -.10073646E+04  d E =-.100736E+04  mag=    20.0000
  33 F= -.10073668E+04 E0= -.10073668E+04  d E =-.100737E+04  mag=    20.0000
  34 F= -.10062910E+04 E0= -.10062910E+04  d E =-.100629E+04  mag=    20.0000
  35 F= -.10073609E+04 E0= -.10073609E+04  d E =-.100736E+04  mag=    20.0000
  36 F= -.10073636E+04 E0= -.10073636E+04  d E =-.100736E+04  mag=    20.0000
  37 F= -.10045789E+04 E0= -.10045789E+04  d E =-.100458E+04  mag=    20.0000
  38 F= -.10073058E+04 E0= -.10073058E+04  d E =-.100731E+04  mag=    20.0000
   1 F= -.10073667E+04 E0= -.10073667E+04  d E =-.512759E-52  mag=    20.0000

       N       E                     dE             d eps       ncg     rms          rms(c)
DAV:   1    -0.100736673377E+04   -0.10074E+04   -0.32155E-04  1060   0.371E-02    0.172E-02
DAV:   2    -0.100736674084E+04   -0.70654E-05   -0.87463E-05  1032   0.222E-02    0.140E-02
DAV:   3    -0.100736674422E+04   -0.33790E-05   -0.32758E-05  1000   0.148E-02
   1 F= -.10073667E+04 E0= -.10073667E+04  d E =-.512759E-52  mag=    20.0000

  free  energy   TOTEN  =     -1007.36674422 eV
  energy  without entropy=    -1007.36674422  energy(sigma->0) =    -1007.36674422
```

It has 2 holes more than the nominal charges would give. It started from PET-MAD's structure, with the bonds round one or two ions bent to hold the extra charge, slightly shaken. In 40 steps F fell by 2.52 eV, E0 ended at −1007.3667 eV, and the largest force ended at 0.172 eV/Å. The cell's moment is 20.00 μB, against 22.00 without the defect. The relaxation and the second sampling of k took 188 min of wall time on 16 CPU cores.

Its atoms are F 1 to 89, Ti 90 to 93, Mn 94 to 99, Fe 100 to 103, Zr 104 to 107 and Sn 108 to 113. These are the relaxed atoms nearest to the defect, and any others that moved far, with the moments that VASP found in their spheres.

| Atom | From the defect (Å) | Offset x, y, z (Å) | Moved (Å) | Moment (μB) |
|---|---|---|---|---|
| F89 (the defect's) | 0.00 | 0.00 0.00 0.00 |  | 0.00 |
| Ti93 | 1.80 | 1.21 −0.98 0.91 | 0.75 | 0.01 |
| F59 | 2.42 | −0.82 −1.95 1.19 | 0.59 | −0.02 |
| F61 | 2.43 | 1.77 0.84 1.43 | 0.77 | 0.00 |
| F80 | 2.50 | 2.35 −0.23 −0.82 | 0.43 | 0.00 |
| F53 | 2.57 | 1.10 −2.27 −0.53 | 0.44 | 0.00 |
| F26 | 2.65 | −0.55 2.26 1.27 | 0.26 | −0.01 |
| F83 | 2.73 | −2.43 0.35 1.18 | 0.30 | 0.00 |
| F10 | 2.76 | 1.22 2.40 −0.65 | 0.22 | 0.07 |
| F65 | 2.83 | −0.46 −1.37 −2.44 | 0.13 | 0.00 |
| F86 | 2.92 | −2.51 −1.36 −0.65 | 0.17 | 0.01 |
| F20 | 3.08 | 1.06 0.68 −2.82 | 0.16 | 0.07 |
| F68 | 3.08 | 1.00 −1.27 2.63 | 0.75 | 0.00 |
| Mn95 | 3.14 | 1.27 2.59 1.22 | 0.16 | 3.03 |
| F50 | 4.21 | 1.44 −3.66 1.50 | 0.30 | 0.00 |
| F4 | 4.40 | 3.11 2.91 1.10 | 0.51 | −0.01 |
| F72 | 4.50 | −2.86 −3.33 1.02 | 0.34 | −0.01 |

VASP's levels round the last filled one were these, in eV.

```
 spin component 1
 k-point     1 :       0.2300    0.2700   -0.2080
  band No.  band energies     occupation
    457      -1.1423      1.00000
    458      -1.0927      1.00000
    459      -1.0614      1.00000
    460      -1.0404      1.00000
    461      -1.0059      1.00000
    462      -0.8742      1.00000
    463       0.7575      0.00000
    464       0.7937      0.00000
    465       1.0041      0.00000
    466       1.2177      0.00000
    467       1.4397      0.00000
    468       1.4923      0.00000
 spin component 2
 k-point     1 :       0.2300    0.2700   -0.2080
  band No.  band energies     occupation
    437      -1.3455      1.00000
    438      -1.3048      1.00000
    439      -1.2616      1.00000
    440      -1.1844      1.00000
    441      -1.1205      1.00000
    442      -1.0867      1.00000
    443       2.5900      0.00000
    444       2.6828      0.00000
    445       2.7090      0.00000
    446       2.7357      0.00000
    447       2.7703      0.00000
    448       2.8127      0.00000
```

The mean potential at the atoms differs from the perfect cell's so that +0.059 eV is added to each, and the perfect cell's highest filled level, −0.296 eV, is taken away. The shares are from VASP's projections on the atoms.

| Spin | Band | Level (eV) | Filling | Atoms spanned | Largest shares |
|---|---|---|---|---|---|
| up | 462 | −0.52 | 1.00 | 4.2 | F2 38%, F12 25%, F79 14% |
| up | 463 | 1.11 | 0.00 | 2.3 | Mn94 65%, F22 7%, F44 7% |
| down | 442 | −0.73 | 1.00 | 5.3 | F56 31%, F12 26%, F2 14% |
| down | 443 | 2.94 | 0.00 | 3.1 | Ti91 41%, Ti92 39%, Mn95 6% |

VASP's potentials at the atoms were these, in eV.

```
       1 -82.1979       2 -81.2236       3 -82.2629       4 -83.1718       5 -82.8669
       6 -82.8977       7 -82.2372       8 -83.1097       9 -82.3881      10 -82.6441
      11 -82.3967      12 -80.8803      13 -82.0557      14 -82.1326      15 -82.8010
      16 -82.1396      17 -82.8622      18 -82.3962      19 -83.0144      20 -82.1948
      21 -82.3172      22 -83.5499      23 -81.4394      24 -82.3941      25 -81.8871
      26 -82.9782      27 -82.3776      28 -82.7030      29 -82.7877      30 -82.8215
      31 -82.2081      32 -82.2440      33 -82.1199      34 -81.3243      35 -81.9475
      36 -80.9566      37 -82.0574      38 -82.8874      39 -82.7622      40 -82.3425
      41 -82.8624      42 -82.5018      43 -82.1941      44 -83.6877      45 -82.1065
      46 -81.7677      47 -82.4296      48 -82.6946      49 -83.0777      50 -82.1600
      51 -82.1946      52 -83.1194      53 -82.4419      54 -82.5159      55 -82.3289
      56 -80.8269      57 -82.3942      58 -82.2131      59 -82.2691      60 -81.8723
      61 -82.8366      62 -82.3424      63 -82.9934      64 -82.2411      65 -82.3406
      66 -83.5204      67 -81.5648      68 -81.6728      69 -82.1343      70 -82.9564
      71 -82.4198      72 -82.5727      73 -82.6955      74 -82.7721      75 -82.2597
      76 -82.2235      77 -82.0762      78 -81.2962      79 -81.3099      80 -81.7676
      81 -82.9401      82 -82.9433      83 -82.5165      84 -82.3503      85 -82.9379
      86 -82.5847      87 -82.2364      88 -83.6700      89 -81.5637      90 -62.1977
      91 -62.6053      92 -62.5763      93 -61.9575      94 -82.3630      95 -82.0185
      96 -80.0148      97 -82.2929      98 -80.0354      99 -81.8396     100 -56.7624
     101 -56.7922     102 -56.7351     103 -56.7425     104 -88.1674     105 -88.5499
     106 -88.4855     107 -88.4595     108-111.6053     109-111.3730     110-111.2775
     111-111.6469     112-111.3627     113-111.2483
```

Mn95, 3.1 Å away, lies 2.3 V from the far atoms' median, and its moment has gone from 3.89 to 3.03 μB, so it holds a carrier. So the alignment leaves out F4 and F28. Mn99, 3.2 Å away, lies 2.0 V from the far atoms' median, and its moment has gone from 3.87 to 3.03 μB, so it holds a carrier. So the alignment leaves out F72 and F81.

The point-charge model gives +0.200 eV for the images. Beyond 4.36 Å the 81 remaining far atoms' potentials differ from the model's by +0.053 V, with a scatter of 0.143 V. So E_corr = 0.200 − (+1)(0.053) = +0.147 eV.

E_defect − E_perfect = −1007.3667 − (−1004.5352) = −2.832 eV.

With the second sampling of k the same atoms gave this.

```
   1 F= -.10073826E+04 E0= -.10073826E+04  d E =-.158624E-17  mag=    20.0000
```

There the difference is −1007.3826 − (−1004.5480) = −2.835 eV. The error bar is √(0.003² + 0.143² + 0.005²), which is rounded to 0.14 eV.

Against the pure elements, with E_F = 0, E_f = −2.832 + (0.147) − (−2.857) + (+1)(−0.301) = −0.13 ± 0.14 eV. It becomes −0.13 − (−0.29) = 0.16 eV when fixed by the rival phases.

##### Charge 0

VASP printed this energy after each step of the relaxation, in eV, and then these last iterations.

```
   1 F= -.10061610E+04 E0= -.10061610E+04  d E =-.862639E-09  mag=    21.0003
   1 F= -.10067397E+04 E0= -.10067397E+04  d E =-.100674E+04  mag=    20.9997
   2 F= -.10068595E+04 E0= -.10068595E+04  d E =-.100686E+04  mag=    21.0019
   3 F= -.10069384E+04 E0= -.10069384E+04  d E =-.100694E+04  mag=    20.9994
   4 F= -.10070604E+04 E0= -.10070604E+04  d E =-.100706E+04  mag=    20.9992
   5 F= -.10055939E+04 E0= -.10055939E+04  d E =-.100559E+04  mag=    21.0001
   6 F= -.10071596E+04 E0= -.10071596E+04  d E =-.100716E+04  mag=    21.0006
   7 F= -.10071751E+04 E0= -.10071751E+04  d E =-.100718E+04  mag=    20.9999
   8 F= -.10072378E+04 E0= -.10072378E+04  d E =-.100724E+04  mag=    21.0000
   9 F= -.10072473E+04 E0= -.10072473E+04  d E =-.100725E+04  mag=    20.9995
  10 F= -.10072618E+04 E0= -.10072618E+04  d E =-.100726E+04  mag=    20.9996
  11 F= -.10072690E+04 E0= -.10072690E+04  d E =-.100727E+04  mag=    21.0001
  12 F= -.10072744E+04 E0= -.10072744E+04  d E =-.100727E+04  mag=    20.9999
  13 F= -.10072762E+04 E0= -.10072762E+04  d E =-.100728E+04  mag=    21.0005
  14 F= -.10072769E+04 E0= -.10072769E+04  d E =-.100728E+04  mag=    21.0000
  15 F= -.10072784E+04 E0= -.10072784E+04  d E =-.100728E+04  mag=    21.0000
  16 F= -.10072779E+04 E0= -.10072779E+04  d E =-.100728E+04  mag=    20.9999
  17 F= -.10072792E+04 E0= -.10072792E+04  d E =-.100728E+04  mag=    21.0001
  18 F= -.10072798E+04 E0= -.10072798E+04  d E =-.100728E+04  mag=    21.0001
  19 F= -.10072811E+04 E0= -.10072811E+04  d E =-.100728E+04  mag=    21.0001
   1 F= -.10072810E+04 E0= -.10072810E+04  d E =-.288011E-12  mag=    21.0000

       N       E                     dE             d eps       ncg     rms          rms(c)
...
DAV:   4    -0.100728056491E+04    0.56675E-01   -0.10912E-01  2136   0.123E+00    0.457E-01
DAV:   5    -0.100728283823E+04   -0.22733E-02   -0.60859E-02  2216   0.505E-01    0.448E-01
DAV:   6    -0.100728273012E+04    0.10811E-03   -0.46891E-03  2616   0.144E-01    0.398E-01
DAV:   7    -0.100728169425E+04    0.10359E-02   -0.13006E-03  1760   0.105E-01    0.315E-01
DAV:   8    -0.100728107121E+04    0.62304E-03   -0.64468E-03  2016   0.228E-01    0.190E-01
DAV:   9    -0.100728100099E+04    0.70219E-04   -0.10631E-03  1648   0.991E-02
   1 F= -.10072810E+04 E0= -.10072810E+04  d E =-.288011E-12  mag=    21.0000

  free  energy   TOTEN  =     -1007.28100099 eV
  energy  without entropy=    -1007.28100099  energy(sigma->0) =    -1007.28100099
```

It has 1 hole more than the nominal charges would give. It started from PET-MAD's structure, with the bonds round one or two ions bent to hold the extra charge, slightly shaken. In 21 steps F fell by 1.12 eV, E0 ended at −1007.2810 eV, and the largest force ended at 0.130 eV/Å. The cell's moment is 21.00 μB, against 22.00 without the defect. The relaxation and the second sampling of k took 96 min of wall time on 16 CPU cores.

Its atoms are F 1 to 89, Ti 90 to 93, Mn 94 to 99, Fe 100 to 103, Zr 104 to 107 and Sn 108 to 113. These are the relaxed atoms nearest to the defect, and any others that moved far, with the moments that VASP found in their spheres.

| Atom | From the defect (Å) | Offset x, y, z (Å) | Moved (Å) | Moment (μB) |
|---|---|---|---|---|
| F89 (the defect's) | 0.00 | 0.00 0.00 0.00 |  | 0.00 |
| Ti93 | 1.98 | 0.83 −0.87 1.57 | 0.50 | 0.02 |
| Zr106 | 2.26 | 1.20 −0.89 −1.70 | 0.15 | 0.00 |
| F53 | 2.30 | 0.97 −2.08 0.04 | 0.64 | 0.00 |
| F61 | 2.42 | 1.13 0.93 1.92 | 0.45 | 0.01 |
| F80 | 2.44 | 2.39 0.11 −0.47 | 0.31 | 0.00 |
| F59 | 2.46 | −1.15 −1.32 1.73 | 0.32 | −0.01 |
| F65 | 2.49 | −0.90 −1.09 −2.05 | 0.22 | 0.00 |
| F20 | 2.64 | 0.68 1.04 −2.33 | 0.12 | 0.07 |
| F10 | 2.83 | 0.75 2.72 −0.15 | 0.16 | 0.07 |
| F86 | 3.02 | −2.84 −1.04 −0.14 | 0.13 | 0.01 |
| F58 | 3.35 | −2.66 0.98 −1.79 | 0.08 | −0.06 |
| F26 | 3.37 | −1.19 2.60 1.79 | 0.11 | 0.02 |
| F37 | 3.38 | 2.64 −1.21 1.73 | 0.09 | 0.02 |
| F68 | 3.55 | 0.66 −1.11 3.31 | 0.54 | 0.00 |

VASP's levels round the last filled one were these, in eV.

```
 spin component 1
 k-point     1 :       0.2300    0.2700   -0.2080
  band No.  band energies     occupation
    458      -1.0019      1.00000
    459      -0.9732      1.00000
    460      -0.8416      1.00000
    461      -0.7925      1.00000
    462      -0.7481      1.00000
    463      -0.5915      1.00000
    464       0.6861      0.00000
    465       0.7196      0.00000
    466       1.0637      0.00000
    467       1.4042      0.00000
    468       1.4330      0.00000
    469       1.6157      0.00000
 spin component 2
 k-point     1 :       0.2300    0.2700   -0.2080
  band No.  band energies     occupation
    437      -1.2908      1.00000
    438      -1.2287      1.00000
    439      -1.1534      1.00000
    440      -1.1153      1.00000
    441      -1.0594      1.00000
    442      -1.0224      1.00000
    443       2.6329      0.00000
    444       2.7492      0.00000
    445       2.7692      0.00000
    446       2.7927      0.00000
    447       2.8012      0.00000
    448       2.8256      0.00000
```

The mean potential at the atoms differs from the perfect cell's so that +0.003 eV is added to each, and the perfect cell's highest filled level, −0.296 eV, is taken away. The shares are from VASP's projections on the atoms.

| Spin | Band | Level (eV) | Filling | Atoms spanned | Largest shares |
|---|---|---|---|---|---|
| up | 463 | −0.29 | 1.00 | 6.3 | Mn95 31%, Mn96 17%, F28 12% |
| up | 464 | 0.98 | 0.00 | 2.2 | Mn94 66%, F22 7%, F44 7% |
| down | 442 | −0.72 | 1.00 | 4 | F80 37%, F89 32%, F35 7% |
| down | 443 | 2.93 | 0.00 | 4.3 | Mn94 42%, Mn97 23%, Sn111 5% |

E_defect − E_perfect = −1007.2810 − (−1004.5352) = −2.746 eV.

With the second sampling of k the same atoms gave this.

```
   1 F= -.10072906E+04 E0= -.10072906E+04  d E =-.530618E-14  mag=    20.9998
```

There the difference is −1007.2906 − (−1004.5480) = −2.743 eV. The error bar is √(0.003² + 0.002²), which is rounded to 0.01 eV.

Against the pure elements, with E_F = 0, E_f = −2.746 − (−2.857) = 0.11 ± 0.01 eV. It becomes 0.11 − (−0.29) = 0.40 eV when fixed by the rival phases.

##### Charge −1

VASP printed this energy after each step of the relaxation, in eV, and then these last iterations.

```
   1 F= -.10063698E+04 E0= -.10063698E+04  d E =-.111194E-12  mag=    21.9987
   1 F= -.10068500E+04 E0= -.10068500E+04  d E =-.100685E+04  mag=    22.0003
   2 F= -.10069895E+04 E0= -.10069895E+04  d E =-.100699E+04  mag=    21.9999
   3 F= -.10070778E+04 E0= -.10070778E+04  d E =-.100708E+04  mag=    22.0008
   4 F= -.10071284E+04 E0= -.10071284E+04  d E =-.100713E+04  mag=    22.0000
   5 F= -.10071627E+04 E0= -.10071627E+04  d E =-.100716E+04  mag=    21.9999
   6 F= -.10071881E+04 E0= -.10071881E+04  d E =-.100719E+04  mag=    21.9997
   7 F= -.10072107E+04 E0= -.10072107E+04  d E =-.100721E+04  mag=    22.0002
   8 F= -.10072094E+04 E0= -.10072094E+04  d E =-.100721E+04  mag=    21.9999
   9 F= -.10072168E+04 E0= -.10072168E+04  d E =-.100722E+04  mag=    21.9999
  10 F= -.10072195E+04 E0= -.10072195E+04  d E =-.100722E+04  mag=    22.0001
  11 F= -.10072227E+04 E0= -.10072227E+04  d E =-.100722E+04  mag=    22.0002
  12 F= -.10072222E+04 E0= -.10072222E+04  d E =-.100722E+04  mag=    22.0000
  13 F= -.10072252E+04 E0= -.10072252E+04  d E =-.100723E+04  mag=    21.9999
  14 F= -.10072320E+04 E0= -.10072320E+04  d E =-.100723E+04  mag=    21.9999
  15 F= -.10072346E+04 E0= -.10072346E+04  d E =-.100723E+04  mag=    22.0000
  16 F= -.10072358E+04 E0= -.10072358E+04  d E =-.100724E+04  mag=    21.9998
  17 F= -.10072392E+04 E0= -.10072392E+04  d E =-.100724E+04  mag=    22.0000
  18 F= -.10072445E+04 E0= -.10072445E+04  d E =-.100724E+04  mag=    22.0000
  19 F= -.10072460E+04 E0= -.10072460E+04  d E =-.100725E+04  mag=    22.0001
  20 F= -.10072354E+04 E0= -.10072354E+04  d E =-.100724E+04  mag=    22.0001
  21 F= -.10072645E+04 E0= -.10072645E+04  d E =-.100726E+04  mag=    21.9999
  22 F= -.10072770E+04 E0= -.10072770E+04  d E =-.100728E+04  mag=    22.0001
  23 F= -.10072847E+04 E0= -.10072847E+04  d E =-.100728E+04  mag=    22.0000
  24 F= -.10072873E+04 E0= -.10072873E+04  d E =-.100729E+04  mag=    22.0001
  25 F= -.10072891E+04 E0= -.10072891E+04  d E =-.100729E+04  mag=    21.9999
  26 F= -.10072924E+04 E0= -.10072924E+04  d E =-.100729E+04  mag=    22.0001
  27 F= -.10072925E+04 E0= -.10072925E+04  d E =-.100729E+04  mag=    22.0001
  28 F= -.10072956E+04 E0= -.10072956E+04  d E =-.100730E+04  mag=    22.0001
  29 F= -.10072911E+04 E0= -.10072911E+04  d E =-.100729E+04  mag=    22.0000
  30 F= -.10072949E+04 E0= -.10072949E+04  d E =-.100729E+04  mag=    22.0000
  31 F= -.10072938E+04 E0= -.10072938E+04  d E =-.100729E+04  mag=    22.0001
  32 F= -.10072966E+04 E0= -.10072966E+04  d E =-.100730E+04  mag=    22.0000
  33 F= -.10072967E+04 E0= -.10072967E+04  d E =-.100730E+04  mag=    22.0000
   1 F= -.10072970E+04 E0= -.10072970E+04  d E =-.230582E-16  mag=    22.0000

       N       E                     dE             d eps       ncg     rms          rms(c)
...
DAV:   5    -0.100729953154E+04   -0.15373E-02   -0.46856E-02  2248   0.468E-01    0.375E-01
DAV:   6    -0.100729914318E+04    0.38836E-03   -0.36036E-03  2392   0.130E-01    0.317E-01
DAV:   7    -0.100729791360E+04    0.12296E-02   -0.20957E-03  1808   0.145E-01    0.212E-01
DAV:   8    -0.100729741067E+04    0.50293E-03   -0.33018E-03  2304   0.171E-01    0.147E-01
DAV:   9    -0.100729711336E+04    0.29731E-03   -0.67768E-04  1288   0.110E-01    0.830E-02
DAV:  10    -0.100729704226E+04    0.71106E-04   -0.49407E-04  1056   0.668E-02
   1 F= -.10072970E+04 E0= -.10072970E+04  d E =-.230582E-16  mag=    22.0000

  free  energy   TOTEN  =     -1007.29704226 eV
  energy  without entropy=    -1007.29704226  energy(sigma->0) =    -1007.29704226
```

At this charge every ion could keep its nominal one. It started from PET-MAD's structure, slightly shaken. In 35 steps F fell by 0.93 eV, E0 ended at −1007.2970 eV, and the largest force ended at 0.077 eV/Å. The cell's moment is 22.00 μB, against 22.00 without the defect. The relaxation and the second sampling of k took 120 min of wall time on 16 CPU cores.

Its atoms are F 1 to 89, Ti 90 to 93, Mn 94 to 99, Fe 100 to 103, Zr 104 to 107 and Sn 108 to 113. These are the relaxed atoms nearest to the defect, and any others that moved far, with the moments that VASP found in their spheres.

| Atom | From the defect (Å) | Offset x, y, z (Å) | Moved (Å) | Moment (μB) |
|---|---|---|---|---|
| F89 (the defect's) | 0.00 | 0.00 0.00 0.00 |  | 0.00 |
| Ti93 | 2.08 | 0.42 −1.06 1.75 | 0.37 | 0.03 |
| Zr106 | 2.09 | 0.80 −0.97 −1.67 | 0.09 | 0.00 |
| F53 | 2.25 | 0.71 −2.14 0.08 | 0.78 | 0.00 |
| F61 | 2.32 | 0.51 0.80 2.12 | 0.37 | 0.01 |
| F20 | 2.50 | 0.34 1.00 −2.27 | 0.18 | 0.07 |
| F80 | 2.54 | 2.43 −0.09 −0.72 | 0.83 | 0.00 |
| F65 | 2.54 | −1.34 −1.09 −1.86 | 0.14 | 0.00 |
| F59 | 2.56 | −1.41 −1.32 1.68 | 0.40 | 0.02 |
| F10 | 2.66 | 0.26 2.65 −0.05 | 0.12 | 0.07 |
| F37 | 3.09 | 2.30 −1.12 1.74 | 0.14 | 0.01 |
| Mn95 | 3.34 | 0.36 2.75 1.87 | 0.10 | 3.90 |
| F86 | 3.46 | −3.32 −0.99 −0.03 | 0.12 | 0.00 |
| Fe101 | 3.50 | 0.49 2.89 −1.93 | 0.06 | 4.51 |
| F68 | 3.74 | 0.38 −1.23 3.51 | 0.36 | 0.00 |
| F43 | 3.77 | 2.49 −2.25 −1.72 | 0.43 | 0.00 |

VASP's levels round the last filled one were these, in eV.

```
 spin component 1
 k-point     1 :       0.2300    0.2700   -0.2080
  band No.  band energies     occupation
    459      -0.8596      1.00000
    460      -0.8324      1.00000
    461      -0.7497      1.00000
    462      -0.6978      1.00000
    463      -0.5576      1.00000
    464      -0.2536      1.00000
    465       0.6245      0.00000
    466       0.6419      0.00000
    467       1.3520      0.00000
    468       1.3883      0.00000
    469       2.1849      0.00000
    470       2.2754      0.00000
 spin component 2
 k-point     1 :       0.2300    0.2700   -0.2080
  band No.  band energies     occupation
    437      -1.2416      1.00000
    438      -1.2114      1.00000
    439      -1.1881      1.00000
    440      -1.1198      1.00000
    441      -1.1005      1.00000
    442      -0.9729      1.00000
    443       2.5631      0.00000
    444       2.7026      0.00000
    445       2.7269      0.00000
    446       2.7554      0.00000
    447       2.7721      0.00000
    448       2.7752      0.00000
```

The mean potential at the atoms differs from the perfect cell's so that −0.059 eV is added to each, and the perfect cell's highest filled level, −0.296 eV, is taken away. The shares are from VASP's projections on the atoms.

| Spin | Band | Level (eV) | Filling | Atoms spanned | Largest shares |
|---|---|---|---|---|---|
| up | 464 | −0.02 | 1.00 | 11 | Mn95 18%, Mn96 12%, Mn99 12% |
| up | 465 | 0.86 | 0.00 | 2.5 | Mn97 63%, F66 7%, F88 6% |
| down | 442 | −0.74 | 1.00 | 3 | F35 56%, F56 9%, F28 9% |
| down | 443 | 2.80 | 0.00 | 4.5 | Mn97 33%, Mn94 32%, Sn111 5% |

VASP's potentials at the atoms were these, in eV.

```
       1 -82.2642       2 -81.0537       3 -82.0908       4 -82.6414       5 -82.9369
       6 -82.7229       7 -82.2393       8 -83.3041       9 -82.2611      10 -82.2635
      11 -82.4737      12 -80.9996      13 -81.9840      14 -82.2437      15 -82.6973
      16 -81.3996      17 -82.6195      18 -82.1440      19 -83.1461      20 -82.1003
      21 -81.9310      22 -83.7214      23 -81.6262      24 -82.2360      25 -82.0766
      26 -82.4354      27 -82.5258      28 -81.6005      29 -82.7727      30 -82.8716
      31 -81.8897      32 -82.2072      33 -82.2731      34 -81.4949      35 -80.8694
      36 -81.0504      37 -82.4964      38 -82.9520      39 -82.6131      40 -82.1812
      41 -83.0389      42 -82.2458      43 -81.9923      44 -83.8679      45 -82.2911
      46 -81.0036      47 -82.3071      48 -82.5390      49 -82.8403      50 -82.1224
      51 -82.2585      52 -83.3019      53 -81.9094      54 -82.5030      55 -82.5425
      56 -80.9738      57 -82.2659      58 -82.2045      59 -82.4631      60 -81.8899
      61 -82.2202      62 -82.4713      63 -83.1985      64 -82.3295      65 -82.0657
      66 -83.6852      67 -81.7282      68 -81.5009      69 -81.8280      70 -82.7090
      71 -82.5188      72 -81.5065      73 -82.8446      74 -82.9741      75 -82.2860
      76 -82.3239      77 -82.2605      78 -81.3834      79 -81.1082      80 -81.3717
      81 -82.6546      82 -83.0132      83 -82.2051      84 -82.4587      85 -83.0859
      86 -82.4673      87 -82.1666      88 -83.8798      89 -81.5480      90 -62.0142
      91 -62.2872      92 -62.2845      93 -62.0792      94 -82.4412      95 -79.4013
      96 -79.6531      97 -82.4558      98 -79.6297      99 -79.5541     100 -56.6704
     101 -56.6846     102 -56.7381     103 -56.7857     104 -88.2093     105 -88.3779
     106 -88.3015     107 -88.4720     108-111.8279     109-111.5608     110-111.3273
     111-111.8621     112-111.5013     113-111.4342
```

The point-charge model gives +0.200 eV for the images. Beyond 4.36 Å the 85 far atoms' potentials differ from the model's by −0.093 V, with a scatter of 0.092 V. So E_corr = 0.200 − (−1)(−0.093) = +0.107 eV.

E_defect − E_perfect = −1007.2970 − (−1004.5352) = −2.762 eV.

With the second sampling of k the same atoms gave this.

```
   1 F= -.10073088E+04 E0= -.10073088E+04  d E =-.367626E-29  mag=    21.9999
```

There the difference is −1007.3088 − (−1004.5480) = −2.761 eV. The error bar is √(0.001² + 0.092² + 0.003²), which is rounded to 0.09 eV.

Against the pure elements, with E_F = 0, E_f = −2.762 + (0.107) − (−2.857) + (−1)(−0.301) = 0.50 ± 0.09 eV. It becomes 0.50 − (−0.29) = 0.79 eV when fixed by the rival phases.

##### Its transition levels

Its lowest states cross where E_F = (0.11 − (−0.13))/1 = 0.24 eV, from +1 to 0 and E_F = (0.50 − (0.11))/1 = 0.39 eV, from 0 to −1.

### Self-trapping

A carrier can trap itself in the perfect crystal, if the ions' relaxation pays for its confinement. To test that, it's added to the perfect supercell and started on one ion of the kind that makes up its band's edge, which needn't be the best site.

#### An added hole

VASP printed this energy after each step of the relaxation, in eV, and then these last iterations.

```
   1 F= -.10028474E+04 E0= -.10028474E+04  d E =-.854105E-18  mag=    20.9996
   1 F= -.10040274E+04 E0= -.10040274E+04  d E =-.100403E+04  mag=    21.0001
   2 F= -.10040460E+04 E0= -.10040460E+04  d E =-.100405E+04  mag=    21.0004
   3 F= -.10042020E+04 E0= -.10042020E+04  d E =-.100420E+04  mag=    20.9990
   4 F= -.10042112E+04 E0= -.10042112E+04  d E =-.100421E+04  mag=    21.0001
   5 F= -.10042154E+04 E0= -.10042154E+04  d E =-.100422E+04  mag=    21.0003
   6 F= -.10042162E+04 E0= -.10042162E+04  d E =-.100422E+04  mag=    21.0000
   7 F= -.10042171E+04 E0= -.10042171E+04  d E =-.100422E+04  mag=    21.0001
   8 F= -.10042141E+04 E0= -.10042141E+04  d E =-.100421E+04  mag=    21.0003
   9 F= -.10042182E+04 E0= -.10042182E+04  d E =-.100422E+04  mag=    20.9998
  10 F= -.10042160E+04 E0= -.10042160E+04  d E =-.100422E+04  mag=    20.9998
  11 F= -.10042188E+04 E0= -.10042188E+04  d E =-.100422E+04  mag=    21.0000
  12 F= -.10042181E+04 E0= -.10042181E+04  d E =-.100422E+04  mag=    21.0000
   1 F= -.10042205E+04 E0= -.10042205E+04  d E =-.143700E-18  mag=    21.0000

       N       E                     dE             d eps       ncg     rms          rms(c)
...
DAV:   6    -0.100422290414E+04   -0.96340E-03   -0.18367E-02  2120   0.317E-01    0.350E-01
DAV:   7    -0.100422205158E+04    0.85256E-03   -0.25885E-03  2336   0.133E-01    0.228E-01
DAV:   8    -0.100422115591E+04    0.89567E-03   -0.18100E-03  1936   0.162E-01    0.114E-01
DAV:   9    -0.100422072880E+04    0.42711E-03   -0.70276E-04  1296   0.145E-01    0.708E-02
DAV:  10    -0.100422050479E+04    0.22401E-03   -0.88929E-04  1528   0.116E-01    0.845E-02
DAV:  11    -0.100422053979E+04   -0.35006E-04   -0.46202E-04  1072   0.522E-02
   1 F= -.10042205E+04 E0= -.10042205E+04  d E =-.143700E-18  mag=    21.0000

  free  energy   TOTEN  =     -1004.22053979 eV
  energy  without entropy=    -1004.22053979  energy(sigma->0) =    -1004.22053979
```

It started from the perfect crystal's positions, with the bonds round one or two ions bent to hold the extra charge, slightly shaken. In 14 steps F fell by 1.37 eV, E0 ended at −1004.2205 eV, and the largest force ended at 0.086 eV/Å. The cell's moment is 21.00 μB, against 22.00 without the defect. The relaxation and the second sampling of k took 67 min of wall time on 16 CPU cores.

Its atoms are F 1 to 88, Ti 89 to 92, Mn 93 to 98, Fe 99 to 102, Zr 103 to 106 and Sn 107 to 112. None ended more than 0.11 Å from its place in the perfect crystal.

VASP's levels round the last filled one were these, in eV.

```
 spin component 1
 k-point     1 :       0.2300    0.2700   -0.2080
  band No.  band energies     occupation
    454      -1.1981      1.00000
    455      -1.1185      1.00000
    456      -1.0501      1.00000
    457      -0.9996      1.00000
    458      -0.9856      1.00000
    459      -0.6627      1.00000
    460      -0.3176      0.00000
    461       0.7376      0.00000
    462       0.7657      0.00000
    463       1.4294      0.00000
    464       1.4697      0.00000
    465       1.6493      0.00000
 spin component 2
 k-point     1 :       0.2300    0.2700   -0.2080
  band No.  band energies     occupation
    433      -1.3406      1.00000
    434      -1.3083      1.00000
    435      -1.2702      1.00000
    436      -1.2615      1.00000
    437      -1.1737      1.00000
    438      -1.1461      1.00000
    439       2.5967      0.00000
    440       2.6675      0.00000
    441       2.7025      0.00000
    442       2.7375      0.00000
    443       2.7600      0.00000
    444       2.7730      0.00000
```

The mean potential at the atoms differs from the perfect cell's so that +0.058 eV is added to each, and the perfect cell's highest filled level, −0.296 eV, is taken away. The shares are from VASP's projections on the atoms.

| Spin | Band | Level (eV) | Filling | Atoms spanned | Largest shares |
|---|---|---|---|---|---|
| up | 459 | −0.31 | 1.00 | 10.3 | Mn94 16%, Mn95 15%, Mn97 13% |
| up | 460 | 0.04 | 0.00 | 10.2 | Mn97 17%, Mn98 15%, Mn94 12% |
| down | 438 | −0.79 | 1.00 | 2.1 | F12 67%, F2 11%, F79 6% |
| down | 439 | 2.95 | 0.00 | 4.9 | Ti92 27%, Ti89 27%, Ti90 18% |

The orbital that holds the hole, or part of it, spans 10.2 atoms and lies near the valence band's edge, so the hole has gone to the band. It didn't trap itself from this one start, though another start might find a trapped state.

#### An added electron

VASP printed this energy after each step of the relaxation, in eV, and then these last iterations.

```
   1 F= -.10027182E+04 E0= -.10027142E+04  d E =-.799376E-02  mag=    23.0000
   1 F= -.10041574E+04 E0= -.10041523E+04  d E =-.100416E+04  mag=    23.0000
   2 F= -.10042748E+04 E0= -.10042718E+04  d E =-.100427E+04  mag=    23.0000
   3 F= -.10043879E+04 E0= -.10043846E+04  d E =-.100439E+04  mag=    23.0000
   4 F= -.10043975E+04 E0= -.10043947E+04  d E =-.100440E+04  mag=    23.0000
   5 F= -.10037986E+04 E0= -.10037980E+04  d E =-.100380E+04  mag=    23.0000
   6 F= -.10043981E+04 E0= -.10043965E+04  d E =-.100440E+04  mag=    23.0000
   7 F= -.10041452E+04 E0= -.10041452E+04  d E =-.100415E+04  mag=    23.0000
   8 F= -.10044598E+04 E0= -.10044595E+04  d E =-.100446E+04  mag=    23.0000
   9 F= -.10045676E+04 E0= -.10045676E+04  d E =-.100457E+04  mag=    23.0000
  10 F= -.10046414E+04 E0= -.10046414E+04  d E =-.100464E+04  mag=    23.0000
  11 F= -.10046793E+04 E0= -.10046793E+04  d E =-.100468E+04  mag=    23.0000
  12 F= -.10047041E+04 E0= -.10047041E+04  d E =-.100470E+04  mag=    23.0000
  13 F= -.10047153E+04 E0= -.10047153E+04  d E =-.100472E+04  mag=    23.0000
  14 F= -.10047253E+04 E0= -.10047253E+04  d E =-.100473E+04  mag=    23.0000
  15 F= -.10047100E+04 E0= -.10047100E+04  d E =-.100471E+04  mag=    23.0000
  16 F= -.10047342E+04 E0= -.10047342E+04  d E =-.100473E+04  mag=    23.0000
  17 F= -.10047336E+04 E0= -.10047336E+04  d E =-.100473E+04  mag=    23.0000
  18 F= -.10047422E+04 E0= -.10047422E+04  d E =-.100474E+04  mag=    23.0000
  19 F= -.10047063E+04 E0= -.10047063E+04  d E =-.100471E+04  mag=    23.0000
  20 F= -.10047459E+04 E0= -.10047459E+04  d E =-.100475E+04  mag=    23.0000
  21 F= -.10047480E+04 E0= -.10047480E+04  d E =-.100475E+04  mag=    23.0000
  22 F= -.10047519E+04 E0= -.10047519E+04  d E =-.100475E+04  mag=    23.0000
  23 F= -.10037925E+04 E0= -.10037925E+04  d E =-.100379E+04  mag=    23.0000
  24 F= -.10047466E+04 E0= -.10047466E+04  d E =-.100475E+04  mag=    23.0000
  25 F= -.10047556E+04 E0= -.10047556E+04  d E =-.100476E+04  mag=    23.0000
  26 F= -.10047569E+04 E0= -.10047569E+04  d E =-.100476E+04  mag=    23.0000
  27 F= -.10047485E+04 E0= -.10047485E+04  d E =-.100475E+04  mag=    23.0000
  28 F= -.10047572E+04 E0= -.10047572E+04  d E =-.100476E+04  mag=    23.0000
  29 F= -.10046321E+04 E0= -.10046321E+04  d E =-.100463E+04  mag=    23.0000
   1 F= -.10047580E+04 E0= -.10047580E+04  d E =-.474375E-14  mag=    23.0000
   1 F= -.10047347E+04 E0= -.10047347E+04  d E =-.536261E-18  mag=    23.0000
   1 F= -.10047559E+04 E0= -.10047559E+04  d E =-.384327E-16  mag=    23.0000

       N       E                     dE             d eps       ncg     rms          rms(c)
DAV:   1    -0.100475589017E+04   -0.10048E+04   -0.32729E-04   992   0.396E-02    0.135E-02
DAV:   2    -0.100475589615E+04   -0.59831E-05   -0.69580E-05   968   0.221E-02    0.126E-02
DAV:   3    -0.100475589933E+04   -0.31799E-05   -0.27918E-05   944   0.133E-02
   1 F= -.10047559E+04 E0= -.10047559E+04  d E =-.384327E-16  mag=    23.0000

  free  energy   TOTEN  =     -1004.75589933 eV
  energy  without entropy=    -1004.75589933  energy(sigma->0) =    -1004.75589933
```

It started from the perfect crystal's positions, with the bonds round one or two ions bent to hold the extra charge, slightly shaken. In 33 steps F fell by 2.04 eV, E0 ended at −1004.7559 eV, and the largest force ended at 0.215 eV/Å. The cell's moment is 23.00 μB, against 22.00 without the defect. The relaxation and the second sampling of k took 193 min of wall time on 16 CPU cores.

Its atoms are F 1 to 88, Ti 89 to 92, Mn 93 to 98, Fe 99 to 102, Zr 103 to 106 and Sn 107 to 112. These are the relaxed atoms nearest to the carrier, which is placed at the centre of the change in the moments, and any others that moved far, with the moments that VASP found in their spheres.

| Atom | From the carrier (Å) | Offset x, y, z (Å) | Moved (Å) | Moment (μB) |
|---|---|---|---|---|
| Mn93 | 0.00 | 0.00 0.00 0.00 | 0.05 | 3.88 |
| F1 | 1.76 | −0.11 −0.22 −1.74 | 0.11 | −0.03 |
| F30 | 1.91 | −0.43 1.85 −0.24 | 0.14 | 0.01 |
| F29 | 1.92 | 0.22 0.31 1.88 | 0.01 | 0.07 |
| F19 | 1.96 | 0.39 −1.89 0.33 | 0.10 | 0.01 |
| F22 | 2.00 | 1.98 0.29 −0.07 | 0.15 | 0.02 |
| F44 | 2.04 | −1.97 −0.28 0.47 | 0.18 | 0.02 |
| F77 | 3.37 | −1.90 −2.77 −0.20 | 0.06 | 0.00 |
| F27 | 3.38 | 1.85 2.78 0.52 | 0.02 | 0.00 |
| F24 | 3.49 | 1.99 1.87 −2.17 | 0.03 | 0.00 |
| F40 | 3.55 | −0.60 2.87 2.00 | 0.06 | 0.00 |
| F57 | 3.56 | 1.80 −2.06 −2.28 | 0.03 | 0.00 |
| F2 | 3.68 | −2.11 1.85 −2.37 | 0.05 | −0.04 |
| F35 | 3.68 | −1.81 −1.97 −2.54 | 0.04 | −0.04 |

VASP's levels round the last filled one were these, in eV.

```
 spin component 1
 k-point     1 :       0.2300    0.2700   -0.2080
  band No.  band energies     occupation
    456      -0.8216      1.00000
    457      -0.7612      1.00000
    458      -0.7079      1.00000
    459      -0.6491      1.00000
    460      -0.5782      1.00000
    461      -0.4062      1.00000
    462       0.7416      0.00000
    463       1.3642      0.00000
    464       2.0382      0.00000
    465       2.1393      0.00000
    466       2.4158      0.00000
    467       2.4708      0.00000
 spin component 2
 k-point     1 :       0.2300    0.2700   -0.2080
  band No.  band energies     occupation
    433      -1.2221      1.00000
    434      -1.2003      1.00000
    435      -1.1767      1.00000
    436      -1.1066      1.00000
    437      -1.0246      1.00000
    438      -0.9525      1.00000
    439       2.6393      0.00000
    440       2.6636      0.00000
    441       2.7421      0.00000
    442       2.7677      0.00000
    443       2.8176      0.00000
    444       2.8264      0.00000
```

The mean potential at the atoms differs from the perfect cell's so that −0.064 eV is added to each, and the perfect cell's highest filled level, −0.296 eV, is taken away. The shares are from VASP's projections on the atoms.

| Spin | Band | Level (eV) | Filling | Atoms spanned | Largest shares |
|---|---|---|---|---|---|
| up | 461 | −0.17 | 1.00 | 12.1 | Mn94 13%, Mn97 12%, Mn95 12% |
| up | 462 | 0.97 | 0.00 | 2.2 | Mn96 66%, F66 7%, F88 7% |
| down | 438 | −0.72 | 1.00 | 2.8 | F12 58%, F79 9%, F1 6% |
| down | 439 | 2.87 | 0.00 | 1.4 | Fe102 84%, Mn96 9% |

VASP's potentials at the atoms were these, in eV.

```
       1 -80.9530       2 -81.1204       3 -82.3419       4 -82.7265       5 -82.9593
       6 -82.8190       7 -82.2694       8 -83.0618       9 -82.3964      10 -82.4206
      11 -82.2015      12 -80.6683      13 -82.3474      14 -82.2771      15 -82.7975
      16 -82.0194      17 -82.7380      18 -82.3265      19 -82.3148      20 -82.3282
      21 -82.3470      22 -82.4431      23 -81.4328      24 -82.3838      25 -82.1435
      26 -82.7688      27 -82.4302      28 -81.6583      29 -82.3322      30 -81.9346
      31 -82.2723      32 -82.2817      33 -82.0531      34 -81.4073      35 -81.0380
      36 -81.1267      37 -82.8128      38 -82.7869      39 -82.6762      40 -82.2046
      41 -82.9203      42 -82.4331      43 -82.3071      44 -82.7059      45 -82.3047
      46 -81.1847      47 -82.3321      48 -82.7594      49 -82.8518      50 -82.8061
      51 -82.3647      52 -83.0488      53 -82.3373      54 -82.6276      55 -82.5137
      56 -80.9963      57 -82.3057      58 -82.3813      59 -82.7742      60 -82.1082
      61 -82.7491      62 -82.4570      63 -83.0449      64 -82.3946      65 -82.4231
      66 -83.7014      67 -81.4169      68 -82.3785      69 -82.0656      70 -82.7165
      71 -82.4281      72 -81.6497      73 -82.9295      74 -82.9042      75 -82.4349
      76 -82.3553      77 -82.1718      78 -81.2602      79 -81.1246      80 -80.9898
      81 -82.7707      82 -82.7804      83 -82.7085      84 -82.5131      85 -82.7832
      86 -82.5646      87 -82.3999      88 -83.8445      89 -62.3971      90 -62.4243
      91 -62.3752      92 -62.4182      93 -79.5260      94 -79.6061      95 -79.7335
      96 -82.4182      97 -79.6505      98 -79.7786      99 -56.7990     100 -56.7494
     101 -56.7959     102 -56.8747     103 -88.3441     104 -88.5461     105 -88.2800
     106 -88.6493     107-111.4585     108-111.4842     109-111.1528     110-111.4136
     111-111.2841     112-111.4057
```

The point-charge model gives +0.200 eV for the images. Beyond 4.36 Å the 84 far atoms' potentials differ from the model's by −0.017 V, with a scatter of 0.065 V. So E_corr = 0.200 − (−1)(−0.017) = +0.182 eV.

E_defect − E_perfect = −1004.7559 − (−1004.5352) = −0.221 eV.

With the second sampling of k the same atoms gave this.

```
   1 F= -.10047733E+04 E0= -.10047733E+04  d E =-.440270E-16  mag=    23.0000
```

There the difference is −1004.7733 − (−1004.5480) = −0.225 eV. The error bar is √(0.005² + 0.065² + 0.004²), which is rounded to 0.07 eV.

Against a free electron at the band's edge its energy is −0.221 + 0.182 + (−1)(0.634) = −0.67 ± 0.07 eV. A negative value means that it traps itself.

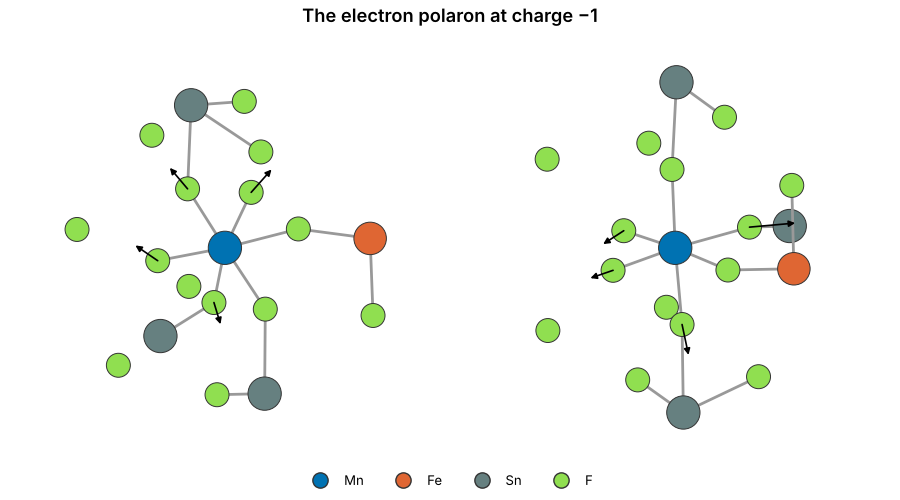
The relaxed atoms within 3.9 Å of the electron polaron at charge −1, in two views. An arrow starts at an atom's new place and shows the move that brought it there, 6 times enlarged, where that is over 0.1 Å.

### All the formation energies

| Defect | Charge | fixed by the rival phases (eV) | Error bar (eV) |
|---|---|---|---|
| Zr vacancy | −1 | 3.80 | 0.25 |
| Zr vacancy | −2 | 4.44 | 0.32 |
| Zr vacancy | −3 | 4.87 | 1.11 |
| Zr vacancy | −4 | 5.69 | 1.15 |
| Zr interstitial | +4 | 6.70 | 1.23 |
| Zr interstitial | +3 | 6.27 | 0.75 |
| Zr interstitial | +2 | 4.97 | 0.77 |
| Zr-on-Ti antisite | +1 | 0.60 | 0.12 |
| Zr-on-Ti antisite | 0 | 0.73 | 0.01 |
| Zr-on-Ti antisite | −1 | 0.94 | 0.17 |
| Zr-on-Mn antisite | +1 | 0.69 | 0.12 |
| Zr-on-Mn antisite | 0 | 0.68 | 0.01 |
| Zr-on-Mn antisite | −1 | 0.97 | 0.36 |
| Zr-on-Fe antisite | +2 | 1.12 | 0.44 |
| Zr-on-Fe antisite | +1 | 0.93 | 0.10 |
| Zr-on-Sn antisite | 0 | 0.08 | 0.02 |
| Zr-on-Sn antisite | −1 | 0.29 | 0.11 |
| Ti vacancy | −1 | 2.65 | 0.25 |
| Ti vacancy | −2 | 3.16 | 0.70 |
| Ti vacancy | −3 | 3.54 | 0.99 |
| Ti vacancy | −4 | 4.94 | 1.48 |
| Ti interstitial | +4 | 5.48 | 2.02 |
| Ti interstitial | +2 | 3.86 | 0.82 |
| Ti-on-Zr antisite | +1 | 0.36 | 0.20 |
| Ti-on-Zr antisite | 0 | 0.38 | 0.01 |
| Ti-on-Mn antisite | +1 | −0.08 | 0.10 |
| Ti-on-Mn antisite | 0 | −0.07 | 0.01 |
| Ti-on-Mn antisite | −1 | 0.22 | 0.35 |
| Ti-on-Fe antisite | +2 | 0.58 | 0.44 |
| Ti-on-Fe antisite | +1 | 0.39 | 0.08 |
| Ti-on-Sn antisite | 0 | −0.05 | 0.01 |
| Ti-on-Sn antisite | −1 | 0.01 | 0.10 |
| Mn vacancy | +1 | 1.96 | 0.16 |
| Mn vacancy | 0 | 1.03 | 0.01 |
| Mn vacancy | −1 | 1.59 | 0.17 |
| Mn vacancy | −2 | 1.82 | 0.37 |
| Mn vacancy | −3 | 2.29 | 0.89 |
| Mn vacancy | −4 | 4.13 | 1.02 |
| Mn interstitial | +4 | 5.82 | 0.96 |
| Mn interstitial | +3 | 4.28 | 0.67 |
| Mn-on-Zr antisite | 0 | 1.24 | 0.01 |
| Mn-on-Zr antisite | −1 | 1.18 | 0.10 |
| Mn-on-Ti antisite | +1 | 0.06 | 0.17 |
| Mn-on-Ti antisite | 0 | 0.01 | 0.01 |
| Mn-on-Ti antisite | −1 | 0.20 | 0.17 |
| Mn-on-Fe antisite | +2 | 0.63 | 0.71 |
| Mn-on-Fe antisite | +1 | 0.03 | 0.20 |
| Mn-on-Fe antisite | 0 | 0.13 | 0.01 |
| Mn-on-Fe antisite | −1 | 0.34 | 0.18 |
| Mn-on-Sn antisite | +1 | 0.52 | 0.32 |
| Mn-on-Sn antisite | 0 | −0.26 | 0.01 |
| Mn-on-Sn antisite | −1 | −0.03 | 0.09 |
| Fe vacancy | −1 | 2.79 | 0.27 |
| Fe vacancy | −2 | 3.35 | 0.52 |
| Fe interstitial | +1 | 4.04 | 0.27 |
| Fe interstitial | 0 | 4.71 | 0.01 |
| Fe-on-Zr antisite | +1 | 1.08 | 0.23 |
| Fe-on-Zr antisite | 0 | 0.95 | 0.01 |
| Fe-on-Zr antisite | −1 | 1.21 | 0.09 |
| Fe-on-Zr antisite | −2 | 1.54 | 0.35 |
| Fe-on-Ti antisite | +1 | 0.15 | 0.18 |
| Fe-on-Ti antisite | 0 | 0.23 | 0.04 |
| Fe-on-Ti antisite | −1 | 0.45 | 0.21 |
| Fe-on-Ti antisite | −2 | 0.95 | 0.66 |
| Fe-on-Mn antisite | +1 | 0.52 | 0.28 |
| Fe-on-Mn antisite | 0 | 0.13 | 0.01 |
| Fe-on-Mn antisite | −1 | 0.36 | 0.06 |
| Fe-on-Mn antisite | −2 | 0.97 | 0.25 |
| Fe-on-Sn antisite | +1 | 0.64 | 0.31 |
| Fe-on-Sn antisite | 0 | 0.00 | 0.01 |
| Fe-on-Sn antisite | −1 | 0.24 | 0.09 |
| Fe-on-Sn antisite | −2 | 1.08 | 0.27 |
| Sn vacancy | −2 | 3.99 | 0.37 |
| Sn vacancy | −3 | 4.83 | 0.65 |
| Sn vacancy | −4 | 6.05 | 1.17 |
| Sn interstitial | +4 | 8.51 | 0.98 |
| Sn interstitial | +3 | 7.41 | 0.58 |
| Sn interstitial | +2 | 7.31 | 0.30 |
| Sn-on-Zr antisite | +1 | −0.07 | 0.20 |
| Sn-on-Zr antisite | 0 | −0.02 | 0.01 |
| Sn-on-Zr antisite | −1 | 0.17 | 0.16 |
| Sn-on-Zr antisite | −2 | 0.74 | 0.58 |
| Sn-on-Ti antisite | +1 | 0.08 | 0.13 |
| Sn-on-Ti antisite | 0 | 0.15 | 0.01 |
| Sn-on-Ti antisite | −1 | 0.36 | 0.18 |
| Sn-on-Ti antisite | −2 | 0.89 | 0.64 |
| Sn-on-Mn antisite | +1 | 0.12 | 0.11 |
| Sn-on-Mn antisite | 0 | 0.13 | 0.01 |
| Sn-on-Mn antisite | −1 | 0.43 | 0.35 |
| Sn-on-Mn antisite | −2 | 1.81 | 0.79 |
| Sn-on-Fe antisite | +1 | 0.32 | 0.08 |
| Sn-on-Fe antisite | 0 | 0.23 | 0.01 |
| F vacancy | +1 | 0.25 | 0.11 |
| F vacancy | 0 | −0.08 | 0.01 |
| F interstitial | +1 | 0.16 | 0.14 |
| F interstitial | 0 | 0.40 | 0.01 |
| F interstitial | −1 | 0.79 | 0.09 |

These are for a Fermi level at the valence band's top, and each grows by its charge times the Fermi level.

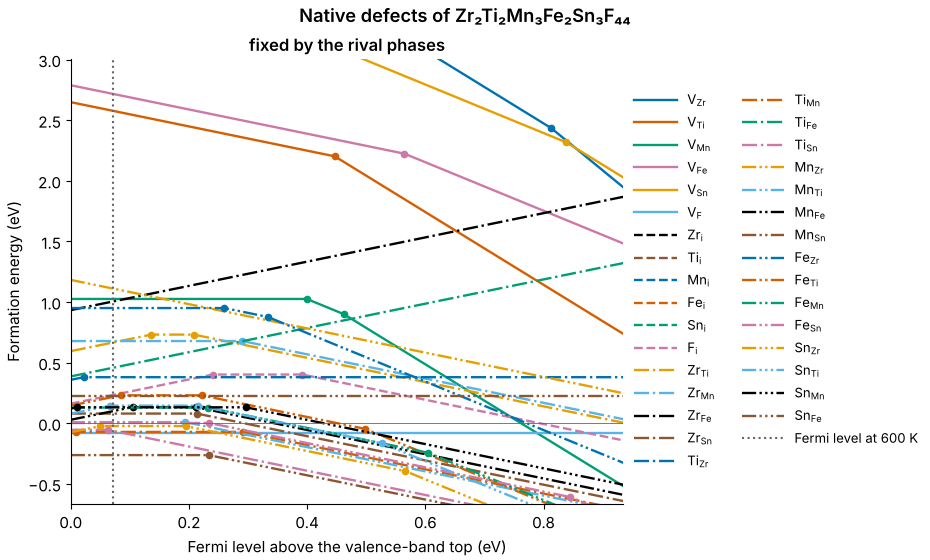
Each defect's formation energy against the Fermi level, in the lowest of the charge states that gave an energy, at the chemical potentials that the rival phases calculated here fix. A line's slope is the charge, and a dot is a transition level. Vacancies (V) are solid, interstitials (i) dashed and antisites dash-dotted. The dotted line is the Fermi level at which the undoped crystal is neutral at 600 K. Lines above 3.0 eV or below −0.7 eV are cut off.

| Defect | Transition levels (eV above the valence band's top) |
|---|---|
| Zr vacancy | (−1/−3) at 0.54 ± 0.57; (−3/−4) at 0.81 ± 1.60 |
| Zr interstitial | +2 throughout, of the charges tried |
| Zr-on-Ti antisite | (+1/0) at 0.14 ± 0.12; (0/−1) at 0.21 ± 0.17 |
| Zr-on-Mn antisite | (0/−1) at 0.29 ± 0.36 |
| Zr-on-Fe antisite | +1 throughout, of the charges tried (no energy for charge 0) |
| Zr-on-Sn antisite | (0/−1) at 0.21 ± 0.11 |
| Ti vacancy | (−1/−3) at 0.45 ± 0.51 |
| Ti interstitial | +2 throughout, of the charges tried (no energy for charge +3) |
| Ti-on-Zr antisite | (+1/0) at 0.02 ± 0.20 (no energy for charge −1) |
| Ti-on-Mn antisite | (+1/0) at 0.01 ± 0.10; (0/−1) at 0.29 ± 0.35 |
| Ti-on-Fe antisite | +1 throughout, of the charges tried (no energy for charge 0) |
| Ti-on-Sn antisite | (0/−1) at 0.06 ± 0.10 |
| Mn vacancy | (0/−2) at 0.40 ± 0.18; (−2/−3) at 0.46 ± 0.96 |
| Mn interstitial | +3 throughout, of the charges tried (no energy for charge +2) |
| Mn-on-Zr antisite | −1 throughout, of the charges tried |
| Mn-on-Ti antisite | (0/−1) at 0.19 ± 0.17 |
| Mn-on-Fe antisite | (+1/0) at 0.10 ± 0.20; (0/−1) at 0.21 ± 0.18 |
| Mn-on-Sn antisite | (0/−1) at 0.23 ± 0.09 |
| Fe vacancy | (−1/−2) at 0.56 ± 0.58 |
| Fe interstitial | (+1/0) at 0.67 ± 0.27 (no energy for charge +2) |
| Fe-on-Zr antisite | (0/−1) at 0.26 ± 0.09; (−1/−2) at 0.33 ± 0.36 |
| Fe-on-Ti antisite | (+1/0) at 0.08 ± 0.18; (0/−1) at 0.22 ± 0.21; (−1/−2) at 0.50 ± 0.69 |
| Fe-on-Mn antisite | (0/−1) at 0.23 ± 0.06; (−1/−2) at 0.60 ± 0.26 |
| Fe-on-Sn antisite | (0/−1) at 0.23 ± 0.08; (−1/−2) at 0.84 ± 0.28 |
| Sn vacancy | (−2/−3) at 0.84 ± 0.75 |
| Sn interstitial | +2 throughout, of the charges tried |
| Sn-on-Zr antisite | (+1/0) at 0.05 ± 0.20; (0/−1) at 0.19 ± 0.16; (−1/−2) at 0.57 ± 0.60 |
| Sn-on-Ti antisite | (+1/0) at 0.07 ± 0.12; (0/−1) at 0.22 ± 0.18; (−1/−2) at 0.53 ± 0.66 |
| Sn-on-Mn antisite | (+1/0) at 0.01 ± 0.11; (0/−1) at 0.30 ± 0.35 |
| Sn-on-Fe antisite | 0 throughout, of the charges tried (no energy for charge −1) |
| F vacancy | 0 throughout, of the charges tried (no energy for charge −1) |
| F interstitial | (+1/0) at 0.24 ± 0.14; (0/−1) at 0.39 ± 0.09 |

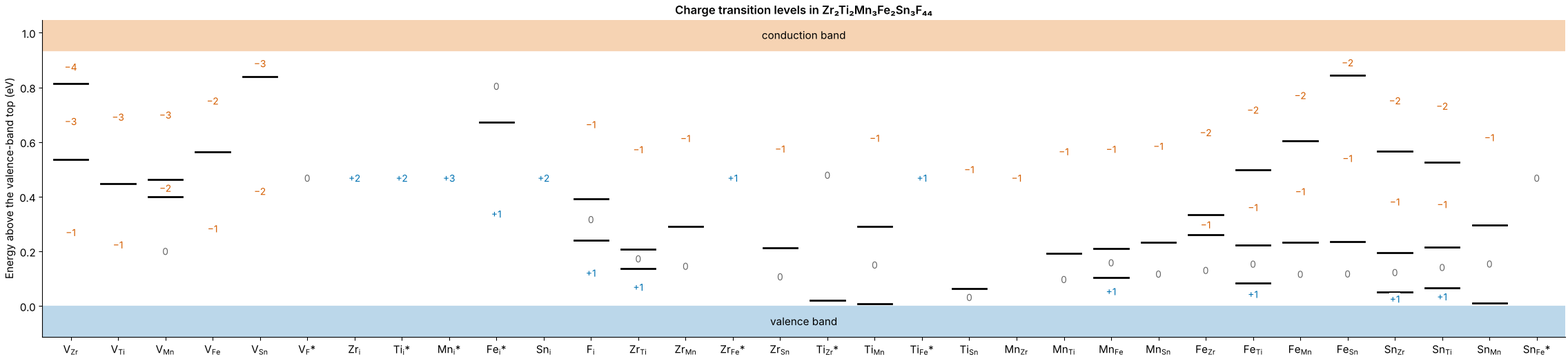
Each defect's transition levels in the gap, as black bars, with the charge that it takes for a Fermi level between them. Only some charges were tried, so a level can be missing, most of all for a dear defect. A defect without a bar keeps one of those charges across the gap, and a range too narrow for a label has none. A star marks one for which some charge gave no energy, so that its levels may be incomplete or misplaced. No error bars are drawn, though for 2 of these levels they exceed the gap.

### Disorder that keeps the composition

A set of defects that changes neither the composition nor the charge has an energy that depends on no chemical potential or band edge. Its members are far apart, and take the cheapest of their calculated charges that cancel, one for each kind. Where a charge gave no energy, that can force unlikely ones, and the sum is only an upper bound. In its error bar their changes with k add with their signs. A set whose energy is negative means that this ordering isn't the lowest, so the equilibrium below is only formal.

| Set | Defects | Their E_f against the pure elements (eV) | Sum (eV) | For each defect (eV) |
|---|---|---|---|---|
| Mn–Sn exchange | Mn-on-Sn antisite at 0, Sn-on-Mn antisite at 0 | (0.17) + (−0.30) | −0.13 ± 0.01 | −0.07 |
| Ti–Mn exchange | Ti-on-Mn antisite at 0, Mn-on-Ti antisite at 0 | (−5.29) + (5.23) | −0.06 ± 0.01 | −0.03 |
| Zr–Sn exchange | Zr-on-Sn antisite at 0, Sn-on-Zr antisite at 0 | (−7.16) + (7.21) | 0.06 ± 0.02 | 0.03 |
| Ti–Sn exchange | Ti-on-Sn antisite at −1, Sn-on-Ti antisite at +1 | (−4.78) + (4.87) | 0.09 ± 0.16 | 0.04 |
| Fe–Sn exchange | Fe-on-Sn antisite at 0, Sn-on-Fe antisite at 0 | (0.77) + (−0.54) | 0.23 ± 0.01 | 0.12 |
| Mn–Fe exchange | Mn-on-Fe antisite at 0, Fe-on-Mn antisite at 0 | (−0.20) + (0.46) | 0.26 ± 0.01 | 0.13 |
| F Frenkel pair | F vacancy at 0, F interstitial at 0 | (0.21) + (0.11) | 0.32 ± 0.01 | 0.16 |
| Ti–Fe exchange | Ti-on-Fe antisite at +1, Fe-on-Ti antisite at −1 | (−5.17) + (6.01) | 0.84 ± 0.23 | 0.42 |
| Zr–Ti exchange | Zr-on-Ti antisite at 0, Ti-on-Zr antisite at 0 | (−1.72) + (2.83) | 1.11 ± 0.02 | 0.56 |
| Zr–Mn exchange | Zr-on-Mn antisite at +1, Mn-on-Zr antisite at −1 | (−6.97) + (8.85) | 1.88 ± 0.16 | 0.94 |
| Zr–Fe exchange | Zr-on-Fe antisite at +1, Fe-on-Zr antisite at −1 | (−7.07) + (9.21) | 2.14 ± 0.13 | 1.07 |
| Schottky set | 44 × F vacancy at +1, 2 × Fe vacancy at −2, 3 × Mn vacancy at −4, 3 × Sn vacancy at −4, 2 × Ti vacancy at −4, 2 × Zr vacancy at −4 | 44 × (0.54) + 2 × (14.31) + 3 × (15.42) + 3 × (17.77) + 2 × (21.45) + 2 × (24.64), with 56 atoms returned to the crystal at −3.120 each | 69.52 ± 7.77 | 1.24 |
| Mn Frenkel pair | Mn vacancy at −3, Mn interstitial at +3 | (13.58) + (−7.01) | 6.57 ± 1.11 | 3.28 |
| Fe Frenkel pair | Fe vacancy at −1, Fe interstitial at +1 | (13.75) + (−6.92) | 6.83 ± 0.39 | 3.41 |
| Ti Frenkel pair | Ti vacancy at −2, Ti interstitial at +2 | (19.67) + (−12.65) | 7.02 ± 1.08 | 3.51 |
| Zr Frenkel pair | Zr vacancy at −2, Zr interstitial at +2 | (23.39) + (−13.98) | 9.41 ± 0.83 | 4.70 |
| Sn Frenkel pair | Sn vacancy at −2, Sn interstitial at +2 | (15.72) + (−4.41) | 11.31 ± 0.48 | 5.65 |

### A larger supercell

The error bars leave out the supercell's size, so the leading defects were relaxed again in 168 atoms, a cell with edges of 13.34, 13.77 and 13.94 Å. Only the directions in which it grew are tested. Each started from the smaller cell's displacements, with the k-point (0.230, −0.230, 0.292).

The perfect supercell's runs took 28 min of wall time on 60 CPU cores. VASP's last iterations for it, and its energy in eV, were these.

```
       N       E                     dE             d eps       ncg     rms          rms(c)
...
DAV:   7    -0.150687819642E+04    0.48896E-02   -0.10106E-02  3645   0.223E-01    0.392E-01
DAV:   8    -0.150687255925E+04    0.56372E-02   -0.67853E-03  3360   0.227E-01    0.217E-01
DAV:   9    -0.150686896369E+04    0.35956E-02   -0.48604E-03  3285   0.225E-01    0.138E-01
DAV:  10    -0.150686641113E+04    0.25526E-02   -0.50766E-03  3495   0.293E-01    0.129E-01
DAV:  11    -0.150686616255E+04    0.24858E-03   -0.58870E-03  3030   0.178E-01    0.179E-01
DAV:  12    -0.150686599860E+04    0.16395E-03   -0.82787E-04  1875   0.604E-02
   1 F= -.15068660E+04 E0= -.15068660E+04  d E =-.472926E-51  mag=    33.0000

  free  energy   TOTEN  =     -1506.86599860 eV
  energy  without entropy=    -1506.86599860  energy(sigma->0) =    -1506.86599860
```

It printed this electrostatic potential at each atom, as an electron's energy in eV. Its atoms are F 1 to 132, Ti 133 to 138, Mn 139 to 147, Fe 148 to 153, Zr 154 to 159 and Sn 160 to 168.

```
       1 -82.2792       2 -81.0574       3 -82.2262       4 -82.6188       5 -82.9104
       6 -82.6524       7 -82.2789       8 -83.2760       9 -82.2568      10 -82.4363
      11 -82.4728      12 -80.9847      13 -82.2115      14 -82.2632      15 -82.6309
      16 -82.0134      17 -82.6116      18 -82.4195      19 -83.1560      20 -82.3029
      21 -82.2974      22 -83.6646      23 -81.6344      24 -82.2465      25 -82.0293
      26 -82.6206      27 -82.5204      28 -81.5120      29 -82.8281      30 -82.9375
      31 -82.2902      32 -82.2836      33 -82.2501      34 -81.4148      35 -81.0199
      36 -81.0120      37 -82.6423      38 -82.9574      39 -82.5411      40 -82.4326
      41 -83.0449      42 -82.4347      43 -82.2565      44 -83.8361      45 -82.2753
      46 -81.0587      47 -82.2313      48 -82.6144      49 -82.9102      50 -82.6511
      51 -82.2748      52 -83.2754      53 -82.2507      54 -82.4384      55 -82.4705
      56 -80.9862      57 -82.2106      58 -82.2711      59 -82.6325      60 -82.0173
      61 -82.6107      62 -82.4225      63 -83.1500      64 -82.2989      65 -82.3016
      66 -83.6602      67 -81.6325      68 -82.2445      69 -82.0223      70 -82.6176
      71 -82.5224      72 -81.5139      73 -82.8241      74 -82.9366      75 -82.3009
      76 -82.2882      77 -82.2553      78 -81.4141      79 -81.0198      80 -81.0118
      81 -82.6479      82 -82.9631      83 -82.5498      84 -82.4325      85 -83.0549
      86 -82.4371      87 -82.2701      88 -83.8328      89 -82.2803      90 -81.0588
      91 -82.2254      92 -82.6199      93 -82.9067      94 -82.6506      95 -82.2748
      96 -83.2724      97 -82.2461      98 -82.4352      99 -82.4753     100 -80.9863
     101 -82.2080     102 -82.2687     103 -82.6327     104 -82.0218     105 -82.6085
     106 -82.4265     107 -83.1477     108 -82.2991     109 -82.2971     110 -83.6604
     111 -81.6333     112 -82.2457     113 -82.0179     114 -82.6180     115 -82.5224
     116 -81.5135     117 -82.8239     118 -82.9370     119 -82.2926     120 -82.2808
     121 -82.2518     122 -81.4110     123 -81.0212     124 -81.0027     125 -82.6457
     126 -82.9587     127 -82.5504     128 -82.4355     129 -83.0475     130 -82.4418
     131 -82.2647     132 -83.8269     133 -62.2627     134 -62.2929     135 -62.2650
     136 -62.2910     137 -62.2584     138 -62.2896     139 -82.4438     140 -79.5389
     141 -79.6476     142 -82.4424     143 -79.5391     144 -79.6509     145 -82.4393
     146 -79.5379     147 -79.6489     148 -56.7764     149 -56.8131     150 -56.7828
     151 -56.8129     152 -56.7744     153 -56.8077     154 -88.2393     155 -88.5634
     156 -88.2395     157 -88.5718     158 -88.2317     159 -88.5693     160-111.7970
     161-111.5124     162-111.4072     163-111.8024     164-111.5123     165-111.4060
     166-111.7976     167-111.5125     168-111.4076
```

#### The Mn-on-Sn antisite at 0

VASP's energies, step by step, were these.

```
   1 F= -.14936012E+04 E0= -.14935972E+04  d E =-.805585E-02  mag=    28.0011
   1 F= -.14938670E+04 E0= -.14938638E+04  d E =-.149387E+04  mag=    28.0001
   2 F= -.14939973E+04 E0= -.14939946E+04  d E =-.149400E+04  mag=    28.0004
   3 F= -.14940432E+04 E0= -.14940413E+04  d E =-.149404E+04  mag=    27.9996
   4 F= -.14940762E+04 E0= -.14940755E+04  d E =-.149408E+04  mag=    27.9991
   5 F= -.14941240E+04 E0= -.14941240E+04  d E =-.149412E+04  mag=    28.0000
   6 F= -.14937318E+04 E0= -.14937318E+04  d E =-.149373E+04  mag=    28.0001
   7 F= -.14941557E+04 E0= -.14941557E+04  d E =-.149416E+04  mag=    28.0001
   8 F= -.14941725E+04 E0= -.14941725E+04  d E =-.149417E+04  mag=    27.9999
   9 F= -.14941913E+04 E0= -.14941913E+04  d E =-.149419E+04  mag=    28.0002
  10 F= -.14938742E+04 E0= -.14938742E+04  d E =-.149387E+04  mag=    28.0000
  11 F= -.14942406E+04 E0= -.14942406E+04  d E =-.149424E+04  mag=    28.0003
  12 F= -.14941447E+04 E0= -.14941447E+04  d E =-.149414E+04  mag=    28.0001
  13 F= -.14942970E+04 E0= -.14942970E+04  d E =-.149430E+04  mag=    27.9999
  14 F= -.14943002E+04 E0= -.14943002E+04  d E =-.149430E+04  mag=    28.0001
  15 F= -.14943092E+04 E0= -.14943092E+04  d E =-.149431E+04  mag=    28.0001
  16 F= -.14943084E+04 E0= -.14943084E+04  d E =-.149431E+04  mag=    27.9999
  17 F= -.14943083E+04 E0= -.14943083E+04  d E =-.149431E+04  mag=    28.0000
  18 F= -.14943083E+04 E0= -.14943083E+04  d E =-.149431E+04  mag=    28.0000
  19 F= -.14943137E+04 E0= -.14943137E+04  d E =-.149431E+04  mag=    28.0000
  20 F= -.14943116E+04 E0= -.14943116E+04  d E =-.149431E+04  mag=    28.0000
  21 F= -.14943148E+04 E0= -.14943148E+04  d E =-.149431E+04  mag=    28.0000
  22 F= -.14943136E+04 E0= -.14943136E+04  d E =-.149431E+04  mag=    28.0001
   1 F= -.14943160E+04 E0= -.14943160E+04  d E =-.174160E-11  mag=    28.0000

  free  energy   TOTEN  =     -1494.31601564 eV
  energy  without entropy=    -1494.31601564  energy(sigma->0) =    -1494.31601564
```

The difference from the perfect cell is −1494.3160 − (−1506.8660) = 12.550 eV. So the formation energy changes by (12.550) − (12.625) = −0.07 eV. The relaxation took 37 min of wall time on 60 CPU cores.

#### The F vacancy at 0

VASP's energies, step by step, were these.

```
   1 F= -.15011379E+04 E0= -.15011379E+04  d E =-.476878E-16  mag=    34.0008
   1 F= -.15030005E+04 E0= -.15030005E+04  d E =-.150300E+04  mag=    33.9989
   2 F= -.15030023E+04 E0= -.15030023E+04  d E =-.150300E+04  mag=    34.0002
   3 F= -.15033983E+04 E0= -.15033983E+04  d E =-.150340E+04  mag=    34.0000
   4 F= -.15034879E+04 E0= -.15034879E+04  d E =-.150349E+04  mag=    34.0000
   5 F= -.15035645E+04 E0= -.15035645E+04  d E =-.150356E+04  mag=    34.0001
   6 F= -.15036046E+04 E0= -.15036046E+04  d E =-.150360E+04  mag=    34.0001
   7 F= -.15036554E+04 E0= -.15036554E+04  d E =-.150366E+04  mag=    34.0000
   8 F= -.15035599E+04 E0= -.15035599E+04  d E =-.150356E+04  mag=    34.0001
   9 F= -.15036873E+04 E0= -.15036873E+04  d E =-.150369E+04  mag=    33.9999
  10 F= -.15037094E+04 E0= -.15037094E+04  d E =-.150371E+04  mag=    33.9999
  11 F= -.15037157E+04 E0= -.15037157E+04  d E =-.150372E+04  mag=    34.0001
  12 F= -.15037183E+04 E0= -.15037183E+04  d E =-.150372E+04  mag=    34.0000
  13 F= -.15037188E+04 E0= -.15037188E+04  d E =-.150372E+04  mag=    33.9999
  14 F= -.15037227E+04 E0= -.15037227E+04  d E =-.150372E+04  mag=    34.0000
  15 F= -.15037210E+04 E0= -.15037210E+04  d E =-.150372E+04  mag=    34.0000
  16 F= -.15037257E+04 E0= -.15037257E+04  d E =-.150373E+04  mag=    34.0000
  17 F= -.15037194E+04 E0= -.15037194E+04  d E =-.150372E+04  mag=    34.0000
  18 F= -.15037258E+04 E0= -.15037258E+04  d E =-.150373E+04  mag=    34.0000
  19 F= -.15037222E+04 E0= -.15037222E+04  d E =-.150372E+04  mag=    34.0000
  20 F= -.15037272E+04 E0= -.15037272E+04  d E =-.150373E+04  mag=    34.0000
  21 F= -.15037264E+04 E0= -.15037264E+04  d E =-.150373E+04  mag=    34.0000
   1 F= -.15037280E+04 E0= -.15037280E+04  d E =-.127250E-68  mag=    34.0000

  free  energy   TOTEN  =     -1503.72804052 eV
  energy  without entropy=    -1503.72804052  energy(sigma->0) =    -1503.72804052
```

The difference from the perfect cell is −1503.7280 − (−1506.8660) = 3.138 eV. So the formation energy changes by (3.138) − (3.066) = +0.07 eV. The relaxation took 51 min of wall time on 60 CPU cores.

The tables and diagrams keep the smaller cell's energies, so that all the defects are treated alike.

### Equilibrium

A charge state's concentration is its sites per cm³ times exp(−E_f/kT), held below the number of sites, which a defect's charges share, and the Fermi level is where all charges cancel. Different defects don't compete for a site. Only the chosen site and its equivalents are counted. The entropy of vibrations and of spins is left out, as are clusters of defects. Free carriers follow Boltzmann's statistics in one parabolic valley, whose mass comes from the curvatures along x, y and z at the band's very edge. Those are taken from the calculation that relaxed the crystal with no Hubbard term and parallel spins. In a band this undercounts the states, and so the carriers, if there are several valleys, other bands near the edge, or a heavy direction between the axes. No curvature was calculated for the band that holds the holes here, so they take the free electron's mass. No curvature was calculated for the band that holds the electrons here, so they take the free electron's mass. With a net moment each edge is taken to have one spin, so a band offers (2πmkT/h²)^(3/2) states, which at 600 K is 3.5×10¹⁹ cm⁻³ for holes and 3.5×10¹⁹ cm⁻³ for electrons. Self-trapped carriers count towards the neutrality too, with one site on each ion of the kind that holds them. The temperatures are chosen to show the trend, and aren't a recipe for growth. The crystal may not survive the higher ones.

#### fixed by the rival phases

|  | 450 K | 600 K | 750 K | 900 K | E_f at 600 K (eV) |
|---|---|---|---|---|---|
| Fermi level (eV) | 0.07 | 0.07 | 0.07 | 0.07 |  |
| Mn-on-Sn antisite at 0 (cm⁻³) | 1.4×10²¹ | 1.4×10²¹ | 1.3×10²¹ | 1.2×10²¹ | −0.26 |
| F vacancy at 0 (cm⁻³) | 1.3×10²¹ | 1.2×10²¹ | 1.1×10²¹ | 1.1×10²¹ | −0.08 |
| Ti-on-Mn antisite at 0 (cm⁻³) | 1.0×10²¹ | 9.1×10²⁰ | 8.2×10²⁰ | 7.4×10²⁰ | −0.07 |
| Fe-on-Sn antisite at 0 (cm⁻³) | 6.8×10²⁰ | 6.8×10²⁰ | 6.7×10²⁰ | 6.6×10²⁰ | 0.00 |
| Ti-on-Sn antisite at −1 (cm⁻³) | 6.9×10²⁰ | 6.7×10²⁰ | 6.3×10²⁰ | 6.0×10²⁰ | −0.06 |
| Sn-on-Zr antisite at 0 (cm⁻³) | 6.4×10²⁰ | 6.0×10²⁰ | 5.5×10²⁰ | 5.2×10²⁰ | −0.02 |
| Mn-on-Ti antisite at 0 (cm⁻³) | 6.0×10²⁰ | 5.9×10²⁰ | 5.8×10²⁰ | 5.6×10²⁰ | 0.01 |
| Ti-on-Sn antisite at 0 (cm⁻³) | 5.9×10²⁰ | 5.6×10²⁰ | 5.5×10²⁰ | 5.5×10²⁰ | −0.05 |
| Sn-on-Zr antisite at +1 (cm⁻³) | 4.0×10²⁰ | 3.9×10²⁰ | 4.0×10²⁰ | 4.1×10²⁰ | 0.00 |
| Ti-on-Mn antisite at +1 (cm⁻³) | 2.2×10²⁰ | 2.7×10²⁰ | 3.0×10²⁰ | 3.4×10²⁰ | −0.01 |
| Zr-on-Sn antisite at 0 (cm⁻³) | 1.6×10²⁰ | 2.5×10²⁰ | 3.1×10²⁰ | 3.6×10²⁰ | 0.08 |
| Mn-on-Fe antisite at +1 (cm⁻³) | 1.0×10²⁰ | 1.7×10²⁰ | 2.2×10²⁰ | 2.7×10²⁰ | 0.10 |
| Fe-on-Mn antisite at 0 (cm⁻³) | 4.8×10¹⁹ | 1.1×10²⁰ | 1.7×10²⁰ | 2.2×10²⁰ | 0.13 |
| Sn-on-Mn antisite at 0 (cm⁻³) | 4.6×10¹⁹ | 1.0×10²⁰ | 1.6×10²⁰ | 2.0×10²⁰ | 0.13 |
| Free holes (cm⁻³) | 3.9×10¹⁸ | 8.8×10¹⁸ | 1.6×10¹⁹ | 2.6×10¹⁹ |  |
| Free electrons (cm⁻³) | 4.5×10⁹ | 2.0×10¹² | 7.9×10¹³ | 9.3×10¹⁴ |  |
| Fermi level after cooling to 300 K (eV) | 0.06 | 0.07 | 0.08 | 0.09 |  |
| Free holes after cooling (cm⁻³) | 1.0×10¹⁸ | 7.9×10¹⁷ | 6.0×10¹⁷ | 4.6×10¹⁷ |  |
| Free electrons after cooling (cm⁻³) | 3.0×10⁴ | 3.9×10⁴ | 5.2×10⁴ | 6.8×10⁴ |  |
| Self-trapped electrons (cm⁻³) | 2.8×10¹⁹ | 1.0×10²⁰ | 2.1×10²⁰ | 3.3×10²⁰ |  |
| Self-trapped electrons after cooling (cm⁻³) | 2.0×10¹⁸ | 2.6×10¹⁸ | 3.4×10¹⁸ | 4.5×10¹⁸ |  |

The neutrality was solved again 300 times, with each formation and trapping energy drawn independently from its error bar. The middle 68% of those put the Fermi level at 600 K at 0.01 to 0.11 eV and the Mn-on-Sn antisite at 0 at 1.1×10²¹ to 1.4×10²¹ cm⁻³, and after cooling gave 1.2×10¹⁷ to 8.4×10¹⁸ free holes and 3.7×10³ to 2.6×10⁵ free electrons per cm³, with 7.2×10¹⁶ to 7.0×10¹⁹ self-trapped electrons.

When fixed by the rival phases, the Mn-on-Sn antisite at 0 fills 95% of the sites equivalent to its own at 600 K, which is beyond the dilute limit, so the figures only show that such disorder is easy. When fixed by the rival phases, the Fermi level comes within 2kT of a band or enters it, where Boltzmann's statistics overcount the carriers.

In cooling, each kind of defect keeps the number that it had when hot, and only its charge changes.

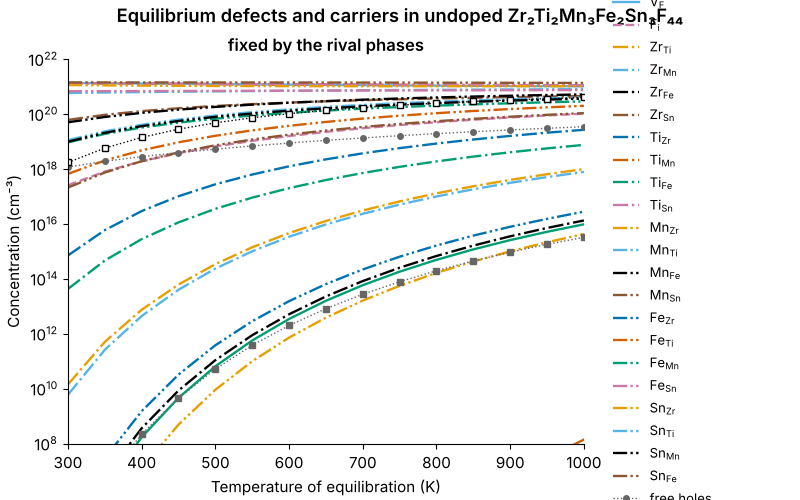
The concentrations of defects, summed over their charge states, and of carriers, if the crystal reaches equilibrium at each temperature. The formation energies and chemical potentials are those at 0 K. Two defects that compensate each other have nearly the same curve, so one can hide the other. What stays below the axis is left out.

### Limits on doping

Doping moves the Fermi level towards a band, which makes the defects of opposite sign cheaper, and it stops where one of them costs nothing. Each limit is taken at the point of the chemical potentials' region that favours it most, which a linear programme finds, and which can lie between corners. For p-type doping that is Δμ = −18.96 eV for Zr, −16.51 eV for Ti, −11.29 eV for Mn, −10.96 eV for Fe, −11.72 eV for Sn and −0.29 eV for F. For n-type doping that is Δμ = −18.96 eV for Zr, −16.51 eV for Ti, −11.29 eV for Mn, −10.96 eV for Fe, −11.72 eV for Sn and −0.29 eV for F. Even under the best conditions for p-type doping, the Ti-on-Mn antisite at +1 costs nothing once the Fermi level falls to 0.08 eV, which is 0.08 eV short of the valence band. Even under the best conditions for n-type doping, the Mn-on-Sn antisite at −1 costs nothing once the Fermi level rises to −0.03 eV, which is 0.96 eV short of the conduction band. This says nothing of whether a suitable dopant exists.

### Limits

The supercell has 112 atoms. In 168 atoms the energy changed by −0.07 eV for the Mn-on-Sn antisite at 0 and +0.07 eV for the F vacancy at 0. Each kind was calculated on one site, from one start for each charge, except for the few that were started again, where the lowest corrected formation energy counts. Clusters and impurities are left out, so the commonest defect is only that among defects of single atoms. The diagrams, the sets and the equilibrium lack the Zr-on-Fe antisite at 0, Ti interstitial at +3, Ti-on-Zr antisite at −1, Ti-on-Fe antisite at 0, Mn interstitial at +2, Fe interstitial at +2, Sn-on-Fe antisite at −1 and F vacancy at −1, for which no run reached a usable energy. In 55 of the states that count the energy had nearly stopped falling, but a force of over 0.1 eV/Å was left. The error bars cover the k-points, the charge correction and the unfinished relaxation, and leave out the cell's size, the functional and any lower minimum that no start found. The gap of 0.94 eV is that of r²SCAN+rVV10+U, and the free carriers and doping limits depend on it. Charges beyond those listed weren't tried. Semilocal DFT tends to bind holes on anions too weakly. In so narrow a gap a defect's own level is hard to tell from a band's, so a state that was counted as the one may be the other. The filling of the shells with U wasn't controlled, so part of an energy's change with k may be a change of filling. Spin–orbit coupling is left out. The balance between an ion's charges, and so the levels and chemical potentials, depends on U. Only one of the polymorph's orderings was used, and it stands for orderings with 21% of the weight at 300 K. The ions' moments start with 3 Mn + 1 Fe up and 1 Fe down in the cell of 56 atoms, an order taken from the study of its magnetism. A Hubbard term is added, with U − J = 4 eV on the d shell of Mn (fitted to give half of HSE06's gap) and 4 eV on the d shell of Fe (fitted to give half of HSE06's gap), in the crystal and in every phase that holds those elements.

## Optical transitions of the defects in polymorph F1 of Zr₂Ti₂Mn₃Fe₂Sn₃F₄₄

Light moves an electron faster than the atoms can follow. So a defect absorbs at its level's distance from a band plus the energy by which its new charge then relaxes, and emits at that distance less the relaxation of its old one. Each of those relaxation energies needs one charge calculated with the atoms where the other charge had left them.

The supercell of 112 atoms, the settings of VASP's r²SCAN+rVV10+U, the formation energy and the crystal's chemical potentials are those of the native point defects. There the perfect cell's energy was −1004.5352 eV, and the band edges gave E_v = −0.301 eV and a gap of 0.94 eV.

In such a cell the atoms screen the old charge q′, and only the electrons screen the new one, q. A unit charge's images cost 0.6915 eV with the electronic permittivity (as DFT gave it for the dielectric response, with principal values of 2.49, 2.50 and 2.53) and 0.1996 eV with the static one, so the relaxed atoms hold a charge p = −q′(1 − 0.1996/0.6915). After Gake, Kumagai, Freysoldt and Oba, the correction is then the old charge's own, less 0.6915(q′ + p)², plus 0.6915(q + p)², less (q + p)C + (q − q′)C′. C is the constant by which the sudden change of potential at the far atoms differs from a point charge's, and C′ is the old charge's such constant, from its table. That point charge is put on the atom with the largest share of the orbital, if that is over a quarter, and otherwise on the defect. A transition's error bar has those two constants' scatter and the two states' change with k. Levels in the gap were taken with common defects first. The list needn't be complete, and some of its defects may be rare.

### The Mn-on-Sn antisite (0/−1)

Among the native defects, the two relaxed states gave these values.

| State | E_defect − E_perfect (eV) | Far atoms' constant (V) | E_corr (eV) | E_f against the pure elements, at E_F = 0 (eV) |
|---|---|---|---|---|
| Mn-on-Sn antisite at 0 | 12.625 | 0.000 | 0.000 | 0.17 |
| Mn-on-Sn antisite at −1 | 12.268 | 0.089 | 0.288 | 0.40 |

At charge 0, with the atoms of charge −1, VASP ended with these iterations and levels, in eV.

```
       N       E                     dE             d eps       ncg     rms          rms(c)
...
DAV:  14    -0.991497157874E+03   -0.51791E-02   -0.62270E-02  2384   0.103E+00    0.157E+00
DAV:  15    -0.991503995462E+03   -0.68376E-02   -0.33881E-02  2576   0.569E-01    0.934E-01
DAV:  16    -0.991505242323E+03   -0.12469E-02   -0.79291E-03  2560   0.253E-01    0.781E-01
DAV:  17    -0.991505806835E+03   -0.56451E-03   -0.19244E-03  1824   0.152E-01    0.367E-01
DAV:  18    -0.991505995447E+03   -0.18861E-03   -0.27064E-03  2320   0.226E-01    0.208E-01
DAV:  19    -0.991505963846E+03    0.31601E-04   -0.13358E-03  1776   0.974E-02
   1 F= -.99150596E+03 E0= -.99150596E+03  d E =-.253607E-11  mag=    17.0001

  free  energy   TOTEN  =      -991.50596385 eV
  energy  without entropy=     -991.50596385  energy(sigma->0) =     -991.50596385

 spin component 1
 k-point     1 :       0.2300    0.2700   -0.2080
  band No.  band energies     occupation
    452      -1.3975      1.00000
    453      -1.3929      1.00000
    454      -1.3511      1.00000
    455      -1.2931      1.00000
    456      -1.2069      1.00000
    457      -1.1835      1.00000
    458      -0.9944      0.00000
    459       1.0769      0.00000
    460       1.1966      0.00000
    461       1.2245      0.00000
    462       1.3247      0.00000
    463       1.4260      0.00000
 spin component 2
 k-point     1 :       0.2300    0.2700   -0.2080
  band No.  band energies     occupation
    435      -1.4013      1.00000
    436      -1.3918      1.00000
    437      -1.3084      1.00000
    438      -1.2096      1.00000
    439      -1.1074      1.00000
    440      -1.0739      1.00000
    441       2.1995      0.00000
    442       2.3628      0.00000
    443       2.4698      0.00000
    444       2.7221      0.00000
    445       2.7327      0.00000
    446       2.7568      0.00000
```

This single point took 8 min of wall time on 16 CPU cores. Its potentials at the atoms were these, and are compared with those of the old charge's relaxed cell. Its atoms are F 1 to 88, Ti 89 to 92, Mn 93 to 99, Fe 100 to 103, Zr 104 to 107 and Sn 108 to 112.

```
       1 -82.0593       2 -81.9110       3 -82.4798       4 -83.3912       5 -82.7040
       6 -83.1418       7 -82.2214       8 -83.0741       9 -82.4918      10 -82.8609
      11 -82.3125      12 -80.9716      13 -82.6527      14 -82.2386      15 -83.3848
      16 -81.9436      17 -83.1831      18 -82.1906      19 -82.8414      20 -82.2894
      21 -82.2695      22 -82.6477      23 -81.6834      24 -82.6457      25 -81.9558
      26 -83.3953      27 -82.1943      28 -82.8797      29 -82.5990      30 -82.5178
      31 -82.3188      32 -82.2701      33 -82.0942      34 -81.4070      35 -81.9231
      36 -81.0807      37 -83.4375      38 -82.7911      39 -83.1616      40 -82.2501
      41 -82.8231      42 -82.7973      43 -82.3323      44 -83.4322      45 -82.0254
      46 -81.9216      47 -82.3686      48 -83.4116      49 -82.8145      50 -83.1558
      51 -82.2667      52 -82.3328      53 -82.5425      54 -82.8577      55 -82.3269
      56 -81.0544      57 -82.5944      58 -82.2688      59 -83.4188      60 -81.9621
      61 -83.2104      62 -82.3021      63 -82.6896      64 -82.2697      65 -82.2904
      66 -83.2479      67 -81.1569      68 -82.6693      69 -81.9871      70 -83.4032
      71 -82.3771      72 -82.9154      73 -82.6258      74 -82.6131      75 -82.3138
      76 -82.2262      77 -82.1756      78 -81.5197      79 -81.9127      80 -81.1301
      81 -83.4377      82 -82.1974      83 -83.1959      84 -82.3034      85 -82.2010
      86 -82.8335      87 -82.3245      88 -82.6690      89 -62.8140      90 -62.8043
      91 -62.7858      92 -62.8380      93 -82.0087      94 -80.8944      95 -80.9563
      96 -82.0139      97 -80.8773      98 -80.9565      99 -79.8378     100 -56.7657
     101 -56.8071     102 -56.6551     103 -56.7969     104 -88.2373     105 -88.5259
     106 -88.2729     107 -88.5625     108-111.5989     109-111.2794     110-111.1702
     111-111.4293     112-111.3161
```

Here p = 0.711, and C = 0.331 V with a scatter of 0.427 V, so the correction is 0.288 − 0.6915 × (−0.289)² + 0.6915 × (0.711)² − (0.711)(0.331) − (+1)(0.089) = +0.257 eV. Charge 0 then relaxes by (−991.5060 + (0.257)) − (−991.9103 + (0.000)) = 0.66 eV. At these atoms the hole is spread widely enough to count as a band's, so the defect's own relaxation energy may be larger than this.

At charge −1, with the atoms of charge 0, VASP ended with these iterations and levels, in eV.

```
       N       E                     dE             d eps       ncg     rms          rms(c)
...
DAV:  20    -0.991134396464E+03   -0.51687E-02   -0.12221E-02  2384   0.477E-01    0.112E+00
DAV:  21    -0.991135436401E+03   -0.10399E-02   -0.65488E-03  2192   0.316E-01    0.242E+00
DAV:  22    -0.991134500315E+03    0.93609E-03   -0.40809E-03  1992   0.187E-01    0.221E+00
DAV:  23    -0.991133976716E+03    0.52360E-03   -0.83400E-04  1520   0.109E-01    0.912E-01
DAV:  24    -0.991134583128E+03   -0.60641E-03   -0.10295E-03  1616   0.127E-01    0.158E-01
DAV:  25    -0.991134524200E+03    0.58928E-04   -0.12105E-03  1688   0.180E-01
   1 F= -.99113452E+03 E0= -.99113056E+03  d E =-.792973E-02  mag=    17.9999

  free  energy   TOTEN  =      -991.13452420 eV
  energy  without entropy=     -991.12659447  energy(sigma->0) =     -991.13055933

 spin component 1
 k-point     1 :       0.2300    0.2700   -0.2080
  band No.  band energies     occupation
    453      -0.9978      1.00000
    454      -0.9689      1.00000
    455      -0.8209      1.00000
    456      -0.3845      1.00000
    457      -0.3437      1.00000
    458       1.0184      0.79953
    459       1.0422      0.20047
    460       1.1748      0.00000
    461       1.6724      0.00000
    462       1.6968      0.00000
    463       1.9511      0.00000
    464       2.0930      0.00000
 spin component 2
 k-point     1 :       0.2300    0.2700   -0.2080
  band No.  band energies     occupation
    435      -1.1934      1.00000
    436      -1.1420      1.00000
    437      -1.0712      1.00000
    438      -0.8367      1.00000
    439      -0.7524      1.00000
    440      -0.6821      1.00000
    441       2.1951      0.00000
    442       2.4431      0.00000
    443       2.4886      0.00000
    444       2.5124      0.00000
    445       2.5272      0.00000
    446       2.6722      0.00000
```

This single point took 5 min of wall time on 16 CPU cores. Its potentials at the atoms were these, and are compared with those of the old charge's relaxed cell. Its atoms are F 1 to 88, Ti 89 to 92, Mn 93 to 99, Fe 100 to 103, Zr 104 to 107 and Sn 108 to 112.

```
       1 -81.7734       2 -81.4506       3 -82.5980       4 -83.1948       5 -83.0305
       6 -82.9485       7 -82.5503       8 -83.3477       9 -82.5069      10 -82.8359
      11 -82.4626      12 -80.7701      13 -82.4330      14 -82.5187      15 -82.9573
      16 -82.3440      17 -82.3822      18 -82.4857      19 -82.8062      20 -82.7047
      21 -82.5427      22 -82.4253      23 -81.7053      24 -82.4417      25 -82.2484
      26 -83.1684      27 -82.3368      28 -82.1193      29 -82.7303      30 -82.3530
      31 -82.6398      32 -82.6710      33 -81.9796      34 -81.1739      35 -81.4207
      36 -81.0852      37 -83.2239      38 -83.1883      39 -83.0022      40 -82.5566
      41 -83.0716      42 -82.7558      43 -82.6586      44 -83.4318      45 -81.9100
      46 -81.1427      47 -82.4948      48 -82.3911      49 -83.2034      50 -83.0166
      51 -82.4849      52 -82.3878      53 -82.7099      54 -82.1194      55 -82.5442
      56 -81.1332      57 -82.4030      58 -82.5743      59 -83.0041      60 -82.2875
      61 -83.1717      62 -82.6856      63 -82.7584      64 -82.4598      65 -82.6620
      66 -83.3947      67 -80.9648      68 -82.7098      69 -82.3866      70 -82.4158
      71 -82.6925      72 -81.3522      73 -82.8334      74 -82.6872      75 -82.4278
      76 -82.4071      77 -82.4066      78 -81.6117      79 -80.5911      80 -81.4093
      81 -82.8992      82 -82.5069      83 -82.7653      84 -82.6621      85 -82.2559
      86 -82.5648      87 -82.4727      88 -82.7185      89 -62.4960      90 -62.5410
      91 -62.5512      92 -62.8149      93 -81.4282      94 -80.0209      95 -80.1056
      96 -81.9278      97 -79.1174      98 -79.8007      99 -79.7865     100 -57.1108
     101 -57.1152     102 -56.9393     103 -56.8444     104 -88.4411     105 -88.8689
     106 -88.6696     107 -88.8426     108-111.8032     109-111.3491     110-111.2607
     111-111.6627     112-111.5877
```

Here p = 0.000, and C = −0.318 V with a scatter of 0.593 V, so the correction is 0.000 − 0.6915 × (0.000)² + 0.6915 × (−1.000)² − (−1.000)(−0.318) − (−1)(0.000) = +0.373 eV. Charge −1 then relaxes by (−991.1306 + (0.373)) − (−992.2668 + (0.288)) = 1.22 eV. At these atoms the electron is spread widely enough to count as a band's, so the defect's own relaxation energy may be larger than this.

The level is the difference of the two formation energies, 0.40 − (0.17) = 0.23 eV above the valence band. A carrier spread out at the other charge's atoms, so the marked energies may be only bounds, with no band shape.

| The carrier comes from or goes to the | Zero-phonon line (eV) | Absorption (eV) | Emission (eV) | Width at 300 K (eV) |
|---|---|---|---|---|
| conduction band | 0.94 − 0.23 = 0.70 | 0.70 + 0.66 = 1.36 ± 0.32 or more | 0.70 − 1.22 = −0.52 ± 0.60 or less (so no light) |  |
| valence band | 0.23 | 0.23 + 1.22 = 1.45 ± 0.60 or more | 0.23 − 0.66 = −0.43 ± 0.32 or less (so no light) |  |

### The Ti-on-Mn antisite (0/−1)

Among the native defects, the two relaxed states gave these values.

| State | E_defect − E_perfect (eV) | Far atoms' constant (V) | E_corr (eV) | E_f against the pure elements, at E_F = 0 (eV) |
|---|---|---|---|---|
| Ti-on-Mn antisite at 0 | −6.106 | 0.000 | 0.000 | −5.29 |
| Ti-on-Mn antisite at −1 | −6.158 | −0.157 | 0.043 | −5.00 |

At charge 0, with the atoms of charge −1, VASP ended with these iterations and levels, in eV.

```
       N       E                     dE             d eps       ncg     rms          rms(c)
...
DAV:  19    -0.100997741212E+04    0.72747E-03   -0.39899E-02  2256   0.581E-01    0.136E+00
DAV:  20    -0.100997994807E+04   -0.25359E-02   -0.89366E-03  2152   0.245E-01    0.192E+00
DAV:  21    -0.100997950174E+04    0.44633E-03   -0.78063E-03  2400   0.347E-01    0.935E-01
DAV:  22    -0.100998026216E+04   -0.76042E-03   -0.39107E-03  2072   0.193E-01    0.341E-01
DAV:  23    -0.100998050429E+04   -0.24213E-03   -0.22856E-03  1816   0.138E-01    0.269E-01
DAV:  24    -0.100998056121E+04   -0.56921E-04   -0.83400E-04  1368   0.102E-01
   1 F= -.10099806E+04 E0= -.10099761E+04  d E =-.882770E-02  mag=    18.9999

  free  energy   TOTEN  =     -1009.98056121 eV
  energy  without entropy=    -1009.97173352  energy(sigma->0) =    -1009.97614737

 spin component 1
 k-point     1 :       0.2300    0.2700   -0.2080
  band No.  band energies     occupation
    452      -1.1463      1.00000
    453      -1.1019      1.00000
    454      -1.0794      1.00000
    455      -1.0246      1.00000
    456      -0.9228      0.98866
    457      -0.9017      0.78410
    458      -0.8800      0.22723
    459       1.5036      0.00000
    460       1.5781      0.00000
    461       1.7189      0.00000
    462       1.9136      0.00000
    463       2.1054      0.00000
 spin component 2
 k-point     1 :       0.2300    0.2700   -0.2080
  band No.  band energies     occupation
    433      -1.4237      1.00000
    434      -1.4081      1.00000
    435      -1.3793      1.00000
    436      -1.3645      1.00000
    437      -1.2462      1.00000
    438      -1.2130      1.00000
    439       2.2169      0.00000
    440       2.5589      0.00000
    441       2.7194      0.00000
    442       2.7784      0.00000
    443       2.8163      0.00000
    444       2.8809      0.00000
```

This single point took 9 min of wall time on 16 CPU cores. Its potentials at the atoms were these, and are compared with those of the old charge's relaxed cell. Its atoms are F 1 to 88, Ti 89 to 93, Mn 94 to 98, Fe 99 to 102, Zr 103 to 106 and Sn 107 to 112.

```
       1 -81.6850       2 -81.4932       3 -82.3008       4 -82.9642       5 -82.6960
       6 -83.0703       7 -82.0610       8 -82.8328       9 -82.3663      10 -82.4343
      11 -82.2209      12 -81.1393      13 -82.5989      14 -82.0727      15 -83.2981
      16 -81.8904      17 -82.9792      18 -82.1236      19 -82.5510      20 -82.1676
      21 -82.1263      22 -82.8669      23 -81.3371      24 -82.6281      25 -81.8373
      26 -83.0756      27 -82.2683      28 -82.1416      29 -82.5106      30 -82.4632
      31 -82.1483      32 -82.1107      33 -82.0052      34 -81.2476      35 -81.6529
      36 -80.8759      37 -83.3152      38 -82.5633      39 -82.9923      40 -82.0611
      41 -82.6668      42 -82.3820      43 -82.1199      44 -83.0948      45 -81.7378
      46 -82.6682      47 -82.2150      48 -83.1003      49 -82.6644      50 -83.1383
      51 -82.0734      52 -82.7897      53 -82.4214      54 -82.4896      55 -82.1921
      56 -81.0944      57 -82.5218      58 -82.0891      59 -83.4901      60 -81.8495
      61 -83.1193      62 -82.1645      63 -82.5796      64 -82.1565      65 -82.1525
      66 -82.8843      67 -81.3909      68 -82.6654      69 -81.8636      70 -82.9935
      71 -82.2504      72 -83.0195      73 -82.5547      74 -82.4980      75 -82.1002
      76 -82.0930      77 -82.0337      78 -81.2534      79 -81.6190      80 -80.8936
      81 -83.5067      82 -82.6196      83 -83.1389      84 -82.1114      85 -82.6945
      86 -82.5202      87 -82.0744      88 -83.0944      89 -62.7376      90 -62.6751
      91 -62.5996      92 -62.7609      93 -62.8289      94 -80.7046      95 -80.1211
      96 -80.1395      97 -80.8016      98 -80.1265      99 -56.6026     100 -56.6506
     101 -56.5682     102 -56.6610     103 -88.1035     104 -88.3531     105 -88.1167
     106 -88.3514     107-111.2310     108-111.1976     109-111.2017     110-111.2228
     111-111.2107     112-111.2030
```

Here p = 0.711, and C = 0.213 V with a scatter of 0.290 V, so the correction is 0.043 − 0.6915 × (−0.289)² + 0.6915 × (0.711)² − (0.711)(0.213) − (+1)(−0.157) = +0.340 eV. Charge 0 then relaxes by (−1009.9761 + (0.340)) − (−1010.6411 + (0.000)) = 1.01 eV. At these atoms the hole is spread widely enough to count as a band's, so the defect's own relaxation energy may be larger than this.

At charge −1, with the atoms of charge 0, VASP ended with these iterations and levels, in eV.

```
       N       E                     dE             d eps       ncg     rms          rms(c)
...
DAV:  16    -0.100941027948E+04   -0.11622E-02   -0.70925E-03  2720   0.312E-01    0.762E-01
DAV:  17    -0.100941028499E+04   -0.55153E-05   -0.35509E-03  2064   0.220E-01    0.579E-01
DAV:  18    -0.100940996745E+04    0.31754E-03   -0.66894E-03  2376   0.372E-01    0.493E-01
DAV:  19    -0.100940986427E+04    0.10318E-03   -0.45759E-03  2400   0.252E-01    0.308E-01
DAV:  20    -0.100940957223E+04    0.29204E-03   -0.17708E-03  1760   0.155E-01    0.314E-01
DAV:  21    -0.100940938976E+04    0.18247E-03   -0.76731E-04  1352   0.112E-01
   1 F= -.10094094E+04 E0= -.10094085E+04  d E =-.178884E-02  mag=    19.9999

  free  energy   TOTEN  =     -1009.40938976 eV
  energy  without entropy=    -1009.40760092  energy(sigma->0) =    -1009.40849534

 spin component 1
 k-point     1 :       0.2300    0.2700   -0.2080
  band No.  band energies     occupation
    453      -0.6495      1.00000
    454      -0.5332      1.00000
    455      -0.1775      1.00000
    456       0.1842      1.00000
    457       0.3022      1.00000
    458       1.7514      0.97252
    459       1.8057      0.02748
    460       1.9389      0.00000
    461       2.0107      0.00000
    462       2.2947      0.00000
    463       2.3344      0.00000
    464       2.3969      0.00000
 spin component 2
 k-point     1 :       0.2300    0.2700   -0.2080
  band No.  band energies     occupation
    433      -1.0613      1.00000
    434      -1.0136      1.00000
    435      -0.9264      1.00000
    436      -0.6972      1.00000
    437      -0.3277      1.00000
    438      -0.1307      1.00000
    439       1.9699      0.00000
    440       2.3834      0.00000
    441       2.4938      0.00000
    442       2.5333      0.00000
    443       2.5834      0.00000
    444       2.6204      0.00000
```

This single point took 6 min of wall time on 16 CPU cores. Its potentials at the atoms were these, and are compared with those of the old charge's relaxed cell. Its atoms are F 1 to 88, Ti 89 to 93, Mn 94 to 98, Fe 99 to 102, Zr 103 to 106 and Sn 107 to 112.

```
       1 -79.8833       2 -81.0659       3 -82.6808       4 -82.9015       5 -82.9008
       6 -82.9862       7 -82.1912       8 -82.6272       9 -82.6932      10 -82.5565
      11 -81.8270      12 -80.4509      13 -82.8247      14 -82.3548      15 -83.1442
      16 -82.0221      17 -83.1067      18 -82.2814      19 -81.1703      20 -82.1778
      21 -82.4618      22 -81.6782      23 -81.0916      24 -82.4071      25 -82.2038
      26 -83.2129      27 -81.9849      28 -81.8618      29 -81.5380      30 -80.7057
      31 -82.2951      32 -82.2239      33 -82.0053      34 -81.3762      35 -81.0400
      36 -81.3452      37 -83.4358      38 -82.5515      39 -82.9648      40 -82.0355
      41 -82.5944      42 -82.5952      43 -82.4098      44 -81.8736      45 -81.1974
      46 -82.9112      47 -82.4960      48 -83.3999      49 -82.6553      50 -83.4339
      51 -82.4572      52 -82.7728      53 -82.7701      54 -82.7852      55 -82.2947
      56 -80.7865      57 -82.2852      58 -82.4856      59 -83.8142      60 -82.3163
      61 -83.2905      62 -82.3701      63 -82.3906      64 -82.5428      65 -82.5012
      66 -82.3840      67 -81.1927      68 -82.8208      69 -82.1879      70 -83.0563
      71 -82.3004      72 -83.3295      73 -82.5455      74 -82.0880      75 -82.5320
      76 -82.4427      77 -81.6505      78 -81.1143      79 -81.3733      80 -81.2428
      81 -83.7655      82 -82.5799      83 -83.5196      84 -82.3855      85 -82.4719
      86 -82.9743      87 -82.6001      88 -82.6261      89 -62.9896      90 -62.6581
      91 -62.5383      92 -62.9651      93 -63.1337      94 -77.8754      95 -79.7111
      96 -79.8023      97 -79.6986      98 -80.0409      99 -56.8733     100 -56.5738
     101 -56.8153     102 -56.9782     103 -88.5186     104 -88.6079     105 -88.4146
     106 -88.7580     107-110.8799     108-111.2512     109-110.8475     110-110.9093
     111-110.9645     112-111.1707
```

Here p = 0.000, and C = −0.063 V with a scatter of 0.059 V, so the correction is 0.000 − 0.6915 × (0.000)² + 0.6915 × (−1.000)² − (−1.000)(−0.063) − (−1)(0.000) = +0.628 eV. Charge −1 then relaxes by (−1009.4085 + (0.628)) − (−1010.6937 + (0.043)) = 1.87 eV. At these atoms the electron is spread widely enough to count as a band's, so the defect's own relaxation energy may be larger than this.

The level is the difference of the two formation energies, −5.00 − (−5.29) = 0.29 eV above the valence band. A carrier spread out at the other charge's atoms, so the marked energies may be only bounds, with no band shape.

| The carrier comes from or goes to the | Zero-phonon line (eV) | Absorption (eV) | Emission (eV) | Width at 300 K (eV) |
|---|---|---|---|---|
| conduction band | 0.94 − 0.29 = 0.64 | 0.64 + 1.01 = 1.65 ± 0.41 or more | 0.64 − 1.87 = −1.23 ± 0.06 or less (so no light) |  |
| valence band | 0.29 | 0.29 + 1.87 = 2.16 ± 0.06 or more | 0.29 − 1.01 = −0.71 ± 0.41 or less (so no light) |  |

### The Ti-on-Mn antisite (+1/0)

Among the native defects, the two relaxed states gave these values.

| State | E_defect − E_perfect (eV) | Far atoms' constant (V) | E_corr (eV) | E_f against the pure elements, at E_F = 0 (eV) |
|---|---|---|---|---|
| Ti-on-Mn antisite at +1 | −5.989 | 0.023 | 0.177 | −5.30 |
| Ti-on-Mn antisite at 0 | −6.106 | 0.000 | 0.000 | −5.29 |

At charge +1, with the atoms of charge 0, VASP ended with these iterations and levels, in eV.

```
       N       E                     dE             d eps       ncg     rms          rms(c)
...
DAV:  20    -0.100980485200E+04   -0.73620E-03   -0.86228E-03  2568   0.342E-01    0.191E+00
DAV:  21    -0.100980421606E+04    0.63594E-03   -0.47592E-03  2016   0.195E-01    0.731E-01
DAV:  22    -0.100980552590E+04   -0.13098E-02   -0.22621E-03  1776   0.165E-01    0.115E+00
DAV:  23    -0.100980568079E+04   -0.15489E-03   -0.32527E-03  2024   0.202E-01    0.669E-01
DAV:  24    -0.100980615863E+04   -0.47784E-03   -0.21772E-03  1944   0.140E-01    0.572E-01
DAV:  25    -0.100980611271E+04    0.45918E-04   -0.88193E-04  1440   0.101E-01
   1 F= -.10098061E+04 E0= -.10098031E+04  d E =-.609572E-02  mag=    17.9999

  free  energy   TOTEN  =     -1009.80611271 eV
  energy  without entropy=    -1009.80001699  energy(sigma->0) =    -1009.80306485

 spin component 1
 k-point     1 :       0.2300    0.2700   -0.2080
  band No.  band energies     occupation
    451      -1.2740      1.00000
    452      -1.2301      1.00000
    453      -1.2243      1.00000
    454      -1.1726      1.00000
    455      -1.1092      1.00000
    456      -1.0573      0.86645
    457      -1.0259      0.13355
    458       0.9284      0.00000
    459       1.3279      0.00000
    460       1.4022      0.00000
    461       1.5480      0.00000
    462       1.7635      0.00000
 spin component 2
 k-point     1 :       0.2300    0.2700   -0.2080
  band No.  band energies     occupation
    433      -1.4884      1.00000
    434      -1.4585      1.00000
    435      -1.4120      1.00000
    436      -1.3702      1.00000
    437      -1.2346      1.00000
    438      -1.1787      1.00000
    439       2.2070      0.00000
    440       2.5650      0.00000
    441       2.7346      0.00000
    442       2.7604      0.00000
    443       2.7739      0.00000
    444       2.8674      0.00000
```

This single point took 9 min of wall time on 16 CPU cores. Its potentials at the atoms were these, and are compared with those of the old charge's relaxed cell. Its atoms are F 1 to 88, Ti 89 to 93, Mn 94 to 98, Fe 99 to 102, Zr 103 to 106 and Sn 107 to 112.

```
       1 -82.1477       2 -81.8254       3 -82.2959       4 -83.0479       5 -82.6495
       6 -82.9101       7 -82.0046       8 -82.9720       9 -82.3421      10 -82.5704
      11 -82.2525      12 -81.1493      13 -82.6411      14 -82.0060      15 -83.2835
      16 -81.7781      17 -82.9344      18 -82.1516      19 -82.8046      20 -82.0213
      21 -82.0558      22 -83.4424      23 -81.6031      24 -82.4250      25 -81.7983
      26 -83.1939      27 -82.1890      28 -82.4912      29 -82.5663      30 -82.6642
      31 -82.1212      32 -82.0414      33 -82.0856      34 -81.2855      35 -81.8813
      36 -80.8294      37 -83.4364      38 -82.6339      39 -82.9684      40 -82.1387
      41 -82.7960      42 -82.5329      43 -82.0767      44 -83.6256      45 -81.9019
      46 -82.6317      47 -82.2212      48 -83.1459      49 -82.6643      50 -83.1916
      51 -82.0342      52 -82.8959      53 -82.4048      54 -82.4722      55 -82.2671
      56 -81.2669      57 -82.3897      58 -82.0290      59 -83.5022      60 -81.8389
      61 -83.1982      62 -82.1413      63 -82.7690      64 -82.0957      65 -82.0444
      66 -82.9579      67 -81.4539      68 -82.7233      69 -81.8041      70 -82.9574
      71 -82.3565      72 -83.0075      73 -82.5790      74 -82.6916      75 -82.0456
      76 -82.0466      77 -82.0061      78 -81.3919      79 -81.7515      80 -80.9057
      81 -83.4326      82 -82.6673      83 -83.1540      84 -82.1026      85 -82.7781
      86 -82.4772      87 -82.0581      88 -83.1015      89 -62.7908      90 -62.5960
      91 -62.5620      92 -62.8372      93 -62.8083      94 -82.2370      95 -80.5117
      96 -80.5663      97 -81.0706      98 -80.1964      99 -56.5807     100 -56.6069
     101 -56.5455     102 -56.6310     103 -88.0431     104 -88.3718     105 -88.0830
     106 -88.3000     107-111.4342     108-111.2249     109-111.1970     110-111.3646
     111-111.2928     112-111.2514
```

Here p = 0.000, and C = 0.203 V with a scatter of 0.279 V, so the correction is 0.000 − 0.6915 × (0.000)² + 0.6915 × (1.000)² − (1.000)(0.203) − (+1)(0.000) = +0.488 eV. Charge +1 then relaxes by (−1009.8031 + (0.488)) − (−1010.5246 + (0.177)) = 1.03 eV. At these atoms the hole is spread widely enough to count as a band's, so the defect's own relaxation energy may be larger than this.

At charge 0, with the atoms of charge +1, VASP ended with these iterations and levels, in eV.

```
       N       E                     dE             d eps       ncg     rms          rms(c)
DAV:   1    -0.100972469600E+04   -0.10097E+04   -0.52063E-02  1304   0.206E-01    0.131E+01
DAV:   2    -0.100971451846E+04    0.10178E-01   -0.71462E-03  1392   0.236E-01    0.941E+00
DAV:   3    -0.100971226926E+04    0.22492E-02   -0.41249E-02  1104   0.133E-01    0.232E+00
DAV:   4    -0.100971577922E+04   -0.35100E-02   -0.83124E-03  1272   0.111E-01    0.650E+00
DAV:   5    -0.100971334050E+04    0.24387E-02   -0.57714E-03  1088   0.950E-02    0.189E+00
DAV:   6    -0.100971441115E+04   -0.10707E-02   -0.10017E-02  1064   0.493E-02
   1 F= -.10097144E+04 E0= -.10097094E+04  d E =-.101187E-01  mag=    19.0000

  free  energy   TOTEN  =     -1009.71441115 eV
  energy  without entropy=    -1009.70429242  energy(sigma->0) =    -1009.70935179

 spin component 1
 k-point     1 :       0.2300    0.2700   -0.2080
  band No.  band energies     occupation
    452      -0.9094      1.00000
    453      -0.8169      1.00000
    454      -0.7709      1.00000
    455      -0.7049      1.00000
    456      -0.6054      1.00000
    457       0.9716      0.67970
    458       0.9848      0.32030
    459       1.8936      0.00000
    460       1.9807      0.00000
    461       2.2173      0.00000
    462       2.3423      0.00000
    463       2.5711      0.00000
 spin component 2
 k-point     1 :       0.2300    0.2700   -0.2080
  band No.  band energies     occupation
    433      -1.2279      1.00000
    434      -1.1982      1.00000
    435      -1.1382      1.00000
    436      -1.1009      1.00000
    437      -0.9860      1.00000
    438      -0.9454      1.00000
    439       2.1932      0.00000
    440       2.5663      0.00000
    441       2.6970      0.00000
    442       2.7267      0.00000
    443       2.7535      0.00000
    444       2.7750      0.00000
```

This single point took 30 min of wall time on 16 CPU cores. Its potentials at the atoms were these, and are compared with those of the old charge's relaxed cell. Its atoms are F 1 to 88, Ti 89 to 93, Mn 94 to 98, Fe 99 to 102, Zr 103 to 106 and Sn 107 to 112.

```
       1 -81.0275       2 -81.1670       3 -82.5811       4 -82.9402       5 -82.7916
       6 -83.0117       7 -82.2707       8 -82.9041       9 -82.6087      10 -82.5794
      11 -82.1592      12 -80.7302      13 -82.5169      14 -82.3469      15 -83.1864
      16 -82.0798      17 -82.9980      18 -82.3246      19 -82.2076      20 -82.3073
      21 -82.3977      22 -82.5929      23 -81.2939      24 -82.4707      25 -82.0920
      26 -83.0529      27 -82.2395      28 -81.9060      29 -82.1226      30 -81.8352
      31 -82.3507      32 -82.2963      33 -81.9437      34 -81.3278      35 -81.1058
      36 -81.2002      37 -83.3138      38 -82.6945      39 -82.9972      40 -82.2439
      41 -82.6938      42 -82.5999      43 -82.3889      44 -82.7632      45 -81.0925
      46 -82.6369      47 -82.4973      48 -83.1485      49 -82.7786      50 -83.1600
      51 -82.3059      52 -82.8967      53 -82.6522      54 -82.7303      55 -82.1732
      56 -80.7929      57 -82.3770      58 -82.4040      59 -83.5171      60 -82.1015
      61 -83.1456      62 -82.3817      63 -82.2040      64 -82.3116      65 -82.4510
      66 -82.5569      67 -81.4082      68 -82.5303      69 -82.1523      70 -83.0285
      71 -82.2392      72 -83.0683      73 -82.2075      74 -81.8808      75 -82.3503
      76 -82.2970      77 -81.9611      78 -81.2898      79 -81.2740      80 -81.2281
      81 -83.5877      82 -82.7194      83 -83.2605      84 -82.3198      85 -82.7288
      86 -82.8390      87 -82.4107      88 -82.7875      89 -62.7609      90 -62.6599
      91 -62.5849      92 -62.7637      93 -62.8966      94 -80.1159      95 -79.7638
      96 -79.8872      97 -80.1926      98 -80.0254      99 -56.8692     100 -56.7679
     101 -56.8313     102 -56.7863     103 -88.3938     104 -88.6574     105 -88.4131
     106 -88.6645     107-111.2398     108-111.2289     109-111.1118     110-111.2595
     111-111.2234     112-111.1362
```

Here p = −0.711, and C = −0.207 V with a scatter of 0.426 V, so the correction is 0.177 − 0.6915 × (0.289)² + 0.6915 × (−0.711)² − (−0.711)(−0.207) − (−1)(0.023) = +0.344 eV. Charge 0 then relaxes by (−1009.7093 + (0.344)) − (−1010.6411 + (0.000)) = 1.28 eV. At these atoms the electron is spread widely enough to count as a band's, so the defect's own relaxation energy may be larger than this.

The level is the difference of the two formation energies, −5.29 − (−5.30) = 0.01 eV above the valence band. A carrier spread out at the other charge's atoms, so the marked energies may be only bounds, with no band shape.

| The carrier comes from or goes to the | Zero-phonon line (eV) | Absorption (eV) | Emission (eV) | Width at 300 K (eV) |
|---|---|---|---|---|
| conduction band | 0.94 − 0.01 = 0.93 | 0.93 + 1.03 = 1.96 ± 0.28 or more | 0.93 − 1.28 = −0.35 ± 0.32 or less (so no light) |  |
| valence band | 0.01 | 0.01 + 1.28 = 1.28 ± 0.32 or more | 0.01 − 1.03 = −1.02 ± 0.28 or less (so no light) |  |

### The Ti-on-Sn antisite (0/−1)

Among the native defects, the two relaxed states gave these values.

| State | E_defect − E_perfect (eV) | Far atoms' constant (V) | E_corr (eV) | E_f against the pure elements, at E_F = 0 (eV) |
|---|---|---|---|---|
| Ti-on-Sn antisite at 0 | 6.799 | 0.000 | 0.000 | −4.84 |
| Ti-on-Sn antisite at −1 | 6.287 | 0.073 | 0.273 | −4.78 |

At charge 0, with the atoms of charge −1, VASP ended with these iterations and levels, in eV.

```
       N       E                     dE             d eps       ncg     rms          rms(c)
...
DAV:  15    -0.997489297750E+03   -0.21249E-02   -0.31979E-02  2456   0.576E-01    0.103E+00
DAV:  16    -0.997490327629E+03   -0.10299E-02   -0.17627E-02  2776   0.504E-01    0.830E-01
DAV:  17    -0.997492499267E+03   -0.21716E-02   -0.92798E-03  2240   0.348E-01    0.792E-01
DAV:  18    -0.997493106207E+03   -0.60694E-03   -0.49169E-03  2096   0.248E-01    0.595E-01
DAV:  19    -0.997493491295E+03   -0.38509E-03   -0.17884E-03  1832   0.154E-01    0.301E-01
DAV:  20    -0.997493713766E+03   -0.22247E-03   -0.12633E-03  1696   0.102E-01
   1 F= -.99749371E+03 E0= -.99749189E+03  d E =-.364166E-02  mag=    21.9998

  free  energy   TOTEN  =      -997.49371377 eV
  energy  without entropy=     -997.49007211  energy(sigma->0) =     -997.49189294

 spin component 1
 k-point     1 :       0.2300    0.2700   -0.2080
  band No.  band energies     occupation
    453      -1.3330      1.00000
    454      -1.2706      1.00000
    455      -1.2230      1.00000
    456      -1.1833      1.00000
    457      -1.0790      1.00000
    458      -0.9910      0.93370
    459      -0.9485      0.06630
    460       0.8909      0.00000
    461       1.1543      0.00000
    462       1.2763      0.00000
    463       1.4685      0.00000
    464       1.5092      0.00000
 spin component 2
 k-point     1 :       0.2300    0.2700   -0.2080
  band No.  band energies     occupation
    431      -1.5077      1.00000
    432      -1.4550      1.00000
    433      -1.4011      1.00000
    434      -1.3685      1.00000
    435      -1.3641      1.00000
    436      -1.3153      1.00000
    437       2.3971      0.00000
    438       2.5046      0.00000
    439       2.6900      0.00000
    440       2.7202      0.00000
    441       2.7360      0.00000
    442       2.7779      0.00000
```

This single point took 7 min of wall time on 16 CPU cores. Its potentials at the atoms were these, and are compared with those of the old charge's relaxed cell. Its atoms are F 1 to 88, Ti 89 to 93, Mn 94 to 99, Fe 100 to 103, Zr 104 to 107 and Sn 108 to 112.

```
       1 -81.3417       2 -81.8301       3 -82.4213       4 -83.3321       5 -82.7942
       6 -83.1303       7 -82.1837       8 -82.9869       9 -82.5111      10 -82.6967
      11 -82.2841      12 -80.9887      13 -82.5847      14 -82.1927      15 -83.3637
      16 -81.9298      17 -83.1577      18 -82.2672      19 -82.4314      20 -82.2544
      21 -82.2646      22 -83.0158      23 -81.5413      24 -82.6684      25 -81.9364
      26 -83.3302      27 -82.3519      28 -82.7892      29 -82.3447      30 -82.2206
      31 -82.2767      32 -82.2136      33 -82.1009      34 -81.4889      35 -81.8375
      36 -81.0857      37 -83.3654      38 -82.6740      39 -83.1400      40 -82.1164
      41 -82.7882      42 -82.7295      43 -82.2686      44 -82.6701      45 -82.2185
      46 -81.8554      47 -82.3739      48 -83.3495      49 -82.7173      50 -83.0953
      51 -82.2531      52 -82.9177      53 -82.4953      54 -82.8384      55 -82.4287
      56 -81.0433      57 -82.5857      58 -82.2524      59 -83.3416      60 -81.9414
      61 -83.1391      62 -82.2891      63 -82.8361      64 -82.2716      65 -82.2871
      66 -83.4562      67 -82.4982      68 -82.6012      69 -81.9761      70 -83.3303
      71 -82.2727      72 -82.7984      73 -82.7206      74 -82.7095      75 -82.2931
      76 -82.2308      77 -82.1373      78 -81.4230      79 -81.8619      80 -81.0489
      81 -83.3640      82 -82.3394      83 -83.1162      84 -82.3182      85 -82.8296
      86 -82.8235      87 -82.3003      88 -83.4097      89 -62.7633      90 -62.8273
      91 -62.7771      92 -62.7815      93 -62.6072      94 -79.9907      95 -80.7649
      96 -80.8418      97 -82.2895      98 -80.7975      99 -80.8794     100 -56.7292
     101 -56.7489     102 -56.6384     103 -56.7937     104 -88.2513     105 -88.4855
     106 -88.2243     107 -88.5443     108-111.4000     109-111.4111     110-111.2171
     111-111.2965     112-111.2956
```

Here p = 0.711, and C = 0.309 V with a scatter of 0.385 V, so the correction is 0.273 − 0.6915 × (−0.289)² + 0.6915 × (0.711)² − (0.711)(0.309) − (+1)(0.073) = +0.272 eV. Charge 0 then relaxes by (−997.4919 + (0.272)) − (−997.7365 + (0.000)) = 0.52 eV. At these atoms the hole is spread widely enough to count as a band's, so the defect's own relaxation energy may be larger than this.

At charge −1, with the atoms of charge 0, VASP ended with these iterations and levels, in eV.

```
       N       E                     dE             d eps       ncg     rms          rms(c)
...
DAV:  16    -0.997316364992E+03   -0.72710E-02   -0.66720E-02  2696   0.750E-01    0.886E-01
DAV:  17    -0.997319344559E+03   -0.29796E-02   -0.13272E-02  2088   0.338E-01    0.611E-01
DAV:  18    -0.997320358902E+03   -0.10143E-02   -0.10488E-02  2296   0.325E-01    0.119E+00
DAV:  19    -0.997320083628E+03    0.27527E-03   -0.51404E-03  2136   0.245E-01    0.360E-01
DAV:  20    -0.997319854589E+03    0.22904E-03   -0.16470E-03  1576   0.108E-01    0.293E-01
DAV:  21    -0.997319754984E+03    0.99605E-04   -0.10168E-03  1624   0.106E-01
   1 F= -.99731975E+03 E0= -.99731975E+03  d E =-.548392E-11  mag=    23.0001

  free  energy   TOTEN  =      -997.31975498 eV
  energy  without entropy=     -997.31975498  energy(sigma->0) =     -997.31975498

 spin component 1
 k-point     1 :       0.2300    0.2700   -0.2080
  band No.  band energies     occupation
    454      -0.9668      1.00000
    455      -0.9068      1.00000
    456      -0.8035      1.00000
    457      -0.7579      1.00000
    458      -0.5777      1.00000
    459       0.5636      1.00000
    460       0.7847      0.00000
    461       1.8483      0.00000
    462       1.9493      0.00000
    463       2.2363      0.00000
    464       2.2838      0.00000
    465       2.5574      0.00000
 spin component 2
 k-point     1 :       0.2300    0.2700   -0.2080
  band No.  band energies     occupation
    431      -1.3599      1.00000
    432      -1.3349      1.00000
    433      -1.3160      1.00000
    434      -1.2777      1.00000
    435      -1.1504      1.00000
    436      -1.1235      1.00000
    437       2.6084      0.00000
    438       2.6246      0.00000
    439       2.6515      0.00000
    440       2.6554      0.00000
    441       2.6690      0.00000
    442       2.6775      0.00000
```

This single point took 7 min of wall time on 16 CPU cores. Its potentials at the atoms were these, and are compared with those of the old charge's relaxed cell. Its atoms are F 1 to 88, Ti 89 to 93, Mn 94 to 99, Fe 100 to 103, Zr 104 to 107 and Sn 108 to 112.

```
       1 -81.2770       2 -81.2872       3 -82.5444       4 -82.9596       5 -82.9953
       6 -82.9329       7 -82.4731       8 -83.1347       9 -82.6401      10 -82.7254
      11 -82.4679      12 -80.9990      13 -82.4588      14 -82.5686      15 -82.9378
      16 -82.2775      17 -82.9455      18 -82.5747      19 -82.4620      20 -82.5487
      21 -82.5800      22 -82.8411      23 -81.5229      24 -82.4641      25 -82.2532
      26 -82.9538      27 -82.4600      28 -81.8345      29 -82.3726      30 -82.1047
      31 -82.4894      32 -82.4783      33 -82.2111      34 -81.5066      35 -81.1989
      36 -81.3561      37 -83.0003      38 -82.8767      39 -82.9232      40 -82.4546
      41 -82.8842      42 -82.7615      43 -82.5680      44 -82.9216      45 -81.2918
      46 -81.2958      47 -82.5148      48 -82.9678      49 -83.0026      50 -82.9561
      51 -82.4959      52 -83.0942      53 -82.5759      54 -82.7712      55 -82.4530
      56 -81.0026      57 -82.3904      58 -82.5642      59 -82.9485      60 -82.2605
      61 -82.9396      62 -82.5457      63 -82.3998      64 -82.5249      65 -82.5780
      66 -82.7123      67 -82.5465      68 -82.4854      69 -82.2515      70 -82.9662
      71 -82.4762      72 -81.8635      73 -82.3614      74 -82.1163      75 -82.5175
      76 -82.4729      77 -82.1885      78 -81.5304      79 -81.2135      80 -81.3689
      81 -83.0072      82 -82.5609      83 -82.9305      84 -82.4981      85 -82.9789
      86 -82.7920      87 -82.6046      88 -82.9763      89 -62.5616      90 -62.5896
      91 -62.5552      92 -62.5889      93 -62.6338      94 -80.4184      95 -79.7973
      96 -79.9280      97 -80.4322      98 -79.8165      99 -79.9277     100 -56.9884
     101 -56.9336     102 -56.9324     103 -56.9504     104 -88.5481     105 -88.8182
     106 -88.5369     107 -88.8337     108-111.4811     109-111.4834     110-111.3908
     111-111.4982     112-111.3859
```

Here p = 0.000, and C = −0.204 V with a scatter of 0.410 V, so the correction is 0.000 − 0.6915 × (0.000)² + 0.6915 × (−1.000)² − (−1.000)(−0.204) − (−1)(0.000) = +0.488 eV. Charge −1 then relaxes by (−997.3197 + (0.488)) − (−998.2483 + (0.273)) = 1.14 eV. At these atoms the electron is spread widely enough to count as a band's, so the defect's own relaxation energy may be larger than this.

The level is the difference of the two formation energies, −4.78 − (−4.84) = 0.06 eV above the valence band. A carrier spread out at the other charge's atoms, so the marked energies may be only bounds, with no band shape.

| The carrier comes from or goes to the | Zero-phonon line (eV) | Absorption (eV) | Emission (eV) | Width at 300 K (eV) |
|---|---|---|---|---|
| conduction band | 0.94 − 0.06 = 0.87 | 0.87 + 0.52 = 1.39 ± 0.30 or more | 0.87 − 1.14 = −0.27 ± 0.42 or less (so no light) |  |
| valence band | 0.06 | 0.06 + 1.14 = 1.21 ± 0.42 or more | 0.06 − 0.52 = −0.45 ± 0.30 or less (so no light) |  |

### The Sn-on-Zr antisite (0/−1)

Among the native defects, the two relaxed states gave these values.

| State | E_defect − E_perfect (eV) | Far atoms' constant (V) | E_corr (eV) | E_f against the pure elements, at E_F = 0 (eV) |
|---|---|---|---|---|
| Sn-on-Zr antisite at 0 | 5.408 | 0.000 | 0.000 | 7.21 |
| Sn-on-Zr antisite at −1 | 5.183 | −0.081 | 0.119 | 7.41 |

At charge 0, with the atoms of charge −1, VASP ended with these iterations and levels, in eV.

```
       N       E                     dE             d eps       ncg     rms          rms(c)
DAV:   1    -0.998745426734E+03   -0.99875E+03   -0.35361E-02  2744   0.778E-01    0.982E-01
DAV:   2    -0.998746017364E+03   -0.59063E-03   -0.67396E-03  1472   0.157E-01    0.868E-01
DAV:   3    -0.998746057603E+03   -0.40238E-04   -0.78119E-04  1120   0.835E-02
   1 F= -.99874606E+03 E0= -.99874306E+03  d E =-.599411E-02  mag=    22.0000

  free  energy   TOTEN  =      -998.74605760 eV
  energy  without entropy=     -998.74006349  energy(sigma->0) =     -998.74306055

 spin component 1
 k-point     1 :       0.2300    0.2700   -0.2080
  band No.  band energies     occupation
    456      -1.1799      1.00000
    457      -1.1379      1.00000
    458      -1.1075      1.00000
    459      -1.0550      1.00000
    460      -0.9716      1.00000
    461      -0.7992      0.86966
    462      -0.7673      0.13034
    463       0.8993      0.00000
    464       1.3420      0.00000
    465       1.4844      0.00000
    466       1.5259      0.00000
    467       1.7159      0.00000
 spin component 2
 k-point     1 :       0.2300    0.2700   -0.2080
  band No.  band energies     occupation
    434      -1.3669      1.00000
    435      -1.3507      1.00000
    436      -1.2799      1.00000
    437      -1.2494      1.00000
    438      -1.2135      1.00000
    439      -1.1951      1.00000
    440       2.5819      0.00000
    441       2.6864      0.00000
    442       2.7886      0.00000
    443       2.8081      0.00000
    444       2.8687      0.00000
    445       2.8868      0.00000
```

This single point took 26 min of wall time on 16 CPU cores. Its potentials at the atoms were these, and are compared with those of the old charge's relaxed cell. Its atoms are F 1 to 88, Ti 89 to 92, Mn 93 to 98, Fe 99 to 102, Zr 103 to 105 and Sn 106 to 112.

```
       1 -81.3652       2 -81.6402       3 -82.3034       4 -83.1236       5 -82.7151
       6 -82.9670       7 -82.1118       8 -82.9534       9 -82.3484      10 -82.5655
      11 -82.1687      12 -80.8754      13 -82.4172      14 -82.1219      15 -83.1734
      16 -81.8261      17 -82.9576      18 -82.1387      19 -82.4640      20 -82.1719
      21 -82.1307      22 -82.6277      23 -81.4676      24 -82.5254      25 -81.8546
      26 -83.1125      27 -82.3285      28 -82.5199      29 -82.3470      30 -82.2386
      31 -82.1462      32 -82.1173      33 -81.9749      34 -81.3545      35 -81.6257
      36 -80.9708      37 -83.1778      38 -82.6295      39 -82.9484      40 -82.0635
      41 -82.7833      42 -82.5637      43 -82.1402      44 -82.8338      45 -82.1994
      46 -81.6877      47 -82.2676      48 -83.1153      49 -82.6317      50 -82.9271
      51 -82.1483      52 -82.9204      53 -82.3759      54 -82.7086      55 -82.2839
      56 -80.8868      57 -82.4951      58 -82.1240      59 -83.1332      60 -81.9113
      61 -82.9835      62 -82.3009      63 -82.8622      64 -82.1469      65 -82.2102
      66 -83.5005      67 -81.4833      68 -82.4622      69 -81.8313      70 -83.1264
      71 -82.2218      72 -82.5524      73 -82.6990      74 -82.7249      75 -82.2229
      76 -82.1537      77 -82.0867      78 -81.3007      79 -81.6835      80 -80.9339
      81 -83.1727      82 -82.6190      83 -82.9312      84 -82.2685      85 -82.7163
      86 -82.6528      87 -82.2048      88 -83.6910      89 -62.5796      90 -62.6379
      91 -62.6133      92 -62.6041      93 -80.1790      94 -80.4983      95 -80.5903
      96 -82.2779      97 -80.5590      98 -80.6662      99 -56.6452     100 -56.6776
     101 -56.6324     102 -56.7309     103 -88.1295     104 -88.3888     105 -88.1448
     106-111.3720     107-111.3155     108-111.1229     109-111.4478     110-111.3547
     111-111.2051     112-111.2045
```

Here p = 0.711, and C = 0.341 V with a scatter of 0.352 V, so the correction is 0.119 − 0.6915 × (−0.289)² + 0.6915 × (0.711)² − (0.711)(0.341) − (+1)(−0.081) = +0.250 eV. Charge 0 then relaxes by (−998.7431 + (0.250)) − (−999.1269 + (0.000)) = 0.63 eV. At these atoms the hole is spread widely enough to count as a band's, so the defect's own relaxation energy may be larger than this.

At charge −1, with the atoms of charge 0, VASP ended with these iterations and levels, in eV.

```
       N       E                     dE             d eps       ncg     rms          rms(c)
...
DAV:  22    -0.998428418220E+03    0.20640E-02   -0.34994E-03  1912   0.170E-01    0.509E+00
DAV:  23    -0.998425892635E+03    0.25256E-02   -0.15089E-03  1264   0.107E-01    0.298E+00
DAV:  24    -0.998427655075E+03   -0.17624E-02   -0.66597E-03  1608   0.131E-01    0.107E+00
DAV:  25    -0.998429403911E+03   -0.17488E-02   -0.12402E-03  1488   0.998E-02    0.967E-01
DAV:  26    -0.998429162043E+03    0.24187E-03   -0.10877E-03  1160   0.683E-02    0.384E-01
DAV:  27    -0.998429243875E+03   -0.81833E-04   -0.26465E-04  1096   0.493E-02
   1 F= -.99842924E+03 E0= -.99842399E+03  d E =-.105153E-01  mag=    23.0000

  free  energy   TOTEN  =      -998.42924388 eV
  energy  without entropy=     -998.41872860  energy(sigma->0) =     -998.42398624

 spin component 1
 k-point     1 :       0.2300    0.2700   -0.2080
  band No.  band energies     occupation
    457      -0.8258      1.00000
    458      -0.7725      1.00000
    459      -0.6671      1.00000
    460      -0.6221      1.00000
    461      -0.4515      1.00000
    462       0.8604      0.64639
    463       0.8710      0.35361
    464       1.9358      0.00000
    465       2.0436      0.00000
    466       2.3422      0.00000
    467       2.3936      0.00000
    468       2.6477      0.00000
 spin component 2
 k-point     1 :       0.2300    0.2700   -0.2080
  band No.  band energies     occupation
    434      -1.1989      1.00000
    435      -1.1835      1.00000
    436      -1.1655      1.00000
    437      -1.1390      1.00000
    438      -1.0005      1.00000
    439      -0.9800      1.00000
    440       2.6856      0.00000
    441       2.6966      0.00000
    442       2.7303      0.00000
    443       2.7452      0.00000
    444       2.7461      0.00000
    445       2.7622      0.00000
```

This single point took 8 min of wall time on 16 CPU cores. Its potentials at the atoms were these, and are compared with those of the old charge's relaxed cell. Its atoms are F 1 to 88, Ti 89 to 92, Mn 93 to 98, Fe 99 to 102, Zr 103 to 105 and Sn 106 to 112.

```
       1 -81.1567       2 -81.1525       3 -82.4589       4 -82.8051       5 -82.8859
       6 -82.8124       7 -82.3952       8 -83.0444       9 -82.4986      10 -82.6508
      11 -82.2971      12 -80.8487      13 -82.3090      14 -82.4687      15 -82.7914
      16 -82.1300      17 -82.8128      18 -82.4525      19 -82.3291      20 -82.4212
      21 -82.4720      22 -82.7240      23 -81.4157      24 -82.3334      25 -82.1903
      26 -82.8239      27 -82.3833      28 -81.7050      29 -82.2856      30 -81.9819
      31 -82.4246      32 -82.3822      33 -82.0819      34 -81.3713      35 -81.0708
      36 -81.2487      37 -82.8889      38 -82.7828      39 -82.7738      40 -82.3907
      41 -82.8365      42 -82.6779      43 -82.4744      44 -82.9176      45 -81.1589
      46 -81.1691      47 -82.4494      48 -82.8328      49 -82.9148      50 -82.8407
      51 -82.4139      52 -83.0408      53 -82.5355      54 -82.6710      55 -82.2892
      56 -80.8178      57 -82.3077      58 -82.4148      59 -82.8148      60 -82.1981
      61 -82.8214      62 -82.5301      63 -82.3446      64 -82.3832      65 -82.5398
      66 -82.7156      67 -81.4085      68 -82.3429      69 -82.1641      70 -82.8290
      71 -82.3728      72 -81.7389      73 -82.2925      74 -81.9952      75 -82.4747
      76 -82.4008      77 -82.0846      78 -81.3845      79 -81.0936      80 -81.2509
      81 -82.8661      82 -82.7833      83 -82.7749      84 -82.4262      85 -82.8256
      86 -82.6625      87 -82.4996      88 -82.9274      89 -62.4421      90 -62.4573
      91 -62.4346      92 -62.4678      93 -80.2500      94 -79.6780      95 -79.8068
      96 -80.2653      97 -79.6921      98 -79.8039      99 -56.9125     100 -56.8649
     101 -56.9078     102 -56.8782     103 -88.4354     104 -88.7411     105 -88.4869
     106-111.3873     107-111.3599     108-111.2550     109-111.7297     110-111.3833
     111-111.3664     112-111.2494
```

Here p = 0.000, and C = −0.206 V with a scatter of 0.415 V, so the correction is 0.000 − 0.6915 × (0.000)² + 0.6915 × (−1.000)² − (−1.000)(−0.206) − (−1)(0.000) = +0.486 eV. Charge −1 then relaxes by (−998.4240 + (0.486)) − (−999.3526 + (0.119)) = 1.30 eV. At these atoms the electron is spread widely enough to count as a band's, so the defect's own relaxation energy may be larger than this.

The level is the difference of the two formation energies, 7.41 − (7.21) = 0.19 eV above the valence band. A carrier spread out at the other charge's atoms, so the marked energies may be only bounds, with no band shape.

| The carrier comes from or goes to the | Zero-phonon line (eV) | Absorption (eV) | Emission (eV) | Width at 300 K (eV) |
|---|---|---|---|---|
| conduction band | 0.94 − 0.19 = 0.74 | 0.74 + 0.63 = 1.37 ± 0.30 or more | 0.74 − 1.30 = −0.55 ± 0.42 or less (so no light) |  |
| valence band | 0.19 | 0.19 + 1.30 = 1.49 ± 0.42 or more | 0.19 − 0.63 = −0.44 ± 0.30 or less (so no light) |  |

### Limits

Only two points fix each parabola, so a large change of structure is described roughly. No transition's strength was calculated, nor the rate at which it would pass without light, so these are where bands would lie and not how bright they would be. An absorption above the gap would be hidden by the crystal's own. The error bars leave out the cell's size and the functional.
